# Simulated properties of LaYb2Ge3F19, polymorph F1

The nominal charges in LaYb2Ge3F19 are La +3, Yb +2, Ge +4 and F -1. A structure search gave the polymorphs and their orderings their names. “The learned potential” is the interatomic potential of that search. Our DFT code, like VASP, is a plane-wave DFT code. r²SCAN+EpsX is a hybrid whose share of exact exchange is set by the crystal's calculated ε∞. These logs supplement a report on the compound, whose other calculations supply the inputs that aren't derived here.

F1-1, one ordering of polymorph F1, as partly relaxed in r²SCAN+rVV10 with no U, in fractional coordinates:
P1; a 5.117, b 8.783, c 15.723, α 94.8, β 90.3, γ 106.7
La 0.369 0.721 0.992
La 0.997 0.980 0.850
Yb 0.386 0.748 0.493
Yb 0.996 0.972 0.347
Yb 0.630 0.298 0.251
Yb 0.685 0.310 0.738
Ge 0.706 0.390 0.481
Ge 0.306 0.644 0.252
Ge 0.047 0.063 0.105
Ge 0.676 0.349 0.967
Ge 0.338 0.645 0.738
Ge 0.022 0.065 0.594
F 0.082 0.998 0.208
F 0.055 0.746 0.277
F 0.538 0.526 0.226
F 0.770 0.138 0.319
F 0.595 0.526 0.023
F 0.750 0.451 0.369
F 0.035 0.457 0.227
F 0.303 0.203 0.331
F 0.040 0.459 0.990
F 0.077 0.124 0.488
F 0.329 0.920 0.411
F 0.280 0.679 0.142
F 0.307 0.603 0.362
F 0.292 0.964 0.068
F 0.769 0.887 0.080
F 0.586 0.822 0.269
F 0.771 0.805 0.431
F 0.327 0.240 0.139
F 0.810 0.170 0.143
F 0.928 0.004 0.699
F 0.240 0.823 0.759
F 0.423 0.460 0.710
F 0.946 0.234 0.820
F 0.464 0.510 0.500
F 0.679 0.447 0.862
F 0.988 0.535 0.706
F 0.408 0.139 0.803
F 0.987 0.579 0.513
F 0.035 0.127 0.000
F 0.545 0.929 0.908
F 0.421 0.698 0.632
F 0.264 0.591 0.844
F 0.123 0.888 0.570
F 0.669 0.968 0.563
F 0.684 0.740 0.773
F 0.968 0.775 0.938
F 0.368 0.173 0.631
F 0.925 0.245 0.629
La has 8 F at 2.33–2.57 Å; Yb has 7 or 8 F at 2.08–2.45 Å; Ge has 3 or 6 F at 1.78–1.91 Å.
By those neighbours, the La polyhedra share corners with one another and form chains; the Yb polyhedra share corners with one another and form isolated groups and chains; no two Ge share an anion. All the bonds between cations and anions together form a three-dimensional network.

F1-2, an ordering of polymorph F1, as partly relaxed in r²SCAN+rVV10 with no U, in fractional coordinates:
P1; a 5.134, b 8.778, c 15.737, α 94.8, β 90.6, γ 106.8
La 0.002 0.016 0.649
La 0.647 0.269 0.009
Yb 0.641 0.261 0.504
Yb 0.309 0.693 0.757
Yb 0.008 0.030 0.157
Yb 0.366 0.700 0.253
Ge 0.317 0.618 0.525
Ge 0.651 0.354 0.752
Ge 0.987 0.928 0.904
Ge 0.332 0.643 0.025
Ge 0.691 0.358 0.258
Ge 0.963 0.942 0.398
F 0.089 0.981 0.798
F 0.300 0.256 0.728
F 0.004 0.464 0.777
F 0.575 0.863 0.690
F 0.079 0.452 0.977
F 0.303 0.549 0.635
F 0.576 0.543 0.777
F 0.034 0.757 0.675
F 0.595 0.537 0.008
F 0.964 0.866 0.500
F 0.437 0.081 0.585
F 0.595 0.320 0.862
F 0.694 0.393 0.641
F 0.338 0.024 0.937
F 0.898 0.110 0.923
F 0.745 0.174 0.735
F 0.985 0.215 0.563
F 0.079 0.745 0.872
F 0.641 0.824 0.864
F 0.938 0.016 0.297
F 0.414 0.180 0.233
F 0.967 0.542 0.286
F 0.696 0.802 0.176
F 0.959 0.497 0.501
F 0.249 0.554 0.133
F 0.457 0.473 0.286
F 0.222 0.860 0.185
F 0.420 0.436 0.486
F 0.923 0.876 0.011
F 0.661 0.069 0.095
F 0.713 0.307 0.365
F 0.687 0.415 0.151
F 0.239 0.117 0.429
F 0.709 0.036 0.434
F 0.941 0.260 0.225
F 0.211 0.201 0.072
F 0.205 0.839 0.358
F 0.687 0.765 0.359
La has 8 F at 2.31–2.56 Å; Yb has 7 or 8 F at 2.08–2.53 Å; Ge has 3 or 6 F at 1.78–1.92 Å.
By those neighbours, no two La share an anion; the Yb polyhedra share corners with one another and form isolated groups and chains; no two Ge share an anion. All the bonds between cations and anions together form a three-dimensional network.

F1-4, an ordering of polymorph F1, as partly relaxed in r²SCAN+rVV10 with no U, in fractional coordinates:
P1; a 5.101, b 8.844, c 15.656, α 95.2, β 90.0, γ 106.7
La 0.977 0.977 0.352
La 0.999 0.976 0.852
Yb 0.384 0.735 0.495
Yb 0.614 0.306 0.244
Yb 0.351 0.734 0.996
Yb 0.691 0.306 0.744
Ge 0.707 0.384 0.475
Ge 0.291 0.643 0.244
Ge 0.030 0.061 0.100
Ge 0.678 0.383 0.975
Ge 0.351 0.642 0.744
Ge 0.031 0.061 0.600
F 0.075 0.996 0.202
F 0.036 0.738 0.272
F 0.530 0.531 0.216
F 0.714 0.139 0.314
F 0.591 0.569 0.015
F 0.754 0.452 0.365
F 0.024 0.457 0.217
F 0.271 0.233 0.322
F 0.045 0.494 0.996
F 0.112 0.133 0.497
F 0.359 0.912 0.413
F 0.267 0.686 0.134
F 0.304 0.602 0.355
F 0.277 0.963 0.060
F 0.750 0.888 0.072
F 0.565 0.822 0.262
F 0.773 0.775 0.436
F 0.311 0.239 0.133
F 0.793 0.166 0.141
F 0.918 0.995 0.701
F 0.256 0.821 0.762
F 0.431 0.456 0.717
F 0.961 0.232 0.822
F 0.451 0.495 0.496
F 0.696 0.451 0.865
F 0.000 0.531 0.715
F 0.423 0.137 0.814
F 0.980 0.570 0.515
F 0.021 0.132 0.996
F 0.553 0.911 0.913
F 0.419 0.686 0.634
F 0.296 0.601 0.854
F 0.137 0.887 0.572
F 0.685 0.964 0.560
F 0.701 0.737 0.772
F 0.002 0.774 0.936
F 0.373 0.165 0.642
F 0.928 0.238 0.634
La has 8 F at 2.31–2.52 Å; Yb has 7 or 8 F at 2.09–2.39 Å; Ge has 3 or 6 F at 1.78–1.88 Å.
By those neighbours, no two La share an anion; no two Yb share an anion; no two Ge share an anion. All the bonds between cations and anions together form a three-dimensional network.

A calculation below may use another cell or other axes, or relax the structure again.

## Magnetism of LaYb2Ge3F19, polymorph F1

These runs look for the magnetic ground state. They fix a Hubbard U, try several fillings of the open shells, and go on to compare spin orders where there are any to compare.

Starting structure, polymorph F1 (state F1-SQS), from a relaxation in r²SCAN+rVV10 that didn't meet its tolerances
atoms  volume (Å³ an atom)
50     13.623

Our DFT code, linear response in r²SCAN+U, polymorph F1, in a first state, with U in = Yb 4.0 eV, cell repeated 1×1×1
Crystal: 50 atoms, lattice volume = 681.145 Å³
Yb (atom 46 and its equivalents): n₀ = 12.9789, χ₀ = -0.0098 eV⁻¹, χ = -0.0097 eV⁻¹, U = 1.563 eV
Yb (atom 47 and its equivalents): n₀ = 12.9783, χ₀ = -0.0085 eV⁻¹, χ = -0.0082 eV⁻¹, U = 2.970 eV
Yb (atom 48 and its equivalents): n₀ = 12.9811, χ₀ = -0.0096 eV⁻¹, χ = -0.0095 eV⁻¹, U = 1.779 eV
Yb (atom 49 and its equivalents): n₀ = 12.9805, χ₀ = -0.0097 eV⁻¹, χ = -0.0096 eV⁻¹, U = 1.507 eV

Mean energy of the shell's filled levels (eV), polymorph F1, and the U at which r²SCAN+U meets HSE06: U in + (HSE06 − at U in) / (at U in + 1 − at U in)
element  measured from                      HSE06  at U in  at U in + 1  U (eV)
Yb       the mean of the filled F p levels  0.166  -0.207   -0.754       3.32

Our DFT code, linear response in r²SCAN+U, polymorph F1, in the lowest state of the search below, with U in = Yb 3.32 eV, cell repeated 1×1×1
Crystal: 50 atoms, lattice volume = 681.145 Å³
Yb (atom 46 and its equivalents): n₀ = 12.9809, χ₀ = -0.0119 eV⁻¹, χ = -0.0118 eV⁻¹, U = 0.823 eV
Yb (atom 47 and its equivalents): n₀ = 12.9798, χ₀ = -0.0097 eV⁻¹, χ = -0.0095 eV⁻¹, U = 1.765 eV
Yb (atom 48 and its equivalents): n₀ = 12.9830, χ₀ = -0.0111 eV⁻¹, χ = -0.0110 eV⁻¹, U = 1.019 eV
Yb (atom 49 and its equivalents): n₀ = 12.9824, χ₀ = -0.0113 eV⁻¹, χ = -0.0112 eV⁻¹, U = 0.806 eV

Mean energy of the shell's filled levels (eV), polymorph F1, and the U at which r²SCAN+U meets HSE06: U in + (HSE06 − at U in) / (at U in + 1 − at U in)
element  measured from                      HSE06  at U in  at U in + 1  U (eV)
Yb       the mean of the filled F p levels  0.166  0.171    -0.382       3.33

U by element, polymorph F1. The U used comes from the state before the last search, as the mean over that element's sites, and the last column is how far it moves when recalculated in that search's lowest state
element  U used (eV)  from              change (eV)
Yb       3.32         matched to HSE06  0.01

Occupation-matrix control in r²SCAN+U, polymorph F1, Yb with 13 electrons: 11 of 12 starts converged (its two orbital bases give 11 distinct high-spin fillings), and the lowest 10 are listed.

start                                                                                     above lowest (eV an ion)  gap (eV)  moments (μB)
↑ z3 xz2 yz2 z(x2-y2) xyz x(x2-3y2) y(3x2-y2), ↓ z3 xz2 yz2 z(x2-y2) xyz x(x2-3y2)        0.0000                    1.52      Yb |m| 0.98 to 0.99
↑ z3 xz2 yz2 z(x2-y2) xyz x(x2-3y2) y(3x2-y2), ↓ z3 yz2 z(x2-y2) xyz x(x2-3y2) y(3x2-y2)  0.0000                    1.52      Yb |m| 0.98 to 0.99
↑ x3 y3 z3 x(y2-z2) y(z2-x2) z(x2-y2) xyz, ↓ x3 y3 z3 y(z2-x2) z(x2-y2) xyz               0.0000                    1.52      Yb |m| 0.98 to 0.99
↑ x3 y3 z3 x(y2-z2) y(z2-x2) z(x2-y2) xyz, ↓ x3 y3 z3 x(y2-z2) y(z2-x2) z(x2-y2) xyz      0.0000                    1.52      Yb |m| 0.98 to 0.99
↑ x3 y3 z3 x(y2-z2) y(z2-x2) z(x2-y2) xyz, ↓ x3 z3 x(y2-z2) y(z2-x2) z(x2-y2) xyz         0.0007                    1.52      Yb |m| 0.98 to 0.99
↑ x3 y3 z3 x(y2-z2) y(z2-x2) z(x2-y2) xyz, ↓ y3 z3 x(y2-z2) y(z2-x2) z(x2-y2) xyz         0.0007                    1.52      Yb |m| 0.98 to 0.99
↑ x3 y3 z3 x(y2-z2) y(z2-x2) z(x2-y2) xyz, ↓ x3 y3 z3 x(y2-z2) z(x2-y2) xyz               0.0007                    1.52      Yb |m| 0.98 to 0.99
↑ x3 y3 z3 x(y2-z2) y(z2-x2) z(x2-y2) xyz, ↓ x3 y3 x(y2-z2) y(z2-x2) z(x2-y2) xyz         0.0007                    1.52      Yb |m| 0.98 to 0.99
↑ x3 y3 z3 x(y2-z2) y(z2-x2) z(x2-y2) xyz, ↓ x3 y3 z3 x(y2-z2) y(z2-x2) xyz               0.0007                    1.52      Yb |m| 0.98 to 0.99
↑ x3 y3 z3 x(y2-z2) y(z2-x2) z(x2-y2) xyz, ↓ x3 y3 z3 x(y2-z2) y(z2-x2) z(x2-y2)          0.0446                    1.41      Yb |m| 0.98 to 0.99

The routes to the ground state at that U, polymorph F1. Each is named for its start, which the run is free to leave. The fillings tried have the nominal charge's count of electrons, or one within an electron of it. Where none of them beat the state that the search began with, an element's lowest filling is that state's
route                          E (eV)         gap (eV)  moments (μB)
lowest of all                  -124397.51191  1.52      Yb +0.99,+0.99,+0.98,+0.98
each element's lowest filling  -124397.51182  1.518     Yb +0.99,+0.99,+0.98,+0.98
Our code's search              -124397.51191  1.52      Yb +0.99,+0.99,+0.98,+0.98
U-ramping                      not converged            none

Unlike fillings after relaxation of the cell and atoms in r²SCAN+U+D4, polymorph F1. The spin orders are calculated on filling 2
state      atoms  volume (Å³ an atom)  space group  E (eV)         gap (eV)  moments (μB)
filling 1  50     13.908               P1           -124400.08645  1.615     Yb +0.99,+0.99,+0.98,+0.98
filling 2  50     13.906               P1           -124400.08695  1.618     Yb +0.99,+0.99,+0.98,+0.98

The primitive cell to which the supercells and wavevectors below refer, and its spins, polymorph F1
a =   5.2982  -0.0081   0.0065  (Å; length 5.298)
b =   2.5852   8.3269  -0.0001  (Å; length 8.719)
c =   0.0609   1.2905  15.7522  (Å; length 15.805)
element  fractional position   moment (μB)
Yb       0.6174 0.7481 0.5064  +0.99
Yb       0.0087 0.9662 0.6566  +0.99
Yb       0.3617 0.2937 0.7520  +0.98
Yb       0.0255 0.9676 0.1587  +0.98

Heisenberg fit, E = −Σ J s·s′ over pairs of unit spins within 7.75 Å, polymorph F1: 29 orders, rms energy 0.148 meV, rms miss of an order that is left out 0.148 meV
pair   distance (Å)  pairs a cell  J (meV)         error (meV)
Yb–Yb  4.08–4.08     2             not determined
Yb–Yb  4.13–4.13     1             not determined
Yb–Yb  4.22–4.22     1             not determined
Yb–Yb  5.30–5.30     4             not determined
Yb–Yb  5.68–5.68     1             not determined
Yb–Yb  5.77–5.77     1             not determined
Yb–Yb  5.90–5.90     1             not determined
Yb–Yb  6.21–6.22     2             not determined
Yb–Yb  6.26–6.26     1             not determined
Yb–Yb  6.75–6.75     1             not determined
Yb–Yb  7.25–7.25     1             not determined
Yb–Yb  7.29–7.29     1             not determined
Yb–Yb  7.67–7.67     1             not determined

Our DFT code, HSE06, polymorph F1, the lowest order, run in supercell 100/011/002
Crystal: 100 atoms, lattice volume = 1390.589 Å³
Magnetization: 0.0000 μB (468.0000 up, 468.0000 down)
Absolute magnetization: 8.2175 μB (∫|ρ↑−ρ↓|, with the PAW one-centre terms)
E sigma→0 (E₀):  -248445.182086 eV

Our DFT code, HSE06, polymorph F1, a rival (udddduuu in 100/011/002), run in supercell 100/011/002
Crystal: 100 atoms, lattice volume = 1390.589 Å³
Magnetization: 0.0000 μB (468.0000 up, 468.0000 down)
Absolute magnetization: 8.2133 μB (∫|ρ↑−ρ↓|, with the PAW one-centre terms)
E sigma→0 (E₀):  -248445.182067 eV

That rival above the lowest order, polymorph F1. It is the closest among the orders that fit one supercell with the lowest, kept their moments before the hybrid and differ from it in the fitted pairs' alignments. The hybrid's difference is rounded to a hundredth of a meV
functional  meV a primitive cell
r²SCAN+U    0.019
HSE06       0.010

No Monte Carlo for polymorph F1, as the fit doesn't determine the couplings: it misses an order that is left out by over two fifths of the rms energy
range of the orders' energies, a spin, over k_B (K): 1.84

Our DFT code, the lowest of the runs with spin–orbit coupling, polymorph F1. Fully relativistic potentials give this energy a zero of its own.
r²SCAN+U gives a shell that isn't half full too little orbital moment, in an f shell by several times, so its orbital and total moments here are unreliable
Magnetization: |M| = 0.0000 μB,  M = (-0.0000, -0.0000, +0.0000) μB
E sigma→0 (E₀):  -248512.733737 eV
--- Hubbard shell moments (per corrected site; Tr N in electrons; μ in μ_B) ---
  shell 0 (Yb): Tr N=12.9808  μ_S=(+0.5460, +0.6778, +0.1904)  μ_L=(+0.3656, +0.4506, +0.1307)  μ=(+0.9116, +1.1284, +0.3212)
  shell 1 (Yb): Tr N=12.9801  μ_S=(+0.5474, +0.6796, +0.1896)  μ_L=(+0.3737, +0.4607, +0.1186)  μ=(+0.9212, +1.1403, +0.3081)
  shell 2 (Yb): Tr N=12.9830  μ_S=(+0.5450, +0.6784, +0.1900)  μ_L=(+0.3659, +0.4524, +0.1227)  μ=(+0.9109, +1.1308, +0.3127)
  shell 3 (Yb): Tr N=12.9823  μ_S=(-0.5460, -0.6775, -0.1905)  μ_L=(-0.3698, -0.4511, -0.1284)  μ=(-0.9158, -1.1286, -0.3189)
  shell 4 (Yb): Tr N=12.9808  μ_S=(-0.5460, -0.6778, -0.1904)  μ_L=(-0.3656, -0.4506, -0.1307)  μ=(-0.9116, -1.1284, -0.3212)
  (the other shells' lines are left out)

Our DFT code, high-frequency dielectric tensor by linear response in HSE06, polymorph F1, and the hybrid's share of exact exchange
  2.236    0.000   -0.000
  0.001    2.233    0.012
 -0.000    0.012    2.252
3 / trace = 3 / 6.721 = 0.446

### Limits

An order is the lowest only among the collinear ones that were tried, and on the one state of the open shells that they started from. Any temperature is for classical spins with fitted couplings. For an open f shell that isn't half filled, those leave out the shell's large anisotropy, and the temperature is no prediction.

## Charges and bonding of LaYb2Ge3F19 in polymorph F1

Values are weighted means over 2 orderings of this polymorph, ordering F1-1 (P1) (69%) and ordering F1-2 (P1) (21%), which together stand for 91% of its weight at 300 K. Each one's share includes the orderings that it stands for, which have no DFT of their own. Their spin orders differ, so the means and the spread mix the effect of that with the effect of the atoms' order.

Bader's analysis divides space at the surfaces across which the electron density has no gradient, so that each nucleus has a basin. The basins were found in the density of all electrons, rebuilt from the projector-augmented waves, with the weights of Yu and Trinkle in critic2. The smooth valence density was then added up in them, since a grid can't resolve the cusps at the nuclei.

### Ordering F1-1 (P1)

The cell has 50 atoms, and these vectors in Å, which fix the axes x, y and z and all fractional coordinates: a₁ = (5.1174, -0.0037, -0.0030); a₂ = (-2.5242, 8.4120, 0.0268); a₃ = (-0.0641, -1.4534, 15.6561). The density is that of r²SCAN+rVV10 in VASP at 600 eV, on a 4×2×1 mesh of k-points, and is tabulated on a grid of 80×128×240 points. A Hubbard U − J of 6.9 eV on the f shell of Yb is added, as calculated in VASP for this composition, chosen within the range tried to match HSE06's gap, and the structure is kept as it was relaxed, without a U and with the relaxation's own spins. The spins are parallel, as in the relaxation, which need not be the lowest order.

```
       N       E                     dE             d eps       ncg     rms          rms(c)
DAV:   1    -0.553196820027E+03   -0.55320E+03   -0.48608E-03 13275   0.285E-01    0.850E-01
DAV:   2    -0.553196864206E+03   -0.44179E-04   -0.52449E-04  9255   0.136E-01    0.768E-01
DAV:   3    -0.553196855803E+03    0.84037E-05   -0.36129E-05  5070   0.161E-01    0.504E-01
DAV:   4    -0.553196844789E+03    0.11013E-04   -0.26100E-05  4605   0.251E-01    0.184E-01
DAV:   5    -0.553196849442E+03   -0.46523E-05   -0.37761E-05  4680   0.805E-02
   1 F= -.55319685E+03 E0= -.55319685E+03  d E =-.463000E-11  mag=     4.0000
```

This is critic2's table, with the atoms in order of atomic number. Volumes are in bohr³, each of 0.14818 Å³. The last column has the valence electrons in each basin, and the columns cp, ncp and mult, which label the sites, aren't used. Nor are Pop and Lap, the sums of the whole density and its Laplacian, which the cusps spoil.

```
* Integrated atomic properties
# Integrable properties 1 to 4
# Id   cp   ncp   Name  Z   mult     Volume            Pop             Lap          electrons
  1    1    1      F    9   --   8.83019166E+01  9.75445700E+00  1.38967407E+00  7.75770543E+00
  2    2    2      F    9   --   8.74140851E+01  9.66637337E+00  4.12410203E-01  7.74357779E+00
  3    3    3      F    9   --   9.53603587E+01  9.72181267E+00  5.86997162E+00  7.74773243E+00
  4    4    4      F    9   --   9.93906268E+01  9.71838122E+00 -4.45252271E-03  7.78351547E+00
  5    5    5      F    9   --   1.07955699E+02  9.69371120E+00  2.24007221E-02  7.76587103E+00
  6    6    6      F    9   --   9.03720533E+01  9.72972279E+00 -1.48740718E-02  7.75439580E+00
  7    7    7      F    9   --   9.43955803E+01  9.68625018E+00  1.76812918E-01  7.74871654E+00
  8    8    8      F    9   --   9.97877527E+01  9.76968201E+00 -3.28632815E-01  7.78073726E+00
  9    9    9      F    9   --   1.03497468E+02  9.71524565E+00 -1.41403231E-01  7.75811323E+00
  10   10   10     F    9   --   9.92233946E+01  9.91883729E+00  3.57492150E-01  7.74969012E+00
  11   11   11     F    9   --   9.32514236E+01  9.72334474E+00  2.76073320E-01  7.78412067E+00
  12   12   12     F    9   --   1.02750471E+02  9.76402381E+00 -5.89607850E-01  7.74824093E+00
  13   13   13     F    9   --   8.84330577E+01  9.72181694E+00  1.91429867E-01  7.74442198E+00
  14   14   14     F    9   --   9.13286100E+01  9.72201847E+00  1.65696598E+00  7.75123801E+00
  15   15   15     F    9   --   9.50597878E+01  9.69269281E+00 -1.78863926E-01  7.74189668E+00
  16   16   16     F    9   --   9.23859094E+01  9.70574225E+00 -2.36503747E-01  7.74267266E+00
  17   17   17     F    9   --   8.91416304E+01  9.75998126E+00 -2.03042349E-01  7.78073136E+00
  18   18   18     F    9   --   9.34875254E+01  9.69982674E+00 -2.82924811E-01  7.74949746E+00
  19   19   19     F    9   --   9.62901134E+01  9.73150571E+00 -1.46904421E+00  7.75683497E+00
  20   20   20     F    9   --   9.01454594E+01  9.70023899E+00 -6.57059839E-01  7.75478018E+00
  21   21   21     F    9   --   9.12635500E+01  9.73528022E+00 -9.23637985E-01  7.74379591E+00
  22   22   22     F    9   --   9.16646328E+01  9.73490053E+00  1.87847546E+00  7.75069224E+00
  23   23   23     F    9   --   9.88482293E+01  9.84029102E+00 -1.91103217E-01  7.78653170E+00
  24   24   24     F    9   --   1.02606236E+02  9.85192480E+00  4.54742362E+00  7.76429350E+00
  25   25   25     F    9   --   9.22313412E+01  9.81384724E+00 -1.59068734E-02  7.76217630E+00
  26   26   26     F    9   --   9.42140578E+01  9.69529363E+00  7.59328813E-01  7.74543359E+00
  27   27   27     F    9   --   9.35692970E+01  9.75948888E+00  3.10485876E-01  7.77669271E+00
  28   28   28     F    9   --   9.75738266E+01  9.85275541E+00  9.37050784E-02  7.76131833E+00
  29   29   29     F    9   --   9.58566986E+01  9.75843525E+00  6.28735178E-01  7.75934846E+00
  30   30   30     F    9   --   9.61228551E+01  9.79913245E+00 -3.55796604E-01  7.79303051E+00
  31   31   31     F    9   --   9.45621585E+01  9.67677047E+00 -5.36887326E-01  7.74725521E+00
  32   32   32     F    9   --   8.88495166E+01  9.70389750E+00  1.08341061E-01  7.74953735E+00
  33   33   33     F    9   --   9.15433190E+01  9.73084613E+00 -2.48319411E-01  7.74364816E+00
  34   34   34     F    9   --   8.75195235E+01  9.75055958E+00 -9.59573475E-02  7.74577662E+00
  35   35   35     F    9   --   8.80578228E+01  9.69867269E+00 -6.28737089E-01  7.74243709E+00
  36   36   36     F    9   --   9.45065149E+01  9.79404020E+00  1.28810267E-01  7.78897892E+00
  37   37   37     F    9   --   9.34057915E+01  9.71016603E+00  1.18216959E-01  7.75459819E+00
  38   38   38     F    9   --   9.01636526E+01  9.80195147E+00  7.28824472E-02  7.75762179E+00
  39   39   39     Ge   32  --   1.35032242E+02  2.90566598E+01 -5.32493135E-02  1.24543687E+01
  40   40   40     Ge   32  --   3.66838094E+01  2.76381100E+01 -8.11890478E-01  1.11730766E+01
  41   41   41     Ge   32  --   3.67209854E+01  3.28845798E+01 -1.65770328E+00  1.11786625E+01
  42   42   42     Ge   32  --   1.28515740E+02  3.03101634E+01 -4.98508953E-01  1.24680153E+01
  43   43   43     Ge   32  --   3.64604082E+01  2.86652774E+01  5.51214872E-01  1.11730381E+01
  44   44   44     Ge   32  --   3.70352035E+01  2.77674032E+01  2.26290829E-01  1.11814932E+01
  45   45   45     La   57  --   1.18160116E+02  5.30882897E+01  6.27408577E-01  8.56190408E+00
  46   46   46     La   57  --   1.18873900E+02  5.28637488E+01  1.32026175E+00  8.57249208E+00
  47   47   47     Yb   70  --   7.75758941E+01  6.51962044E+01 -4.64675901E+00  2.15928629E+01
  48   48   48     Yb   70  --   7.87848726E+01  6.30776279E+01 -2.51961139E-01  2.15965640E+01
  49   49   49     Yb   70  --   8.21938877E+01  6.64488136E+01 -5.29753731E+00  2.16122641E+01
  50   50   50     Yb   70  --   8.17294749E+01  6.61317211E+01 -1.40444692E+00  2.16175965E+01
------------------------------------------------------------------------------------------------
  Sum                            4.54829848E+03  9.13432517E+02 -8.41660075E-12  4.67999994E+02
```

critic2 took 6.1 s, reading the grids included, with 16 threads (Intel(R) Xeon(R) Processor).

The basins hold 468.000 of the cell's 468 valence electrons, and fill 673.99 of its 673.99 Å³. An atom's charge is the valence count that the calculation gives it, less the electrons N in its basin. Its radius is that of a sphere of the basin's volume.

The moments are sums of VASP's spin density in soft-edged spheres round the atoms, as large as can be without overlapping (radii Yb 0.94 Å). They miss the spin between the spheres, so they can lie below VASP's projected moments.

| Site | Atoms | Fractional position | Valence | N | Charge (e) | Volume (Å³) | Radius (Å) | Moment in a sphere (μB) |
| --- | --- | --- | --- | --- | --- | --- | --- | --- |
| La1 | 1 | 0.369 0.721 0.992 | 11 | 8.562 | +2.438 | 17.51 | 1.61 | 0.00 |
| La2 | 1 | 0.997 0.980 0.850 | 11 | 8.572 | +2.428 | 17.62 | 1.61 | 0.00 |
| Yb1 | 1 | 0.386 0.748 0.493 | 24 | 21.593 | +2.407 | 11.50 | 1.40 | +0.99 |
| Yb2 | 1 | 0.996 0.972 0.347 | 24 | 21.597 | +2.403 | 11.67 | 1.41 | +0.99 |
| Yb3 | 1 | 0.630 0.298 0.251 | 24 | 21.612 | +2.388 | 12.18 | 1.43 | +0.99 |
| Yb4 | 1 | 0.685 0.310 0.738 | 24 | 21.618 | +2.382 | 12.11 | 1.42 | +0.99 |
| Ge1 | 1 | 0.706 0.390 0.481 | 14 | 12.454 | +1.546 | 20.01 | 1.68 | 0.00 |
| Ge2 | 1 | 0.306 0.644 0.252 | 14 | 11.173 | +2.827 | 5.44 | 1.09 | 0.00 |
| Ge3 | 1 | 0.047 0.063 0.105 | 14 | 11.179 | +2.821 | 5.44 | 1.09 | 0.00 |
| Ge4 | 1 | 0.676 0.349 0.967 | 14 | 12.468 | +1.532 | 19.04 | 1.66 | 0.00 |
| Ge5 | 1 | 0.338 0.645 0.738 | 14 | 11.173 | +2.827 | 5.40 | 1.09 | 0.00 |
| Ge6 | 1 | 0.022 0.065 0.594 | 14 | 11.181 | +2.819 | 5.49 | 1.09 | 0.00 |
| F1 | 1 | 0.082 0.998 0.208 | 7 | 7.758 | -0.758 | 13.09 | 1.46 | 0.00 |
| F2 | 1 | 0.055 0.746 0.277 | 7 | 7.744 | -0.744 | 12.95 | 1.46 | 0.00 |
| F3 | 1 | 0.538 0.526 0.227 | 7 | 7.748 | -0.748 | 14.13 | 1.50 | 0.00 |
| F4 | 1 | 0.770 0.138 0.319 | 7 | 7.784 | -0.784 | 14.73 | 1.52 | 0.00 |
| F5 | 1 | 0.595 0.526 0.023 | 7 | 7.766 | -0.766 | 16.00 | 1.56 | 0.00 |
| F6 | 1 | 0.750 0.451 0.369 | 7 | 7.754 | -0.754 | 13.39 | 1.47 | 0.00 |
| F7 | 1 | 0.035 0.457 0.227 | 7 | 7.749 | -0.749 | 13.99 | 1.49 | 0.00 |
| F8 | 1 | 0.303 0.203 0.331 | 7 | 7.781 | -0.781 | 14.79 | 1.52 | 0.00 |
| F9 | 1 | 0.040 0.459 0.990 | 7 | 7.758 | -0.758 | 15.34 | 1.54 | 0.00 |
| F10 | 1 | 0.077 0.124 0.488 | 7 | 7.750 | -0.750 | 14.70 | 1.52 | 0.00 |
| F11 | 1 | 0.329 0.920 0.411 | 7 | 7.784 | -0.784 | 13.82 | 1.49 | 0.00 |
| F12 | 1 | 0.280 0.679 0.142 | 7 | 7.748 | -0.748 | 15.23 | 1.54 | 0.00 |
| F13 | 1 | 0.307 0.603 0.362 | 7 | 7.744 | -0.744 | 13.10 | 1.46 | 0.00 |
| F14 | 1 | 0.292 0.964 0.068 | 7 | 7.751 | -0.751 | 13.53 | 1.48 | 0.00 |
| F15 | 1 | 0.769 0.887 0.080 | 7 | 7.742 | -0.742 | 14.09 | 1.50 | 0.00 |
| F16 | 1 | 0.586 0.822 0.269 | 7 | 7.743 | -0.743 | 13.69 | 1.48 | 0.00 |
| F17 | 1 | 0.771 0.805 0.431 | 7 | 7.781 | -0.781 | 13.21 | 1.47 | 0.00 |
| F18 | 1 | 0.327 0.240 0.139 | 7 | 7.750 | -0.750 | 13.85 | 1.49 | 0.00 |
| F19 | 1 | 0.810 0.170 0.143 | 7 | 7.757 | -0.757 | 14.27 | 1.50 | 0.00 |
| F20 | 1 | 0.928 0.004 0.699 | 7 | 7.755 | -0.755 | 13.36 | 1.47 | 0.00 |
| F21 | 1 | 0.240 0.823 0.759 | 7 | 7.744 | -0.744 | 13.52 | 1.48 | 0.00 |
| F22 | 1 | 0.423 0.460 0.710 | 7 | 7.751 | -0.751 | 13.58 | 1.48 | 0.00 |
| F23 | 1 | 0.946 0.234 0.820 | 7 | 7.787 | -0.787 | 14.65 | 1.52 | 0.00 |
| F24 | 1 | 0.464 0.510 0.500 | 7 | 7.764 | -0.764 | 15.20 | 1.54 | 0.00 |
| F25 | 1 | 0.679 0.447 0.862 | 7 | 7.762 | -0.762 | 13.67 | 1.48 | 0.00 |
| F26 | 1 | 0.988 0.535 0.706 | 7 | 7.745 | -0.745 | 13.96 | 1.49 | 0.00 |
| F27 | 1 | 0.408 0.139 0.803 | 7 | 7.777 | -0.777 | 13.87 | 1.49 | 0.00 |
| F28 | 1 | 0.987 0.579 0.513 | 7 | 7.761 | -0.761 | 14.46 | 1.51 | 0.00 |
| F29 | 1 | 0.035 0.128 0.000 | 7 | 7.759 | -0.759 | 14.20 | 1.50 | 0.00 |
| F30 | 1 | 0.545 0.929 0.908 | 7 | 7.793 | -0.793 | 14.24 | 1.50 | 0.00 |
| F31 | 1 | 0.421 0.698 0.632 | 7 | 7.747 | -0.747 | 14.01 | 1.50 | 0.00 |
| F32 | 1 | 0.264 0.591 0.844 | 7 | 7.750 | -0.750 | 13.17 | 1.46 | 0.00 |
| F33 | 1 | 0.123 0.888 0.570 | 7 | 7.744 | -0.744 | 13.57 | 1.48 | 0.00 |
| F34 | 1 | 0.669 0.968 0.563 | 7 | 7.746 | -0.746 | 12.97 | 1.46 | 0.00 |
| F35 | 1 | 0.684 0.740 0.773 | 7 | 7.742 | -0.742 | 13.05 | 1.46 | 0.00 |
| F36 | 1 | 0.968 0.775 0.938 | 7 | 7.789 | -0.789 | 14.00 | 1.50 | 0.00 |
| F37 | 1 | 0.368 0.173 0.631 | 7 | 7.755 | -0.755 | 13.84 | 1.49 | 0.00 |
| F38 | 1 | 0.925 0.245 0.629 | 7 | 7.758 | -0.758 | 13.36 | 1.47 | 0.00 |

For an error bar the charges were found again in r²SCAN+U with lighter settings: 500 eV, a 2×1×1 mesh, a grid of 64×108×192 points and no rVV10.

```
* Integrated atomic properties
# Integrable properties 1 to 4
# Id   cp   ncp   Name  Z   mult     Volume            Pop             Lap          electrons
  1    1    1      F    9   --   8.78574292E+01  9.78888276E+00 -1.66203614E+00  7.75671978E+00
  2    2    2      F    9   --   8.73265186E+01  9.66300543E+00 -1.38270327E+00  7.74472779E+00
  3    3    3      F    9   --   9.60072680E+01  9.62494880E+00 -8.85392121E+00  7.74986094E+00
  4    4    4      F    9   --   9.95657221E+01  9.75806828E+00  6.97288499E-01  7.78469983E+00
  5    5    5      F    9   --   1.07477202E+02  9.76499475E+00  1.96505772E-01  7.76614435E+00
  6    6    6      F    9   --   9.02518890E+01  9.86929462E+00 -2.35929185E-01  7.75415431E+00
  7    7    7      F    9   --   9.47422816E+01  9.65444525E+00 -2.27000194E-01  7.74968631E+00
  8    8    8      F    9   --   9.97932342E+01  9.67439275E+00  6.33780943E-01  7.78184471E+00
  9    9    9      F    9   --   1.03671375E+02  9.71529183E+00  1.73211257E-01  7.75939019E+00
  10   10   10     F    9   --   9.88190268E+01  9.64923099E+00 -6.93946732E-01  7.74855877E+00
  11   11   11     F    9   --   9.30290372E+01  9.86199761E+00 -3.20116955E-01  7.78448170E+00
  12   12   12     F    9   --   1.01513558E+02  9.78289177E+00 -1.29055882E-01  7.74600920E+00
  13   13   13     F    9   --   8.80323943E+01  9.65210966E+00 -4.97123644E-01  7.74281002E+00
  14   14   14     F    9   --   9.12917157E+01  9.83484250E+00  1.31786641E+00  7.75156745E+00
  15   15   15     F    9   --   9.46675284E+01  9.69518461E+00 -4.42178092E-01  7.74110764E+00
  16   16   16     F    9   --   9.25433049E+01  9.64938296E+00 -5.05132354E-01  7.74272096E+00
  17   17   17     F    9   --   8.90152504E+01  9.74058436E+00 -8.74914283E-02  7.78063479E+00
  18   18   18     F    9   --   9.32935473E+01  9.90376092E+00 -3.60831507E-01  7.74990696E+00
  19   19   19     F    9   --   9.60730662E+01  9.64545737E+00 -4.03420828E-01  7.75749657E+00
  20   20   20     F    9   --   8.95031120E+01  9.72495912E+00  5.43271813E-01  7.75344127E+00
  21   21   21     F    9   --   9.09889598E+01  9.72063662E+00 -6.55188901E-01  7.74370545E+00
  22   22   22     F    9   --   9.18133842E+01  9.66596432E+00 -8.45484481E-01  7.75218358E+00
  23   23   23     F    9   --   9.88962444E+01  9.64656006E+00 -3.12544459E+00  7.78784828E+00
  24   24   24     F    9   --   1.02550700E+02  9.86494278E+00 -7.09027335E+00  7.76493712E+00
  25   25   25     F    9   --   9.20660273E+01  9.64021972E+00  9.27791188E-01  7.76221721E+00
  26   26   26     F    9   --   9.40294624E+01  9.65806960E+00  4.36145996E-01  7.74588738E+00
  27   27   27     F    9   --   9.40115284E+01  1.01505080E+01  6.23202884E-01  7.77826425E+00
  28   28   28     F    9   --   9.73302037E+01  9.64523081E+00 -5.23843315E-02  7.76156701E+00
  29   29   29     F    9   --   9.56063872E+01  9.80094984E+00 -2.49310505E+00  7.75782960E+00
  30   30   30     F    9   --   9.61239619E+01  9.77042062E+00 -2.14653124E+00  7.79429559E+00
  31   31   31     F    9   --   9.37367746E+01  9.69905429E+00 -6.18634675E-01  7.74564225E+00
  32   32   32     F    9   --   8.87036106E+01  9.98244183E+00 -2.35510291E-01  7.74859328E+00
  33   33   33     F    9   --   9.16973513E+01  9.77584334E+00 -8.12261660E-01  7.74446596E+00
  34   34   34     F    9   --   8.75925516E+01  9.74287832E+00 -6.21610704E-01  7.74670954E+00
  35   35   35     F    9   --   8.82179325E+01  9.72118479E+00 -2.41024714E-01  7.74300458E+00
  36   36   36     F    9   --   9.45016366E+01  9.92970409E+00 -6.37088014E-01  7.79012122E+00
  37   37   37     F    9   --   9.31507133E+01  9.67471943E+00  3.44198689E-01  7.75446913E+00
  38   38   38     F    9   --   9.02670716E+01  9.71604436E+00  1.60152450E-01  7.75902079E+00
  39   39   39     Ge   32  --   1.35297458E+02  2.96691948E+01  7.81504205E-01  1.24530758E+01
  40   40   40     Ge   32  --   3.66889515E+01  2.75909750E+01  1.94693497E+00  1.11742973E+01
  41   41   41     Ge   32  --   3.67085864E+01  3.44073594E+01  3.94502642E+00  1.11797997E+01
  42   42   42     Ge   32  --   1.28671323E+02  2.88816334E+01 -5.93055659E-01  1.24671470E+01
  43   43   43     Ge   32  --   3.64248886E+01  2.77187538E+01  1.49465995E+00  1.11740297E+01
  44   44   44     Ge   32  --   3.69790370E+01  2.85619598E+01  1.30382512E+00  1.11823464E+01
  45   45   45     La   57  --   1.18412094E+02  5.07537768E+01 -5.47347382E-01  8.56006030E+00
  46   46   46     La   57  --   1.19005104E+02  5.78485631E+01  5.09880134E+00  8.56955897E+00
  47   47   47     Yb   70  --   7.77049868E+01  6.66573555E+01  8.33400563E+00  2.15899337E+01
  48   48   48     Yb   70  --   7.89622028E+01  6.44558501E+01 -2.11004599E-01  2.15945096E+01
  49   49   49     Yb   70  --   8.22357152E+01  6.89458676E+01  7.79710702E+00  2.16097344E+01
  50   50   50     Yb   70  --   8.18232871E+01  6.25609363E+01 -5.88669104E-03  2.16153053E+01
  51    --   --    ??   --  --   2.08103763E-01  4.60338305E-04  2.64689614E-01  4.60369193E-04
  52    --   --    ??   --  --   2.94305978E-01  5.30934164E-04 -4.25896779E-02  5.30952178E-04
  53    --   --    ??   --  --   3.93835444E-01  4.90526441E-04 -1.84101858E-01  4.90512583E-04
  54    --   --    ??   --  --   2.66333244E-01  3.05554694E-04  9.53594324E-02  3.05536597E-04
  55    --   --    ??   --  --   1.08347023E+00  6.92141191E-04 -8.52693732E-02  6.92148873E-04
  56    --   --    ??   --  --   6.85090762E-01  5.18467739E-04  2.96235213E-02  5.18473998E-04
  57    --   --    ??   --  --   3.20522602E-01  2.49336564E-04 -5.82393301E-02  2.49306156E-04
  58    --   --    ??   --  --   3.74220172E-01  2.16001062E-04 -4.20291397E-02  2.15986025E-04
------------------------------------------------------------------------------------------------
  Sum                            4.54829848E+03  9.18514788E+02 -9.84400061E-13  4.67999987E+02
```

critic2 took 5.1 s, reading the grids included, with 16 threads (AMD EPYC).

Then they were found with those settings in the hybrid HSE06, with no U.

```
       N       E                     dE             d eps       ncg     rms          rms(c)
DAV:   1    -0.349515565155E+03   -0.34952E+03   -0.32514E+00  3288   0.917E+01    0.154E+01
DAV:   2    -0.349939779656E+03   -0.42421E+00   -0.42531E+00  4016   0.142E+01    0.328E+01
DAV:   3    -0.350021894099E+03   -0.82114E-01   -0.77028E-01  3808   0.995E+00    0.262E+01
DAV:   4    -0.350043734778E+03   -0.21841E-01   -0.27823E-01  3584   0.514E+00    0.196E+01
DAV:   5    -0.350054870769E+03   -0.11136E-01   -0.13785E-01  3240   0.410E+00    0.174E+01
DAV:   6    -0.350057455044E+03   -0.25843E-02   -0.50111E-02  3456   0.118E+00    0.133E+01
DAV:   7    -0.350056523638E+03    0.93141E-03   -0.44575E-03  1904   0.783E-01    0.987E+00
DAV:   8    -0.350055863359E+03    0.66028E-03   -0.30514E-03  1792   0.692E-01    0.731E+00
DAV:   9    -0.350055517092E+03    0.34627E-03   -0.17964E-03  1584   0.620E-01    0.547E+00
DAV:  10    -0.350055713105E+03   -0.19601E-03   -0.48431E-03  2104   0.570E-01    0.396E+00
DAV:  11    -0.350055749992E+03   -0.36887E-04   -0.13049E-03  1504   0.598E-01    0.293E+00
DAV:  12    -0.350055950411E+03   -0.20042E-03   -0.25569E-03  1656   0.517E-01    0.212E+00
DAV:  13    -0.350056211530E+03   -0.26112E-03   -0.26671E-03  1512   0.506E-01    0.148E+00
DAV:  14    -0.350056312474E+03   -0.10094E-03   -0.90561E-04  1272   0.496E-01
   1 F= -.35005631E+03 E0= -.35005631E+03  d E =-.787983E-13  mag=     4.0000
```

```
* Integrated atomic properties
# Integrable properties 1 to 4
# Id   cp   ncp   Name  Z   mult     Volume            Pop             Lap          electrons
  1    1    1      F    9   --   8.79170663E+01  9.79495720E+00 -1.71245364E+00  7.76272680E+00
  2    2    2      F    9   --   8.73455643E+01  9.66904205E+00 -1.31419393E+00  7.75048738E+00
  3    3    3      F    9   --   9.60253692E+01  9.63085160E+00 -8.98548161E+00  7.75547832E+00
  4    4    4      F    9   --   9.96482374E+01  9.76819373E+00  7.63773129E-01  7.79484621E+00
  5    5    5      F    9   --   1.07856787E+02  9.77823856E+00  2.04260322E-01  7.77907774E+00
  6    6    6      F    9   --   9.04797956E+01  9.88136384E+00 -2.22537145E-01  7.76605698E+00
  7    7    7      F    9   --   9.48313471E+01  9.66113274E+00  1.54599225E-01  7.75617340E+00
  8    8    8      F    9   --   9.99858169E+01  9.68521339E+00  2.79544857E-01  7.79262911E+00
  9    9    9      F    9   --   1.04031497E+02  9.72851429E+00  2.01358497E-01  7.77232172E+00
  10   10   10     F    9   --   9.89330853E+01  9.65642835E+00 -6.78355799E-01  7.75562131E+00
  11   11   11     F    9   --   9.31911042E+01  9.87222592E+00 -1.20358899E-01  7.79474183E+00
  12   12   12     F    9   --   1.01614779E+02  9.79026562E+00  1.08181313E-01  7.75308273E+00
  13   13   13     F    9   --   8.81199831E+01  9.65829304E+00 -5.16728676E-01  7.74873640E+00
  14   14   14     F    9   --   9.13823322E+01  9.84150641E+00  9.78999345E-01  7.75812741E+00
  15   15   15     F    9   --   9.48416551E+01  9.70193832E+00 -4.36839261E-01  7.74766598E+00
  16   16   16     F    9   --   9.26675833E+01  9.65508470E+00 -5.25724869E-01  7.74818333E+00
  17   17   17     F    9   --   8.91394186E+01  9.75014069E+00 -1.43974273E-01  7.79012670E+00
  18   18   18     F    9   --   9.33825605E+01  9.91027044E+00 -3.61692324E-01  7.75634788E+00
  19   19   19     F    9   --   9.61428549E+01  9.65170485E+00 -6.97510491E-01  7.76363545E+00
  20   20   20     F    9   --   8.96223130E+01  9.73218140E+00  7.28323201E-01  7.76043989E+00
  21   21   21     F    9   --   9.11432174E+01  9.72734996E+00 -6.46755228E-01  7.75013481E+00
  22   22   22     F    9   --   9.18732641E+01  9.67238132E+00 -8.65000652E-01  7.75839724E+00
  23   23   23     F    9   --   9.92219941E+01  9.65998657E+00 -2.23096532E+00  7.80110334E+00
  24   24   24     F    9   --   1.02822072E+02  9.87615475E+00 -7.02952987E+00  7.77593447E+00
  25   25   25     F    9   --   9.23421250E+01  9.65277885E+00  9.42813900E-01  7.77451322E+00
  26   26   26     F    9   --   9.41226174E+01  9.66436401E+00  4.28605894E-01  7.75195184E+00
  27   27   27     F    9   --   9.42229122E+01  1.01635672E+01  7.39840058E-01  7.79134863E+00
  28   28   28     F    9   --   9.75402374E+01  9.65684855E+00 -9.15583802E-02  7.77286940E+00
  29   29   29     F    9   --   9.57980070E+01  9.80883045E+00 -2.37880902E+00  7.76567334E+00
  30   30   30     F    9   --   9.65081239E+01  9.78681743E+00 -2.11061974E+00  7.81038984E+00
  31   31   31     F    9   --   9.37253181E+01  9.70492061E+00 -6.05449263E-01  7.75119181E+00
  32   32   32     F    9   --   8.88322958E+01  9.98953743E+00 -2.44102193E-01  7.75552886E+00
  33   33   33     F    9   --   9.17738167E+01  9.78148740E+00 -7.87019583E-01  7.74989408E+00
  34   34   34     F    9   --   8.76332150E+01  9.74940636E+00 -6.48890772E-01  7.75302725E+00
  35   35   35     F    9   --   8.83047545E+01  9.72804264E+00 -2.39828491E-01  7.74955517E+00
  36   36   36     F    9   --   9.48692346E+01  9.94559346E+00 -6.03276531E-01  7.80571575E+00
  37   37   37     F    9   --   9.32155144E+01  9.68121364E+00  3.08969248E-01  7.76078582E+00
  38   38   38     F    9   --   9.03535009E+01  9.72325633E+00  1.11520169E-01  7.76605701E+00
  39   39   39     Ge   32  --   1.34556420E+02  2.96409199E+01  8.49104714E-01  1.24254261E+01
  40   40   40     Ge   32  --   3.63611069E+01  2.75734905E+01  1.94050541E+00  1.11566389E+01
  41   41   41     Ge   32  --   3.63828792E+01  3.43898283E+01  4.23772319E+00  1.11622192E+01
  42   42   42     Ge   32  --   1.27941398E+02  2.88522218E+01 -5.30851021E-01  1.24383163E+01
  43   43   43     Ge   32  --   3.61041870E+01  2.77014779E+01  1.51436287E+00  1.11565627E+01
  44   44   44     Ge   32  --   3.66417455E+01  2.85442442E+01  1.36055060E+00  1.11644362E+01
  45   45   45     La   57  --   1.17416410E+02  5.07118383E+01 -5.64239464E-01  8.51887838E+00
  46   46   46     La   57  --   1.18008442E+02  5.78064075E+01  3.77601368E+00  8.52801636E+00
  47   47   47     Yb   70  --   7.74746743E+01  6.66277428E+01  8.18132782E+00  2.15615533E+01
  48   48   48     Yb   70  --   7.87225015E+01  6.44266280E+01 -3.09273496E-01  2.15664318E+01
  49   49   49     Yb   70  --   8.19515312E+01  6.89159808E+01  7.79478004E+00  2.15812554E+01
  50   50   50     Yb   70  --   8.15452165E+01  6.25312263E+01  3.50169155E-02  2.15863701E+01
  51    --   --    ??   --  --   2.19664699E-01  4.61521324E-04  2.59746742E-01  4.62985489E-04
  52    --   --    ??   --  --   2.88121810E-01  4.88137454E-04 -4.26973243E-02  4.90184841E-04
  53    --   --    ??   --  --   4.05193276E-01  4.58732124E-04 -1.90400927E-01  4.61669422E-04
  54    --   --    ??   --  --   2.75559704E-01  2.87703799E-04  9.63199479E-02  2.89801652E-04
  55    --   --    ??   --  --   1.10653072E+00  6.50544331E-04 -8.59330943E-02  6.52647495E-04
  56    --   --    ??   --  --   7.28663357E-01  5.07513949E-04  2.65604158E-02  5.09258860E-04
  57    --   --    ??   --  --   3.27551293E-01  2.34585055E-04 -5.94229127E-02  2.35217769E-04
  58    --   --    ??   --  --   3.79310655E-01  2.01508384E-04 -4.23272991E-02  2.02107931E-04
------------------------------------------------------------------------------------------------
  Sum                            4.54829848E+03  9.18515381E+02 -1.61052699E-11  4.67999987E+02
```

The error bar is the root of the sum of the squares of the two changes in each element's mean. It covers the settings and the choice between these two functionals, and not the choice of how to divide space.

| Element | First run (e) | Lighter settings (e) | HSE06 (e) | ± |
| --- | --- | --- | --- | --- |
| La | +2.433 | +2.435 | +2.477 | 0.041 |
| Yb | +2.395 | +2.398 | +2.426 | 0.029 |
| Ge | +2.395 | +2.395 | +2.416 | 0.021 |
| F | -0.758 | -0.759 | -0.767 | 0.009 |

Hirshfeld's rule divides space otherwise. It shares the density at each point among the atoms in proportion to their free, neutral densities, and usually gives smaller charges. Here it was applied to the smooth valence density of the first run.

```
* Integrated atomic properties
# Integrable properties 1 to 4
# Id   cp   ncp   Name  Z   mult     Volume            Pop             Lap          electrons
  1    1    1      F    9   --   5.92279705E+01  9.18812031E+00 -2.21886559E+00  7.20183215E+00
  2    2    2      F    9   --   6.10269977E+01  9.11694405E+00 -2.13904936E+00  7.20461806E+00
  3    3    3      F    9   --   6.41401204E+01  9.17252989E+00 -2.14652053E+00  7.20822223E+00
  4    4    4      F    9   --   6.43511886E+01  9.23530528E+00 -1.97915878E+00  7.30165070E+00
  5    5    5      F    9   --   6.74903999E+01  9.13046387E+00 -2.28796681E+00  7.20922288E+00
  6    6    6      F    9   --   6.18920814E+01  9.18600355E+00 -2.15829990E+00  7.21832761E+00
  7    7    7      F    9   --   6.27739517E+01  9.14025444E+00 -2.17523132E+00  7.21198341E+00
  8    8    8      F    9   --   6.54748383E+01  9.29397050E+00 -1.95823266E+00  7.30620120E+00
  9    9    9      F    9   --   6.65397079E+01  9.15775553E+00 -2.26628831E+00  7.20795005E+00
  10   10   10     F    9   --   6.62396977E+01  9.35898394E+00 -2.16806891E+00  7.20025193E+00
  11   11   11     F    9   --   6.26248793E+01  9.23854627E+00 -1.99050240E+00  7.30052158E+00
  12   12   12     F    9   --   6.55264042E+01  9.19951687E+00 -2.26774943E+00  7.19340122E+00
  13   13   13     F    9   --   6.12032289E+01  9.16657181E+00 -2.16050783E+00  7.19970078E+00
  14   14   14     F    9   --   6.14823025E+01  9.15020328E+00 -2.27733550E+00  7.18925964E+00
  15   15   15     F    9   --   6.27692183E+01  9.12202515E+00 -2.29049800E+00  7.18131900E+00
  16   16   16     F    9   --   6.29496870E+01  9.15294457E+00 -2.16144535E+00  7.20047263E+00
  17   17   17     F    9   --   6.11762288E+01  9.27869065E+00 -1.98797971E+00  7.30066286E+00
  18   18   18     F    9   --   6.36679847E+01  9.14895692E+00 -2.16452975E+00  7.20800468E+00
  19   19   19     F    9   --   6.33052572E+01  9.17216925E+00 -2.18413735E+00  7.20715320E+00
  20   20   20     F    9   --   5.97659555E+01  9.12383807E+00 -2.32166944E+00  7.18791642E+00
  21   21   21     F    9   --   6.11517819E+01  9.16023280E+00 -2.29951933E+00  7.17906986E+00
  22   22   22     F    9   --   6.17926726E+01  9.18002674E+00 -2.19388204E+00  7.20536862E+00
  23   23   23     F    9   --   6.39494922E+01  9.33562696E+00 -2.13410866E+00  7.28203466E+00
  24   24   24     F    9   --   6.66149960E+01  9.31010949E+00 -2.13450509E+00  7.23077578E+00
  25   25   25     F    9   --   6.18696383E+01  9.25950504E+00 -2.21083378E+00  7.21456707E+00
  26   26   26     F    9   --   6.39377012E+01  9.14576838E+00 -2.15848101E+00  7.20554619E+00
  27   27   27     F    9   --   6.09483480E+01  9.25464496E+00 -2.18022694E+00  7.27179318E+00
  28   28   28     F    9   --   6.47949004E+01  9.31572715E+00 -2.15907287E+00  7.23172428E+00
  29   29   29     F    9   --   6.29819891E+01  9.17229697E+00 -2.31468131E+00  7.18310758E+00
  30   30   30     F    9   --   6.17425206E+01  9.25652126E+00 -2.36719838E+00  7.24916908E+00
  31   31   31     F    9   --   6.34912742E+01  9.12696875E+00 -2.13605201E+00  7.20820530E+00
  32   32   32     F    9   --   6.04748071E+01  9.12666754E+00 -2.30514171E+00  7.18195918E+00
  33   33   33     F    9   --   6.24985954E+01  9.17606303E+00 -2.16158918E+00  7.19959478E+00
  34   34   34     F    9   --   6.08512655E+01  9.20352893E+00 -2.16143627E+00  7.20883023E+00
  35   35   35     F    9   --   6.04872854E+01  9.12938069E+00 -2.29029122E+00  7.18307873E+00
  36   36   36     F    9   --   6.12974790E+01  9.25626004E+00 -2.35064749E+00  7.24994552E+00
  37   37   37     F    9   --   6.27612049E+01  9.15469391E+00 -2.18220902E+00  7.20876112E+00
  38   38   38     F    9   --   6.18373894E+01  9.24656756E+00 -2.20033801E+00  7.21142518E+00
  39   39   39     Ge   32  --   1.98288038E+02  3.01308224E+01  4.27929159E+00  1.35044998E+01
  40   40   40     Ge   32  --   1.28115833E+02  2.97980528E+01  7.79278337E+00  1.32715989E+01
  41   41   41     Ge   32  --   1.25399501E+02  3.50385505E+01  7.60279528E+00  1.32704942E+01
  42   42   42     Ge   32  --   1.84295991E+02  3.13623503E+01  4.15177312E+00  1.34953048E+01
  43   43   43     Ge   32  --   1.24915683E+02  3.08214361E+01  7.70789568E+00  1.32661588E+01
  44   44   44     Ge   32  --   1.25832696E+02  2.99247571E+01  7.72591541E+00  1.32780505E+01
  45   45   45     La   57  --   2.61757356E+02  5.49244486E+01  8.53378042E+00  1.04061187E+01
  46   46   46     La   57  --   2.47079139E+02  5.47011913E+01  8.40478487E+00  1.04183831E+01
  47   47   47     Yb   70  --   1.86718303E+02  6.68078021E+01  6.99955840E+00  2.32031453E+01
  48   48   48     Yb   70  --   1.86023757E+02  6.46789503E+01  6.85292051E+00  2.31959401E+01
  49   49   49     Yb   70  --   2.02123669E+02  6.80100440E+01  6.63956465E+00  2.31725611E+01
  50   50   50     Yb   70  --   1.90637072E+02  6.76897273E+01  6.55318794E+00  2.31741107E+01
------------------------------------------------------------------------------------------------
  Sum                            4.54829848E+03  9.13432517E+02 -6.02184969E-12  4.67999994E+02
```

critic2 took 12.5 s, reading the grids included, with 16 threads (Intel(R) Xeon(R) Processor).

| Element | Valence | Mean N | Hirshfeld charge (e) | Bader charge (e) |
| --- | --- | --- | --- | --- |
| La | 11 | 10.412 | +0.588 | +2.433 |
| Yb | 24 | 23.186 | +0.814 | +2.395 |
| Ge | 14 | 13.348 | +0.652 | +2.395 |
| F | 7 | 7.220 | -0.220 | -0.758 |

The nominal charges are oxidation states that were assumed with the composition, and not calculated, so they need not be this structure's. Against them the mean Bader charges are La +2.43 for +3 (81%), Yb +2.40 for +2 (120%), Ge +2.40 for +4 (60%) and F -0.76 for -1 (76%).

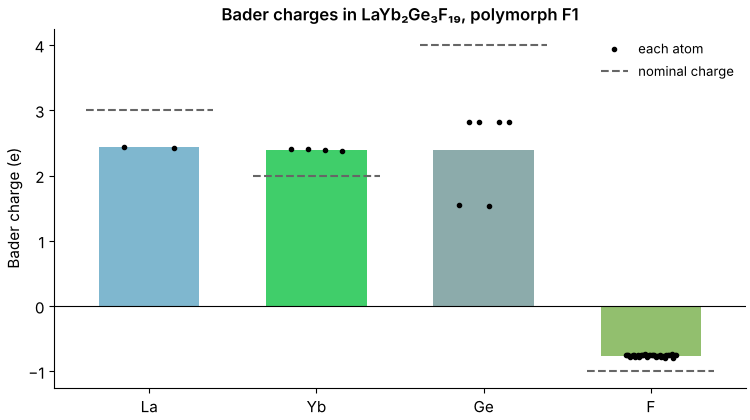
Ordering F1-1 (P1). The Bader charge of each atom (dots) and each element's mean (bars), with the assumed nominal charges (dashed).

Neighbours are pairs with no third atom in the sphere that they span, and within 1.2 times either atom's nearest distance, with each distance scaled by the two covalent radii. A contact with under a fifth of the density of the densest one between the same elements is left out, as is one whose line dips twice. Along each pair's straight line the density of all electrons was interpolated, and its least value found. That lies close to the bond critical point of an unbent bond. It is low where closed shells touch, and higher where electrons are shared. Its place divides the distance into two radii.

| Pair | Distance (Å) | In the cell | Least density (e/Å³) | First radius (Å) | Second radius (Å) |
| --- | --- | --- | --- | --- | --- |
| Ge5–F21 | 1.779 | 1 | 0.911 | 0.85 | 0.93 |
| Ge3–F15 | 1.784 | 1 | 0.898 | 0.86 | 0.93 |
| Ge6–F33 | 1.787 | 1 | 0.891 | 0.86 | 0.93 |
| Ge2–F16 | 1.788 | 1 | 0.890 | 0.86 | 0.93 |
| Ge5–F35 | 1.788 | 1 | 0.890 | 0.86 | 0.93 |
| Ge5–F31 | 1.788 | 1 | 0.881 | 0.86 | 0.93 |
| Ge3–F14 | 1.791 | 1 | 0.885 | 0.86 | 0.93 |
| Ge2–F13 | 1.794 | 1 | 0.879 | 0.86 | 0.93 |
| Ge2–F12 | 1.794 | 1 | 0.873 | 0.86 | 0.93 |
| Ge2–F2 | 1.794 | 1 | 0.874 | 0.86 | 0.93 |
| Ge6–F10 | 1.794 | 1 | 0.886 | 0.86 | 0.93 |
| Ge3–F29 | 1.796 | 1 | 0.876 | 0.86 | 0.93 |
| Ge3–F1 | 1.797 | 1 | 0.862 | 0.86 | 0.93 |
| Ge6–F20 | 1.797 | 1 | 0.866 | 0.86 | 0.93 |
| Ge5–F32 | 1.798 | 1 | 0.873 | 0.86 | 0.93 |
| Ge6–F34 | 1.806 | 1 | 0.848 | 0.87 | 0.94 |
| Ge2–F3 | 1.814 | 1 | 0.828 | 0.87 | 0.94 |
| Ge3–F19 | 1.817 | 1 | 0.824 | 0.87 | 0.94 |
| Ge6–F37 | 1.817 | 1 | 0.824 | 0.87 | 0.94 |
| Ge5–F26 | 1.818 | 1 | 0.821 | 0.87 | 0.95 |
| Ge5–F22 | 1.822 | 1 | 0.808 | 0.87 | 0.95 |
| Ge3–F18 | 1.825 | 1 | 0.811 | 0.88 | 0.95 |
| Ge2–F7 | 1.830 | 1 | 0.791 | 0.88 | 0.95 |
| Ge6–F38 | 1.832 | 1 | 0.794 | 0.88 | 0.95 |
| Ge1–F24 | 1.856 | 1 | 0.745 | 0.89 | 0.97 |
| Ge4–F9 | 1.856 | 1 | 0.748 | 0.89 | 0.97 |
| Ge4–F5 | 1.878 | 1 | 0.710 | 0.90 | 0.98 |
| Ge1–F6 | 1.879 | 1 | 0.706 | 0.90 | 0.98 |
| Ge1–F28 | 1.885 | 1 | 0.691 | 0.90 | 0.98 |
| Ge4–F25 | 1.911 | 1 | 0.662 | 0.92 | 0.99 |
| Yb4–F27 | 2.079 | 1 | 0.596 | 1.10 | 0.98 |
| Yb3–F8 | 2.115 | 1 | 0.549 | 1.12 | 0.99 |
| Yb3–F4 | 2.118 | 1 | 0.536 | 1.12 | 1.00 |
| Yb4–F23 | 2.128 | 1 | 0.536 | 1.13 | 1.00 |
| Yb2–F17 | 2.139 | 1 | 0.507 | 1.13 | 1.01 |
| Yb1–F11 | 2.150 | 1 | 0.500 | 1.14 | 1.01 |
| Yb1–F17 | 2.153 | 1 | 0.492 | 1.14 | 1.01 |
| Yb2–F11 | 2.157 | 1 | 0.491 | 1.14 | 1.01 |
| Yb2–F4 | 2.166 | 1 | 0.470 | 1.15 | 1.02 |
| Yb3–F6 | 2.175 | 1 | 0.468 | 1.15 | 1.02 |
| Yb3–F7 | 2.192 | 1 | 0.425 | 1.16 | 1.03 |
| Yb1–F28 | 2.193 | 1 | 0.431 | 1.16 | 1.03 |
| Yb4–F22 | 2.200 | 1 | 0.415 | 1.17 | 1.03 |
| Yb2–F8 | 2.211 | 1 | 0.427 | 1.17 | 1.04 |
| Yb4–F25 | 2.211 | 1 | 0.427 | 1.17 | 1.04 |
| Yb4–F26 | 2.238 | 1 | 0.383 | 1.19 | 1.05 |
| Yb4–F38 | 2.242 | 1 | 0.377 | 1.19 | 1.05 |
| Yb3–F3 | 2.245 | 1 | 0.370 | 1.19 | 1.06 |
| Yb2–F1 | 2.247 | 1 | 0.364 | 1.19 | 1.06 |
| Yb1–F34 | 2.249 | 1 | 0.364 | 1.19 | 1.06 |
| Yb1–F24 | 2.249 | 1 | 0.373 | 1.19 | 1.06 |
| Yb3–F18 | 2.260 | 1 | 0.359 | 1.20 | 1.06 |
| Yb1–F31 | 2.268 | 1 | 0.337 | 1.20 | 1.07 |
| Yb2–F2 | 2.287 | 1 | 0.330 | 1.21 | 1.07 |
| Yb3–F19 | 2.292 | 1 | 0.320 | 1.21 | 1.08 |
| Yb1–F13 | 2.310 | 1 | 0.312 | 1.22 | 1.09 |
| Yb4–F37 | 2.327 | 1 | 0.291 | 1.23 | 1.09 |
| Yb1–F33 | 2.339 | 1 | 0.282 | 1.24 | 1.10 |
| Yb2–F16 | 2.398 | 1 | 0.239 | 1.27 | 1.13 |
| Yb2–F10 | 2.451 | 1 | 0.214 | 1.27 | 1.18 |
| La1–F30 | 2.326 | 1 | 0.441 | 1.28 | 1.05 |
| La2–F27 | 2.329 | 1 | 0.424 | 1.28 | 1.05 |
| La2–F36 | 2.338 | 1 | 0.428 | 1.29 | 1.05 |
| La1–F5 | 2.398 | 1 | 0.356 | 1.32 | 1.08 |
| La2–F23 | 2.400 | 1 | 0.364 | 1.32 | 1.08 |
| La1–F36 | 2.404 | 1 | 0.362 | 1.32 | 1.08 |
| La1–F9 | 2.419 | 1 | 0.338 | 1.33 | 1.09 |
| La2–F30 | 2.422 | 1 | 0.347 | 1.33 | 1.09 |
| La1–F12 | 2.434 | 1 | 0.311 | 1.34 | 1.10 |
| La2–F20 | 2.437 | 1 | 0.311 | 1.34 | 1.10 |
| La2–F35 | 2.466 | 1 | 0.291 | 1.36 | 1.11 |
| La1–F15 | 2.481 | 1 | 0.279 | 1.36 | 1.12 |
| La2–F21 | 2.483 | 1 | 0.278 | 1.37 | 1.12 |
| La1–F32 | 2.485 | 1 | 0.283 | 1.37 | 1.12 |
| La1–F14 | 2.487 | 1 | 0.277 | 1.37 | 1.12 |
| La2–F29 | 2.568 | 1 | 0.233 | 1.41 | 1.16 |

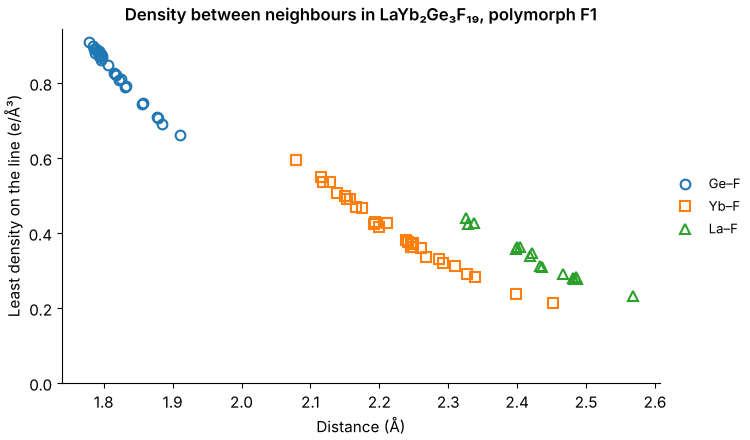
Ordering F1-1 (P1). The least electron density on the straight line between each pair of neighbours, against their distance.

This is the density in e/Å³ along the densest contact of each pair of elements, against the share of the way from the first atom to the second.

| Share | Ge–F, 1.78 Å | Yb–F, 2.08 Å | La–F, 2.33 Å |
| --- | --- | --- | --- |
| 0.15 | 61.3 | 74.7 | 41.7 |
| 0.20 | 28.8 | 21.5 | 14 |
| 0.25 | 11.8 | 8.91 | 4.98 |
| 0.30 | 4.87 | 4.76 | 2.65 |
| 0.35 | 2.23 | 2.66 | 1.71 |
| 0.40 | 1.26 | 1.48 | 1.11 |
| 0.45 | 0.946 | 0.877 | 0.72 |
| 0.50 | 0.928 | 0.632 | 0.508 |
| 0.55 | 1.1 | 0.609 | 0.441 |
| 0.60 | 1.46 | 0.774 | 0.511 |
| 0.65 | 2.08 | 1.18 | 0.756 |
| 0.70 | 3.1 | 1.93 | 1.29 |
| 0.75 | 4.71 | 3.28 | 2.34 |
| 0.80 | 7.08 | 5.57 | 4.31 |
| 0.85 | 10.2 | 9.01 | 7.69 |

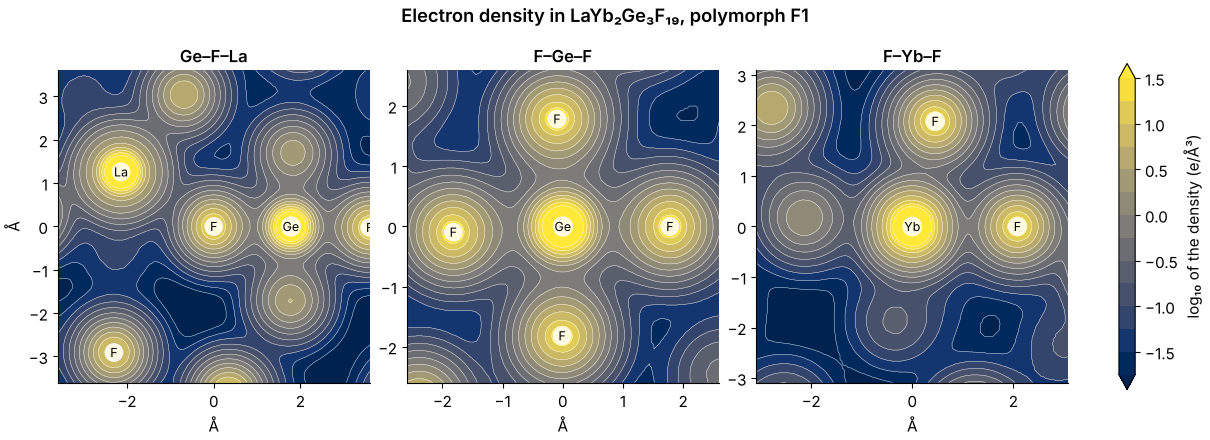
Ordering F1-1 (P1). The density of all electrons in planes through Ge–F–La, F–Ge–F and F–Yb–F, with contours a quarter of a decade apart. Atoms within 0.35 Å of a plane are labelled.

The electron localisation function, ELF, is near 1 where electrons pair, 0.5 in a uniform gas, and near 0 between closed shells. It was found from the smooth valence orbitals, as the mean of the two spins', on a grid of 32×54×96 points, so it is only qualitative near a nucleus, and means nothing inside the cores. These are its values along the same lines.

| Share | Ge–F | Yb–F | La–F |
| --- | --- | --- | --- |
| 0.25 | 0.04 | 0.85 | 0.85 |
| 0.30 | 0.09 | 0.80 | 0.88 |
| 0.35 | 0.14 | 0.68 | 0.87 |
| 0.40 | 0.18 | 0.46 | 0.79 |
| 0.45 | 0.24 | 0.24 | 0.54 |
| 0.50 | 0.36 | 0.13 | 0.25 |
| 0.55 | 0.54 | 0.16 | 0.16 |
| 0.60 | 0.70 | 0.38 | 0.26 |
| 0.65 | 0.79 | 0.67 | 0.53 |
| 0.70 | 0.81 | 0.81 | 0.75 |
| 0.75 | 0.77 | 0.82 | 0.82 |

| Pair | Mean ELF where the density is least |
| --- | --- |
| Ge–F | 0.28 |
| Yb–F | 0.09 |
| La–F | 0.11 |

Its maxima above 0.6 that lie over 0.45 Å from every nucleus mark bonding pairs, lone pairs, or the closed outer shell of an anion or a cation. One this close to a heavy atom can lie inside its core. In a void with almost no density the function is unreliable. Those over 0.5 Å beyond the nearest atom's covalent radius aren't listed. This is the highest beside each site.

| Nearest site | ELF | Fractional position | Distance (Å) | Next nearest | Its distance (Å) |
| --- | --- | --- | --- | --- | --- |
| Ge4 | 0.95 | 0.531 0.185 0.979 | 1.44 | F30 | 2.45 |
| Ge1 | 0.95 | 0.688 0.241 0.500 | 1.35 | F38 | 2.35 |
| La1 | 0.91 | 0.500 0.722 0.969 | 0.77 | F30 | 2.08 |
| La2 | 0.91 | 0.125 0.981 0.875 | 0.76 | F36 | 2.09 |
| F13 | 0.86 | 0.281 0.537 0.365 | 0.56 | Ge2 | 2.06 |
| F10 | 0.86 | 0.156 0.185 0.490 | 0.57 | Ge6 | 2.04 |
| F34 | 0.86 | 0.625 0.981 0.594 | 0.55 | Ge6 | 1.95 |
| F35 | 0.86 | 0.750 0.722 0.750 | 0.54 | Ge5 | 2.02 |
| F29 | 0.86 | 0.969 0.167 0.000 | 0.55 | Ge3 | 2.04 |
| F38 | 0.86 | 0.000 0.296 0.615 | 0.57 | Ge6 | 2.07 |
| F32 | 0.86 | 0.156 0.556 0.844 | 0.55 | Ge5 | 2.02 |
| F22 | 0.86 | 0.344 0.426 0.688 | 0.54 | Ge5 | 2.03 |
| F16 | 0.86 | 0.594 0.852 0.240 | 0.55 | Ge2 | 2.01 |
| F26 | 0.86 | 0.938 0.574 0.688 | 0.57 | Ge5 | 2.09 |
| F2 | 0.86 | 0.969 0.722 0.250 | 0.59 | Ge2 | 2.03 |
| F18 | 0.86 | 0.312 0.296 0.135 | 0.53 | Ge3 | 2.12 |
| F14 | 0.86 | 0.375 0.981 0.094 | 0.57 | Ge3 | 2.01 |
| F7 | 0.86 | 0.062 0.426 0.198 | 0.56 | Ge2 | 2.07 |
| F37 | 0.86 | 0.438 0.167 0.604 | 0.57 | Ge6 | 2.06 |
| F21 | 0.86 | 0.250 0.852 0.729 | 0.55 | Ge5 | 2.01 |
| F33 | 0.86 | 0.062 0.852 0.594 | 0.55 | Ge6 | 1.94 |
| F3 | 0.86 | 0.625 0.556 0.208 | 0.54 | Ge2 | 2.09 |
| F19 | 0.86 | 0.750 0.167 0.115 | 0.54 | Ge3 | 1.99 |
| F15 | 0.86 | 0.688 0.889 0.104 | 0.57 | Ge3 | 2.03 |
| Yb3 | 0.86 | 0.719 0.315 0.271 | 0.53 | F6 | 1.85 |
| F6 | 0.86 | 0.844 0.500 0.365 | 0.55 | Ge1 | 2.17 |
| Yb2 | 0.86 | 0.031 0.926 0.354 | 0.51 | F11 | 1.78 |
| Yb4 | 0.86 | 0.625 0.333 0.760 | 0.53 | F25 | 1.79 |
| F24 | 0.86 | 0.375 0.481 0.521 | 0.57 | Ge1 | 2.15 |
| Yb1 | 0.86 | 0.406 0.704 0.510 | 0.52 | F24 | 1.80 |
| F20 | 0.86 | 0.844 0.944 0.698 | 0.57 | Ge6 | 2.09 |
| F31 | 0.86 | 0.500 0.667 0.625 | 0.56 | Ge5 | 1.96 |
| F1 | 0.86 | 0.156 0.963 0.208 | 0.55 | Ge3 | 2.06 |
| F9 | 0.86 | 0.094 0.426 0.010 | 0.57 | Ge4 | 2.14 |
| F25 | 0.85 | 0.656 0.500 0.865 | 0.51 | Ge4 | 2.19 |
| F12 | 0.85 | 0.219 0.722 0.146 | 0.56 | Ge2 | 1.95 |
| F5 | 0.85 | 0.500 0.500 0.042 | 0.57 | Ge4 | 2.10 |
| F28 | 0.85 | 0.969 0.611 0.542 | 0.53 | Ge1 | 2.16 |
| F11 | 0.85 | 0.406 0.926 0.385 | 0.56 | F16 | 2.29 |
| F8 | 0.85 | 0.344 0.222 0.365 | 0.56 | Yb3 | 2.34 |
| F17 | 0.85 | 0.844 0.815 0.458 | 0.56 | F33 | 2.19 |
| F23 | 0.85 | 0.062 0.259 0.823 | 0.57 | F27 | 2.32 |
| F4 | 0.84 | 0.688 0.130 0.344 | 0.57 | Yb3 | 2.24 |
| F36 | 0.84 | 0.938 0.722 0.917 | 0.53 | F25 | 2.48 |
| F27 | 0.84 | 0.469 0.111 0.823 | 0.56 | F30 | 2.28 |
| F30 | 0.84 | 0.531 0.981 0.927 | 0.55 | La1 | 2.51 |

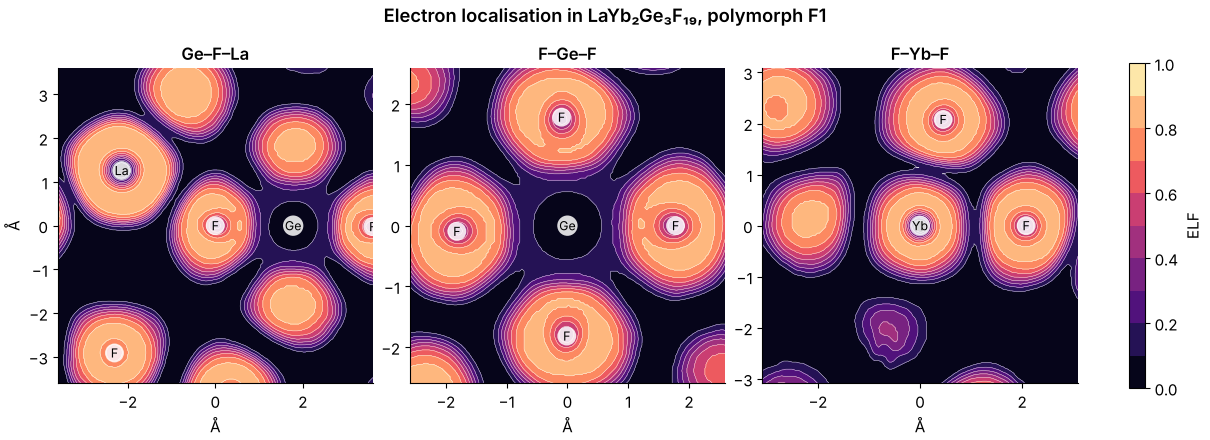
Ordering F1-1 (P1). The electron localisation function of the valence electrons in planes through Ge–F–La, F–Ge–F and F–Yb–F. Atoms within 0.35 Å of a plane are labelled, and values inside their cores mean nothing. Any specks or ragged edges where the density is low are numerical noise.

VASP averages an electron's electrostatic energy in the smooth density over a small sphere round each nucleus. Between atoms of one element, a lower energy tends to bind the core electrons more tightly. It isn't a core level, which also feels exchange and correlation, and the true shape of the atom's own shells inside its sphere. So calculated core levels can split by more or less. These are VASP's values in eV, with the atoms in order of atomic number.

```
 average (electrostatic) potential at core
       1-120.7309       2-120.3949       3-120.6267       4-119.5696       5-120.0785
       6-120.1862       7-120.7116       8-119.4317       9-120.0959      10-120.4933
      11-119.3731      12-120.4996      13-120.4281      14-120.4679      15-120.5457
      16-120.3239      17-119.3942      18-120.8731      19-120.8315      20-120.5182
      21-120.4400      22-120.8821      23-119.4806      24-120.0328      25-120.1230
      26-120.7763      27-119.6991      28-120.0598      29-120.7310      30-119.4167
      31-120.5632      32-120.4504      33-120.4621      34-120.4897      35-120.4423
      36-119.3771      37-120.6453      38-120.7977      39 -36.6890      40 -38.4507
      41 -38.6364      42 -36.7609      43 -38.5048      44 -38.5460      45-135.1768
      46-135.0890      47 -79.0764      48 -79.0258      49 -79.3228      50 -79.3541
```

| Site | Energy at the core (eV) | Below the element's mean (eV) | Madelung potential of the Bader charges (V) | Of the nominal charges (V) |
| --- | --- | --- | --- | --- |
| La1 | -135.177 | +0.04 | -21.41 | -22.02 |
| La2 | -135.089 | -0.04 | -20.09 | -21.60 |
| Yb1 | -79.076 | -0.12 | -23.44 | -28.01 |
| Yb2 | -79.026 | -0.17 | -22.45 | -29.18 |
| Yb3 | -79.323 | +0.13 | -22.07 | -25.08 |
| Yb4 | -79.354 | +0.16 | -21.50 | -19.40 |
| Ge1 | -36.689 | -1.24 | -16.76 | -35.08 |
| Ge2 | -38.451 | +0.52 | -29.88 | -45.44 |
| Ge3 | -38.636 | +0.71 | -28.28 | -37.93 |
| Ge4 | -36.761 | -1.17 | -16.25 | -26.39 |
| Ge5 | -38.505 | +0.57 | -29.41 | -39.88 |
| Ge6 | -38.546 | +0.61 | -28.34 | -41.74 |
| F1 | -120.731 | +0.46 | +10.98 | +9.58 |
| F2 | -120.395 | +0.12 | +9.53 | +6.64 |
| F3 | -120.627 | +0.35 | +9.49 | +9.35 |
| F4 | -119.570 | -0.71 | +9.38 | +3.47 |
| F5 | -120.079 | -0.20 | +6.83 | +19.16 |
| F6 | -120.186 | -0.09 | +7.23 | +9.27 |
| F7 | -120.712 | +0.44 | +9.89 | +9.72 |
| F8 | -119.432 | -0.84 | +8.99 | +3.99 |
| F9 | -120.096 | -0.18 | +6.82 | +20.64 |
| F10 | -120.493 | +0.22 | +10.85 | +11.55 |
| F11 | -119.373 | -0.90 | +9.25 | +1.57 |
| F12 | -120.500 | +0.22 | +9.26 | +13.08 |
| F13 | -120.428 | +0.15 | +9.11 | +7.01 |
| F14 | -120.468 | +0.19 | +10.83 | +17.38 |
| F15 | -120.546 | +0.27 | +10.20 | +15.94 |
| F16 | -120.324 | +0.05 | +9.58 | +6.56 |
| F17 | -119.394 | -0.88 | +8.61 | +1.37 |
| F18 | -120.873 | +0.60 | +11.03 | +14.98 |
| F19 | -120.832 | +0.56 | +11.14 | +14.32 |
| F20 | -120.518 | +0.24 | +10.67 | +13.72 |
| F21 | -120.440 | +0.17 | +10.03 | +14.89 |
| F22 | -120.882 | +0.61 | +10.56 | +14.01 |
| F23 | -119.481 | -0.79 | +9.25 | +14.57 |
| F24 | -120.033 | -0.24 | +6.86 | +11.18 |
| F25 | -120.123 | -0.15 | +7.63 | +18.16 |
| F26 | -120.776 | +0.50 | +10.13 | +13.57 |
| F27 | -119.699 | -0.58 | +9.83 | +14.10 |
| F28 | -120.060 | -0.22 | +6.88 | +10.01 |
| F29 | -120.731 | +0.46 | +11.63 | +22.69 |
| F30 | -119.417 | -0.86 | +9.61 | +16.50 |
| F31 | -120.563 | +0.29 | +9.59 | +10.73 |
| F32 | -120.450 | +0.18 | +9.64 | +17.39 |
| F33 | -120.462 | +0.19 | +9.94 | +8.79 |
| F34 | -120.490 | +0.21 | +10.73 | +9.81 |
| F35 | -120.442 | +0.17 | +9.87 | +15.23 |
| F36 | -119.377 | -0.90 | +8.46 | +15.17 |
| F37 | -120.645 | +0.37 | +11.16 | +13.70 |
| F38 | -120.798 | +0.52 | +11.53 | +14.77 |

The Madelung potentials are Ewald sums over point charges at the other nuclei. A higher one binds electrons more tightly, but it leaves out the atom's own charge and the shapes of its neighbours, so it need not follow small shifts. Their energy, E = ½ Σ qV, is -9.68 eV per atom with the Bader charges and -17.05 with the nominal ones.

### Ordering F1-2 (P1)

The cell has 50 atoms, and these vectors in Å, which fix the axes x, y and z and all fractional coordinates: a₁ = (5.1335, 0.0047, -0.0115); a₂ = (-2.5476, 8.3999, 0.0223); a₃ = (-0.1365, -1.4685, 15.6681). The density is that of r²SCAN+rVV10 in VASP at 600 eV, on a 4×2×1 mesh of k-points, and is tabulated on a grid of 80×128×240 points. A Hubbard U − J of 6.9 eV on the f shell of Yb is added, as calculated in VASP for this composition, chosen within the range tried to match HSE06's gap, and the structure is kept as it was relaxed, without a U and with the relaxation's own spins. The spins are collinear, with opposed sublattices, as in the relaxation, which need not be the lowest order.

```
       N       E                     dE             d eps       ncg     rms          rms(c)
DAV:   1    -0.553130498724E+03   -0.55313E+03   -0.42588E-03 12210   0.297E-01    0.345E-01
DAV:   2    -0.553130549152E+03   -0.50428E-04   -0.51536E-04  7860   0.995E-02    0.375E-01
DAV:   3    -0.553130563131E+03   -0.13979E-04   -0.13361E-04  6045   0.542E-02    0.386E-01
DAV:   4    -0.553130566421E+03   -0.32903E-05   -0.28683E-05  5130   0.613E-02    0.393E-01
DAV:   5    -0.553130577056E+03   -0.10635E-04   -0.32793E-05  5115   0.362E-01
   1 F= -.55313058E+03 E0= -.55313058E+03  d E =-.743791E-21  mag=     2.0000
```

This is critic2's table, with the atoms in order of atomic number. Volumes are in bohr³, each of 0.14818 Å³. The last column has the valence electrons in each basin, and the columns cp, ncp and mult, which label the sites, aren't used. Nor are Pop and Lap, the sums of the whole density and its Laplacian, which the cusps spoil.

```
* Integrated atomic properties
# Integrable properties 1 to 4
# Id   cp   ncp   Name  Z   mult     Volume            Pop             Lap          electrons
  1    1    1      F    9   --   9.12399876E+01  9.70551411E+00  1.09019268E+00  7.76120035E+00
  2    2    2      F    9   --   8.85742474E+01  9.73060635E+00  4.83117905E-01  7.73788275E+00
  3    3    3      F    9   --   9.19479357E+01  9.67323336E+00 -3.58418534E-01  7.74194240E+00
  4    4    4      F    9   --   9.68458489E+01  9.72206969E+00 -2.18542312E-01  7.77997286E+00
  5    5    5      F    9   --   1.05498462E+02  9.72168958E+00 -3.37914368E-01  7.76499115E+00
  6    6    6      F    9   --   8.94840508E+01  9.73875309E+00  5.47310698E-01  7.75482468E+00
  7    7    7      F    9   --   9.14010209E+01  9.69128347E+00 -2.03860008E-01  7.74967567E+00
  8    8    8      F    9   --   1.01049226E+02  9.89806518E+00  8.31460900E-01  7.78509806E+00
  9    9    9      F    9   --   1.04015158E+02  9.74583685E+00 -2.09447375E-01  7.76308867E+00
  10   10   10     F    9   --   1.00042288E+02  9.83904772E+00  1.62044485E-01  7.75317933E+00
  11   11   11     F    9   --   9.53000760E+01  9.75709848E+00  6.04356776E-02  7.79153992E+00
  12   12   12     F    9   --   1.00892985E+02  9.77119343E+00 -4.36110037E-01  7.74973928E+00
  13   13   13     F    9   --   8.78730593E+01  9.72164415E+00 -7.23063944E-01  7.74719718E+00
  14   14   14     F    9   --   9.01641188E+01  9.90111703E+00  2.02433063E+00  7.74663188E+00
  15   15   15     F    9   --   9.65200582E+01  9.73719025E+00 -7.99818047E+00  7.74414332E+00
  16   16   16     F    9   --   9.27992596E+01  9.68077197E+00 -8.90889385E-01  7.74397506E+00
  17   17   17     F    9   --   8.99856877E+01  9.75004660E+00  5.00582655E-04  7.77684806E+00
  18   18   18     F    9   --   9.08441050E+01  9.71239036E+00  5.53654097E+00  7.75581669E+00
  19   19   19     F    9   --   9.46581514E+01  9.68467845E+00 -2.13382492E+00  7.75618606E+00
  20   20   20     F    9   --   8.80707116E+01  9.87036892E+00  4.49715357E-01  7.75246354E+00
  21   21   21     F    9   --   9.18741252E+01  9.96560833E+00 -3.07272000E-01  7.74449247E+00
  22   22   22     F    9   --   9.50244760E+01  9.69209816E+00  1.27738912E-02  7.74923647E+00
  23   23   23     F    9   --   9.71422200E+01  9.75733602E+00 -2.71794919E-02  7.78246704E+00
  24   24   24     F    9   --   1.02267571E+02  9.73254647E+00 -2.52660569E-01  7.75936767E+00
  25   25   25     F    9   --   9.30254000E+01  9.90080440E+00 -5.69390557E-03  7.76098776E+00
  26   26   26     F    9   --   9.70800495E+01  9.67679255E+00 -9.47889220E-02  7.74820900E+00
  27   27   27     F    9   --   9.78271474E+01  9.79880619E+00 -4.63732583E-01  7.78351406E+00
  28   28   28     F    9   --   1.01507212E+02  9.73899932E+00  5.38264472E-01  7.76513433E+00
  29   29   29     F    9   --   9.58025194E+01  9.76496561E+00  2.21617139E-01  7.75238818E+00
  30   30   30     F    9   --   9.35572188E+01  9.91183469E+00 -2.43707876E-01  7.78100553E+00
  31   31   31     F    9   --   9.71225025E+01  9.71587073E+00 -1.00204194E+00  7.74721415E+00
  32   32   32     F    9   --   8.97418361E+01  9.80479546E+00  1.03194907E-01  7.74586722E+00
  33   33   33     F    9   --   9.14934358E+01  1.00011528E+01 -3.89178127E-01  7.74222836E+00
  34   34   34     F    9   --   8.95809327E+01  9.71574697E+00  7.12226047E-01  7.75161867E+00
  35   35   35     F    9   --   8.75930657E+01  9.81269907E+00  3.72879900E-01  7.74707494E+00
  36   36   36     F    9   --   9.39751517E+01  9.80947029E+00  1.53303959E-01  7.78950187E+00
  37   37   37     F    9   --   9.52102394E+01  9.73819291E+00  3.12990560E-01  7.75591441E+00
  38   38   38     F    9   --   9.28988801E+01  9.92490979E+00 -2.85726950E-01  7.75066633E+00
  39   39   39     Ge   32  --   1.39321567E+02  3.07762930E+01  6.18790029E-02  1.24635729E+01
  40   40   40     Ge   32  --   3.64806143E+01  2.82099536E+01  8.84592535E-01  1.11724401E+01
  41   41   41     Ge   32  --   3.71706221E+01  3.52590976E+01  1.97593347E+00  1.11879005E+01
  42   42   42     Ge   32  --   1.25194249E+02  2.94315367E+01  2.08395402E-01  1.24576669E+01
  43   43   43     Ge   32  --   3.68156412E+01  2.89056368E+01  3.86792457E-01  1.11755996E+01
  44   44   44     Ge   32  --   3.69470707E+01  2.77762358E+01 -1.04409888E-01  1.11799197E+01
  45   45   45     La   57  --   1.19193719E+02  5.41620775E+01 -2.53352954E-02  8.56995331E+00
  46   46   46     La   57  --   1.18712312E+02  5.29084437E+01  4.87803107E-01  8.55687677E+00
  47   47   47     Yb   70  --   7.80531189E+01  6.61471451E+01 -1.23097550E-01  2.15944072E+01
  48   48   48     Yb   70  --   8.16352458E+01  6.61923510E+01 -5.26035599E-01  2.16165441E+01
  49   49   49     Yb   70  --   7.94462128E+01  6.48577177E+01 -7.55904826E-01  2.15991669E+01
  50   50   50     Yb   70  --   8.24425479E+01  6.34951902E+01  4.98720136E-01  2.16126654E+01
------------------------------------------------------------------------------------------------
  Sum                            4.56134334E+03  9.19636907E+02  2.65898414E-14  4.67999999E+02
```

critic2 took 7.4 s, reading the grids included, with 16 threads (AMD EPYC).

The basins hold 468.000 of the cell's 468 valence electrons, and fill 675.92 of its 675.92 Å³. An atom's charge is the valence count that the calculation gives it, less the electrons N in its basin. Its radius is that of a sphere of the basin's volume.

The moments are sums of VASP's spin density in soft-edged spheres round the atoms, as large as can be without overlapping (radii Yb 0.95 Å). They miss the spin between the spheres, so they can lie below VASP's projected moments.

| Site | Atoms | Fractional position | Valence | N | Charge (e) | Volume (Å³) | Radius (Å) | Moment in a sphere (μB) |
| --- | --- | --- | --- | --- | --- | --- | --- | --- |
| La1 | 1 | 0.002 0.016 0.649 | 11 | 8.570 | +2.430 | 17.66 | 1.62 | 0.00 |
| La2 | 1 | 0.647 0.269 0.009 | 11 | 8.557 | +2.443 | 17.59 | 1.61 | 0.00 |
| Yb1 | 1 | 0.641 0.261 0.504 | 24 | 21.594 | +2.406 | 11.57 | 1.40 | +0.99 |
| Yb2 | 1 | 0.309 0.693 0.757 | 24 | 21.616 | +2.384 | 12.10 | 1.42 | +0.99 |
| Yb3 | 1 | 0.008 0.030 0.157 | 24 | 21.599 | +2.401 | 11.77 | 1.41 | +0.99 |
| Yb4 | 1 | 0.366 0.700 0.253 | 24 | 21.613 | +2.387 | 12.22 | 1.43 | -0.99 |
| Ge1 | 1 | 0.317 0.618 0.525 | 14 | 12.464 | +1.536 | 20.65 | 1.70 | 0.00 |
| Ge2 | 1 | 0.651 0.354 0.752 | 14 | 11.172 | +2.828 | 5.41 | 1.09 | 0.00 |
| Ge3 | 1 | 0.987 0.928 0.904 | 14 | 11.188 | +2.812 | 5.51 | 1.10 | 0.00 |
| Ge4 | 1 | 0.332 0.643 0.025 | 14 | 12.458 | +1.542 | 18.55 | 1.64 | 0.00 |
| Ge5 | 1 | 0.691 0.358 0.258 | 14 | 11.176 | +2.824 | 5.46 | 1.09 | 0.00 |
| Ge6 | 1 | 0.963 0.942 0.398 | 14 | 11.180 | +2.820 | 5.47 | 1.09 | 0.00 |
| F1 | 1 | 0.089 0.981 0.798 | 7 | 7.761 | -0.761 | 13.52 | 1.48 | 0.00 |
| F2 | 1 | 0.300 0.256 0.728 | 7 | 7.738 | -0.738 | 13.13 | 1.46 | 0.00 |
| F3 | 1 | 0.004 0.464 0.777 | 7 | 7.742 | -0.742 | 13.63 | 1.48 | 0.00 |
| F4 | 1 | 0.575 0.863 0.690 | 7 | 7.780 | -0.780 | 14.35 | 1.51 | 0.00 |
| F5 | 1 | 0.079 0.452 0.977 | 7 | 7.765 | -0.765 | 15.63 | 1.55 | 0.00 |
| F6 | 1 | 0.303 0.549 0.635 | 7 | 7.755 | -0.755 | 13.26 | 1.47 | 0.00 |
| F7 | 1 | 0.576 0.543 0.777 | 7 | 7.750 | -0.750 | 13.54 | 1.48 | 0.00 |
| F8 | 1 | 0.034 0.757 0.675 | 7 | 7.785 | -0.785 | 14.97 | 1.53 | 0.00 |
| F9 | 1 | 0.595 0.537 0.008 | 7 | 7.763 | -0.763 | 15.41 | 1.54 | 0.00 |
| F10 | 1 | 0.964 0.866 0.500 | 7 | 7.753 | -0.753 | 14.82 | 1.52 | 0.00 |
| F11 | 1 | 0.437 0.081 0.585 | 7 | 7.792 | -0.792 | 14.12 | 1.50 | 0.00 |
| F12 | 1 | 0.595 0.320 0.862 | 7 | 7.750 | -0.750 | 14.95 | 1.53 | 0.00 |
| F13 | 1 | 0.694 0.393 0.641 | 7 | 7.747 | -0.747 | 13.02 | 1.46 | 0.00 |
| F14 | 1 | 0.338 0.024 0.937 | 7 | 7.747 | -0.747 | 13.36 | 1.47 | 0.00 |
| F15 | 1 | 0.898 0.110 0.923 | 7 | 7.744 | -0.744 | 14.30 | 1.51 | 0.00 |
| F16 | 1 | 0.745 0.174 0.735 | 7 | 7.744 | -0.744 | 13.75 | 1.49 | 0.00 |
| F17 | 1 | 0.985 0.215 0.563 | 7 | 7.777 | -0.777 | 13.33 | 1.47 | 0.00 |
| F18 | 1 | 0.079 0.745 0.872 | 7 | 7.756 | -0.756 | 13.46 | 1.48 | 0.00 |
| F19 | 1 | 0.641 0.824 0.864 | 7 | 7.756 | -0.756 | 14.03 | 1.50 | 0.00 |
| F20 | 1 | 0.938 0.016 0.297 | 7 | 7.753 | -0.753 | 13.05 | 1.46 | 0.00 |
| F21 | 1 | 0.414 0.180 0.233 | 7 | 7.745 | -0.745 | 13.61 | 1.48 | 0.00 |
| F22 | 1 | 0.967 0.542 0.286 | 7 | 7.749 | -0.749 | 14.08 | 1.50 | 0.00 |
| F23 | 1 | 0.696 0.802 0.176 | 7 | 7.782 | -0.782 | 14.39 | 1.51 | 0.00 |
| F24 | 1 | 0.959 0.497 0.501 | 7 | 7.759 | -0.759 | 15.15 | 1.54 | 0.00 |
| F25 | 1 | 0.249 0.554 0.133 | 7 | 7.761 | -0.761 | 13.78 | 1.49 | 0.00 |
| F26 | 1 | 0.457 0.473 0.286 | 7 | 7.748 | -0.748 | 14.39 | 1.51 | 0.00 |
| F27 | 1 | 0.222 0.860 0.185 | 7 | 7.784 | -0.784 | 14.50 | 1.51 | 0.00 |
| F28 | 1 | 0.420 0.436 0.486 | 7 | 7.765 | -0.765 | 15.04 | 1.53 | 0.00 |
| F29 | 1 | 0.923 0.876 0.011 | 7 | 7.752 | -0.752 | 14.20 | 1.50 | 0.00 |
| F30 | 1 | 0.661 0.069 0.095 | 7 | 7.781 | -0.781 | 13.86 | 1.49 | 0.00 |
| F31 | 1 | 0.713 0.307 0.365 | 7 | 7.747 | -0.747 | 14.39 | 1.51 | 0.00 |
| F32 | 1 | 0.687 0.415 0.151 | 7 | 7.746 | -0.746 | 13.30 | 1.47 | 0.00 |
| F33 | 1 | 0.239 0.117 0.429 | 7 | 7.742 | -0.742 | 13.56 | 1.48 | 0.00 |
| F34 | 1 | 0.709 0.036 0.434 | 7 | 7.752 | -0.752 | 13.27 | 1.47 | 0.00 |
| F35 | 1 | 0.941 0.260 0.225 | 7 | 7.747 | -0.747 | 12.98 | 1.46 | 0.00 |
| F36 | 1 | 0.211 0.201 0.072 | 7 | 7.790 | -0.790 | 13.93 | 1.49 | 0.00 |
| F37 | 1 | 0.205 0.839 0.358 | 7 | 7.756 | -0.756 | 14.11 | 1.50 | 0.00 |
| F38 | 1 | 0.687 0.765 0.359 | 7 | 7.751 | -0.751 | 13.77 | 1.49 | 0.00 |

For an error bar the charges were found again in r²SCAN+U with lighter settings: 500 eV, a 2×1×1 mesh, a grid of 64×108×192 points and no rVV10.

```
* Integrated atomic properties
# Integrable properties 1 to 4
# Id   cp   ncp   Name  Z   mult     Volume            Pop             Lap          electrons
  1    1    1      F    9   --   9.09805844E+01  9.78628489E+00  3.85296615E-02  7.76009235E+00
  2    2    2      F    9   --   8.87168866E+01  9.66338301E+00 -1.95499422E-01  7.73820847E+00
  3    3    3      F    9   --   9.20048222E+01  9.80897843E+00  3.18265381E-01  7.74280056E+00
  4    4    4      F    9   --   9.71768293E+01  9.71574662E+00 -1.27213778E-01  7.78083940E+00
  5    5    5      F    9   --   1.05182943E+02  9.73566953E+00 -2.93105416E-01  7.76458095E+00
  6    6    6      F    9   --   8.92744946E+01  9.74114453E+00 -2.05738001E-01  7.75470858E+00
  7    7    7      F    9   --   9.16660291E+01  9.83165464E+00 -6.02271239E-02  7.75144475E+00
  8    8    8      F    9   --   1.01196633E+02  9.69160819E+00 -1.56864221E+00  7.78725735E+00
  9    9    9      F    9   --   1.04172733E+02  9.75498026E+00 -1.92898216E+00  7.76470086E+00
  10   10   10     F    9   --   9.98260509E+01  9.70848526E+00  9.62299696E-01  7.75233132E+00
  11   11   11     F    9   --   9.48797354E+01  9.76429155E+00  2.63263282E-01  7.79110914E+00
  12   12   12     F    9   --   1.00317216E+02  9.63374671E+00  9.29384260E-02  7.74832973E+00
  13   13   13     F    9   --   8.77562388E+01  9.68291737E+00  1.22972932E+00  7.74611566E+00
  14   14   14     F    9   --   9.02368756E+01  9.70447017E+00 -3.67889506E-02  7.74659962E+00
  15   15   15     F    9   --   9.67140647E+01  9.69652664E+00 -1.22148474E+00  7.74456949E+00
  16   16   16     F    9   --   9.26594726E+01  9.77062471E+00 -4.38061064E-01  7.74410151E+00
  17   17   17     F    9   --   9.00320763E+01  1.01049251E+01  1.82039775E+00  7.77809018E+00
  18   18   18     F    9   --   9.09260652E+01  9.64979828E+00 -6.08981350E-01  7.75716220E+00
  19   19   19     F    9   --   9.43466622E+01  1.04557494E+01  3.61877297E-01  7.75584826E+00
  20   20   20     F    9   --   8.74288138E+01  9.97738202E+00  3.08574217E-01  7.75120321E+00
  21   21   21     F    9   --   9.20315035E+01  9.63369363E+00 -3.79136427E-01  7.74467529E+00
  22   22   22     F    9   --   9.51015700E+01  9.76575680E+00 -4.42173308E-01  7.75002588E+00
  23   23   23     F    9   --   9.70164153E+01  9.69505609E+00  6.52328050E-01  7.78291597E+00
  24   24   24     F    9   --   1.02094239E+02  9.68272248E+00 -6.70635512E-01  7.75961585E+00
  25   25   25     F    9   --   9.29737575E+01  9.73171698E+00 -1.24005585E-01  7.76145579E+00
  26   26   26     F    9   --   9.70816332E+01  9.88232051E+00 -6.92589097E-02  7.74960646E+00
  27   27   27     F    9   --   9.80013724E+01  9.72249254E+00  6.19372926E-01  7.78486641E+00
  28   28   28     F    9   --   1.01357822E+02  9.79955748E+00  5.54698671E-01  7.76576046E+00
  29   29   29     F    9   --   9.54588725E+01  9.74546057E+00  8.72083987E-01  7.75071407E+00
  30   30   30     F    9   --   9.35608125E+01  9.69147998E+00  2.69110102E-01  7.78201413E+00
  31   31   31     F    9   --   9.60307253E+01  9.76275922E+00 -3.43615135E+00  7.74549283E+00
  32   32   32     F    9   --   8.96536922E+01  1.01752929E+01 -5.64281184E-01  7.74493237E+00
  33   33   33     F    9   --   9.11452421E+01  9.61465380E+00  7.81553494E-01  7.74173884E+00
  34   34   34     F    9   --   8.95312822E+01  9.65196696E+00 -2.72789121E+00  7.75218916E+00
  35   35   35     F    9   --   8.74994915E+01  9.91486913E+00 -1.42821653E-01  7.74804700E+00
  36   36   36     F    9   --   9.39256150E+01  9.69954267E+00  2.82279798E-01  7.79027661E+00
  37   37   37     F    9   --   9.51190019E+01  9.75159608E+00  1.44165400E-01  7.75663563E+00
  38   38   38     F    9   --   9.27485174E+01  9.86232777E+00  3.46123540E-02  7.75096985E+00
  39   39   39     Ge   32  --   1.39566718E+02  2.91981661E+01 -4.93072660E-01  1.24624626E+01
  40   40   40     Ge   32  --   3.64435942E+01  2.77265565E+01  9.98918728E-01  1.11735638E+01
  41   41   41     Ge   32  --   3.71284132E+01  2.78248943E+01  1.23557182E+00  1.11891355E+01
  42   42   42     Ge   32  --   1.25352312E+02  2.92199680E+01  7.67340410E-02  1.24568945E+01
  43   43   43     Ge   32  --   3.68170854E+01  2.75686953E+01  2.28186197E-01  1.11766381E+01
  44   44   44     Ge   32  --   3.69299679E+01  2.76118439E+01 -9.54632909E-02  1.11808944E+01
  45   45   45     La   57  --   1.19350877E+02  5.14608753E+01  1.31766980E+00  8.56722895E+00
  46   46   46     La   57  --   1.19007410E+02  5.15080282E+01  1.14943075E+00  8.55474763E+00
  47   47   47     Yb   70  --   7.82611476E+01  7.65951489E+01  1.95633108E+00  2.15926025E+01
  48   48   48     Yb   70  --   8.17560604E+01  6.42885262E+01 -3.73555817E-01  2.16143472E+01
  49   49   49     Yb   70  --   7.96406387E+01  6.46318994E+01 -8.75374564E-01  2.15973283E+01
  50   50   50     Yb   70  --   8.25037147E+01  6.04292645E+01  4.44627036E-01  2.16100041E+01
  51    --   --    ??   --  --   1.36767117E-01  2.28632148E-04  5.18659715E-02  2.28634259E-04
  52    --   --    ??   --  --   4.22996452E-01  4.72016186E-04  1.08693426E-01  4.72067961E-04
  53    --   --    ??   --  --   1.34212838E+00  8.90017708E-04 -3.13272116E-02  8.89975915E-04
  54    --   --    ??   --  --   4.97596369E-01  3.15154201E-04 -3.59541350E-02  3.15105877E-04
  55    --   --    ??   --  --   3.59122235E-01  2.22212574E-04 -2.82816065E-02  2.22202984E-04
------------------------------------------------------------------------------------------------
  Sum                            4.56134334E+03  9.09727627E+02  7.57480884E-12  4.68000002E+02
```

critic2 took 5.3 s, reading the grids included, with 16 threads (AMD EPYC).

Then they were found with those settings in the hybrid HSE06, with no U.

```
       N       E                     dE             d eps       ncg     rms          rms(c)
DAV:   1    -0.349516790429E+03   -0.34952E+03   -0.31252E+00  3248   0.925E+01    0.151E+01
DAV:   2    -0.349960602725E+03   -0.44381E+00   -0.44325E+00  4056   0.136E+01    0.336E+01
DAV:   3    -0.350032209203E+03   -0.71606E-01   -0.66616E-01  3600   0.109E+01    0.255E+01
DAV:   4    -0.350051105928E+03   -0.18897E-01   -0.24819E-01  3568   0.545E+00    0.195E+01
DAV:   5    -0.350070618476E+03   -0.19513E-01   -0.21828E-01  3544   0.368E+00    0.185E+01
DAV:   6    -0.350072961708E+03   -0.23432E-02   -0.49099E-02  3408   0.134E+00    0.128E+01
DAV:   7    -0.350071569863E+03    0.13918E-02   -0.20644E-03  1544   0.157E+00    0.960E+00
DAV:   8    -0.350070620932E+03    0.94893E-03   -0.15096E-03  1560   0.109E+00    0.721E+00
DAV:   9    -0.350070224394E+03    0.39654E-03   -0.24591E-03  1688   0.798E-01    0.546E+00
DAV:  10    -0.350070599753E+03   -0.37536E-03   -0.72356E-03  2560   0.598E-01    0.419E+00
DAV:  11    -0.350070792437E+03   -0.19268E-03   -0.28825E-03  1752   0.514E-01    0.298E+00
DAV:  12    -0.350070826238E+03   -0.33801E-04   -0.92751E-04  1464   0.494E-01    0.222E+00
DAV:  13    -0.350070885264E+03   -0.59026E-04   -0.96910E-04  1344   0.416E-01    0.163E+00
DAV:  14    -0.350070966814E+03   -0.81549E-04   -0.98310E-04  1296   0.410E-01
   1 F= -.35007097E+03 E0= -.35007097E+03  d E =-.580747E-18  mag=     2.0000
```

```
* Integrated atomic properties
# Integrable properties 1 to 4
# Id   cp   ncp   Name  Z   mult     Volume            Pop             Lap          electrons
  1    1    1      F    9   --   9.11083592E+01  9.79363566E+00  7.76550831E-02  7.76728839E+00
  2    2    2      F    9   --   8.87940249E+01  9.67042862E+00 -2.37920863E-01  7.74489874E+00
  3    3    3      F    9   --   9.20480731E+01  9.81516714E+00  3.29282749E-01  7.74877344E+00
  4    4    4      F    9   --   9.73828382E+01  9.72870304E+00 -1.28602907E-01  7.79368903E+00
  5    5    5      F    9   --   1.05552402E+02  9.74940468E+00 -3.17196931E-01  7.77792345E+00
  6    6    6      F    9   --   8.95050678E+01  9.75319829E+00 -2.16029954E-01  7.76651950E+00
  7    7    7      F    9   --   9.17348106E+01  9.83802322E+00 -1.84658719E-01  7.75765810E+00
  8    8    8      F    9   --   1.01539710E+02  9.70505411E+00 -1.36120649E+00  7.80052463E+00
  9    9    9      F    9   --   1.04521095E+02  9.76813198E+00 -1.63837399E+00  7.77750886E+00
  10   10   10     F    9   --   1.00021427E+02  9.71640726E+00  7.31717182E-01  7.76019157E+00
  11   11   11     F    9   --   9.51474610E+01  9.77705310E+00  3.25266762E-01  7.80363878E+00
  12   12   12     F    9   --   1.00441627E+02  9.64118244E+00  8.21925956E-02  7.75536051E+00
  13   13   13     F    9   --   8.78128301E+01  9.68907572E+00  1.17338584E+00  7.75195974E+00
  14   14   14     F    9   --   9.03522734E+01  9.71190159E+00 -3.90955533E-02  7.75381798E+00
  15   15   15     F    9   --   9.68723777E+01  9.70316861E+00 -1.20941344E+00  7.75097043E+00
  16   16   16     F    9   --   9.28118767E+01  9.77726244E+00 -3.84638711E-01  7.75047546E+00
  17   17   17     F    9   --   9.02855941E+01  1.01180193E+01  1.71102722E+00  7.79102598E+00
  18   18   18     F    9   --   9.10361123E+01  9.65706732E+00 -6.28975381E-01  7.76426268E+00
  19   19   19     F    9   --   9.44330127E+01  1.04619660E+01  3.22289520E-01  7.76223937E+00
  20   20   20     F    9   --   8.74844151E+01  9.98308422E+00  3.26484346E-01  7.75689023E+00
  21   21   21     F    9   --   9.21708369E+01  9.63966124E+00 -3.87115839E-01  7.75038906E+00
  22   22   22     F    9   --   9.51878943E+01  9.77232935E+00 -4.55829620E-01  7.75642666E+00
  23   23   23     F    9   --   9.72019867E+01  9.70588731E+00  6.56782292E-01  7.79371430E+00
  24   24   24     F    9   --   1.02379208E+02  9.69442614E+00 -7.14077211E-01  7.77100435E+00
  25   25   25     F    9   --   9.32450449E+01  9.74431934E+00 -1.05795222E-01  7.77380787E+00
  26   26   26     F    9   --   9.71409391E+01  9.88818492E+00 -8.22057865E-02  7.75529120E+00
  27   27   27     F    9   --   9.81053911E+01  9.73306988E+00  5.87839355E-01  7.79547660E+00
  28   28   28     F    9   --   1.01559133E+02  9.81066107E+00  7.25280774E-01  7.77659942E+00
  29   29   29     F    9   --   9.55839886E+01  9.75278216E+00  8.51982447E-01  7.75793213E+00
  30   30   30     F    9   --   9.38056163E+01  9.70488071E+00  2.77968451E-01  7.79517736E+00
  31   31   31     F    9   --   9.60124231E+01  9.76856555E+00 -3.45811441E+00  7.75099410E+00
  32   32   32     F    9   --   8.98066288E+01  1.01825243E+01 -5.56574779E-01  7.75206825E+00
  33   33   33     F    9   --   9.12506207E+01  9.62028532E+00  7.07714653E-01  7.74711984E+00
  34   34   34     F    9   --   8.95566387E+01  9.65796068E+00 -2.36744741E+00  7.75799046E+00
  35   35   35     F    9   --   8.75050724E+01  9.92049865E+00 -8.44928634E-02  7.75347285E+00
  36   36   36     F    9   --   9.41763751E+01  9.71222960E+00  3.33329057E-01  7.80267508E+00
  37   37   37     F    9   --   9.51620916E+01  9.75773815E+00  1.37478406E-01  7.76271440E+00
  38   38   38     F    9   --   9.28328178E+01  9.86890326E+00  5.91246530E-02  7.75748499E+00
  39   39   39     Ge   32  --   1.38878815E+02  2.91704014E+01 -5.92037482E-01  1.24354277E+01
  40   40   40     Ge   32  --   3.61222569E+01  2.77091794E+01  9.85470176E-01  1.11560095E+01
  41   41   41     Ge   32  --   3.67827628E+01  2.78064365E+01  1.27219676E+00  1.11705693E+01
  42   42   42     Ge   32  --   1.24560480E+02  2.91898077E+01  6.99235608E-02  1.24273287E+01
  43   43   43     Ge   32  --   3.64879253E+01  2.75512727E+01  1.93586413E-01  1.11590491E+01
  44   44   44     Ge   32  --   3.65995875E+01  2.75942007E+01 -8.01227065E-02  1.11631759E+01
  45   45   45     La   57  --   1.18341797E+02  5.14185771E+01  1.05761660E+00  8.52586331E+00
  46   46   46     La   57  --   1.18019050E+02  5.14665076E+01  8.18798332E-01  8.51394620E+00
  47   47   47     Yb   70  --   7.80224621E+01  7.65649637E+01  2.04822694E+00  2.15644913E+01
  48   48   48     Yb   70  --   8.14759967E+01  6.42582351E+01 -2.73253676E-01  2.15852384E+01
  49   49   49     Yb   70  --   7.94115916E+01  6.46025771E+01 -9.02608903E-01  2.15692029E+01
  50   50   50     Yb   70  --   8.22095052E+01  6.03999868E+01  4.65987600E-01  2.15817033E+01
  51    --   --    ??   --  --   1.49670832E-01  2.35486380E-04  6.51219432E-02  2.36249234E-04
  52    --   --    ??   --  --   4.40860437E-01  4.45095635E-04  1.08084563E-01  4.48764216E-04
  53    --   --    ??   --  --   1.38693735E+00  8.41321347E-04 -3.15385043E-02  8.44746429E-04
  54    --   --    ??   --  --   5.09988822E-01  2.95424044E-04 -3.54285496E-02  2.96568687E-04
  55    --   --    ??   --  --   3.75559413E-01  2.13239582E-04 -2.90583694E-02  2.13840232E-04
------------------------------------------------------------------------------------------------
  Sum                            4.56134334E+03  9.09727019E+02 -1.60411961E-12  4.68000002E+02
```

The error bar is the root of the sum of the squares of the two changes in each element's mean. It covers the settings and the choice between these two functionals, and not the choice of how to divide space.

| Element | First run (e) | Lighter settings (e) | HSE06 (e) | ± |
| --- | --- | --- | --- | --- |
| La | +2.437 | +2.439 | +2.480 | 0.041 |
| Yb | +2.394 | +2.396 | +2.425 | 0.028 |
| Ge | +2.394 | +2.393 | +2.415 | 0.021 |
| F | -0.758 | -0.758 | -0.767 | 0.009 |

Hirshfeld's rule divides space otherwise. It shares the density at each point among the atoms in proportion to their free, neutral densities, and usually gives smaller charges. Here it was applied to the smooth valence density of the first run.

```
* Integrated atomic properties
# Integrable properties 1 to 4
# Id   cp   ncp   Name  Z   mult     Volume            Pop             Lap          electrons
  1    1    1      F    9   --   5.97718583E+01  9.12097940E+00 -2.35105980E+00  7.18576204E+00
  2    2    2      F    9   --   6.10449821E+01  9.16659512E+00 -2.27104661E+00  7.18394536E+00
  3    3    3      F    9   --   6.27132328E+01  9.12315210E+00 -2.16768588E+00  7.20178407E+00
  4    4    4      F    9   --   6.21160843E+01  9.21386883E+00 -2.17739800E+00  7.27176091E+00
  5    5    5      F    9   --   6.68034680E+01  9.16291341E+00 -2.28981858E+00  7.21246619E+00
  6    6    6      F    9   --   6.14502681E+01  9.19196881E+00 -2.16459796E+00  7.21581657E+00
  7    7    7      F    9   --   6.14108057E+01  9.13762380E+00 -2.19024189E+00  7.20551268E+00
  8    8    8      F    9   --   6.54061287E+01  9.40149382E+00 -2.10005651E+00  7.28863797E+00
  9    9    9      F    9   --   6.69407496E+01  9.18977302E+00 -2.24228754E+00  7.21413935E+00
  10   10   10     F    9   --   6.53751126E+01  9.26119661E+00 -2.28477019E+00  7.18527126E+00
  11   11   11     F    9   --   6.19981725E+01  9.24085227E+00 -2.18995024E+00  7.27540803E+00
  12   12   12     F    9   --   6.48480298E+01  9.20567930E+00 -2.28142494E+00  7.19370365E+00
  13   13   13     F    9   --   6.09601603E+01  9.16113986E+00 -2.18535411E+00  7.19699341E+00
  14   14   14     F    9   --   6.14398852E+01  9.33806720E+00 -2.27940038E+00  7.19304537E+00
  15   15   15     F    9   --   6.33271695E+01  9.16311127E+00 -2.28555378E+00  7.18015565E+00
  16   16   16     F    9   --   6.18829784E+01  9.10717863E+00 -2.28367744E+00  7.18065225E+00
  17   17   17     F    9   --   6.10209857E+01  9.25254417E+00 -2.13048846E+00  7.27910662E+00
  18   18   18     F    9   --   6.21991579E+01  9.15459445E+00 -2.19101933E+00  7.20713692E+00
  19   19   19     F    9   --   6.29216813E+01  9.12627526E+00 -2.18311433E+00  7.20725003E+00
  20   20   20     F    9   --   5.95840561E+01  9.30973684E+00 -2.20784053E+00  7.20241862E+00
  21   21   21     F    9   --   6.24852466E+01  9.40943315E+00 -2.20055407E+00  7.19876219E+00
  22   22   22     F    9   --   6.35215649E+01  9.14583918E+00 -2.16786028E+00  7.21214790E+00
  23   23   23     F    9   --   6.40315447E+01  9.27519509E+00 -1.99087342E+00  7.30151791E+00
  24   24   24     F    9   --   6.69611210E+01  9.19267320E+00 -2.13394591E+00  7.22785310E+00
  25   25   25     F    9   --   6.24096124E+01  9.35181446E+00 -2.20501528E+00  7.21840048E+00
  26   26   26     F    9   --   6.52710974E+01  9.12887532E+00 -2.13025496E+00  7.20992825E+00
  27   27   27     F    9   --   6.35521478E+01  9.31408728E+00 -1.99545771E+00  7.30002320E+00
  28   28   28     F    9   --   6.59558308E+01  9.19585224E+00 -2.15318787E+00  7.22963104E+00
  29   29   29     F    9   --   6.43868000E+01  9.19832186E+00 -2.17848647E+00  7.19620158E+00
  30   30   30     F    9   --   6.24780915E+01  9.41026296E+00 -2.14546515E+00  7.27923183E+00
  31   31   31     F    9   --   6.46775431E+01  9.16619854E+00 -2.13546059E+00  7.20823018E+00
  32   32   32     F    9   --   6.09534092E+01  9.23318226E+00 -2.28947824E+00  7.18400924E+00
  33   33   33     F    9   --   6.25579753E+01  9.44722576E+00 -2.19933933E+00  7.19878266E+00
  34   34   34     F    9   --   6.13579316E+01  9.15871214E+00 -2.17943230E+00  7.20461521E+00
  35   35   35     F    9   --   6.08275421E+01  9.25768834E+00 -2.17462356E+00  7.20229562E+00
  36   36   36     F    9   --   6.17184670E+01  9.29430721E+00 -2.18904644E+00  7.27438231E+00
  37   37   37     F    9   --   6.32442370E+01  9.18167135E+00 -2.17903728E+00  7.20893069E+00
  38   38   38     F    9   --   6.34565647E+01  9.37641460E+00 -2.18181974E+00  7.21146059E+00
  39   39   39     Ge   32  --   1.98326285E+02  3.18361349E+01  4.18930052E+00  1.34986585E+01
  40   40   40     Ge   32  --   1.25002928E+02  3.03643348E+01  7.72710004E+00  1.32639685E+01
  41   41   41     Ge   32  --   1.24123452E+02  3.74071306E+01  7.55754128E+00  1.32750318E+01
  42   42   42     Ge   32  --   1.85310726E+02  3.05012950E+01  4.24954732E+00  1.35040713E+01
  43   43   43     Ge   32  --   1.28559778E+02  3.10627160E+01  7.76999716E+00  1.32714474E+01
  44   44   44     Ge   32  --   1.26843537E+02  2.99312287E+01  7.73578746E+00  1.32740183E+01
  45   45   45     La   57  --   2.53600084E+02  5.60121008E+01  8.56993304E+00  1.04298219E+01
  46   46   46     La   57  --   2.62414929E+02  5.47612729E+01  8.70648771E+00  1.04193587E+01
  47   47   47     Yb   70  --   1.88137871E+02  6.77439750E+01  6.86299804E+00  2.31885077E+01
  48   48   48     Yb   70  --   1.91956562E+02  6.77490357E+01  6.56949403E+00  2.31714626E+01
  49   49   49     Yb   70  --   1.83875970E+02  6.64440508E+01  6.72026062E+00  2.31823874E+01
  50   50   50     Yb   70  --   2.00129527E+02  6.50571332E+01  6.62767788E+00  2.31738936E+01
------------------------------------------------------------------------------------------------
  Sum                            4.56134334E+03  9.19636907E+02 -1.83050908E-10  4.67999999E+02
```

critic2 took 13.2 s, reading the grids included, with 16 threads (AMD EPYC).

| Element | Valence | Mean N | Hirshfeld charge (e) | Bader charge (e) |
| --- | --- | --- | --- | --- |
| La | 11 | 10.425 | +0.575 | +2.437 |
| Yb | 24 | 23.179 | +0.821 | +2.394 |
| Ge | 14 | 13.348 | +0.652 | +2.394 |
| F | 7 | 7.220 | -0.220 | -0.758 |

The nominal charges are oxidation states that were assumed with the composition, and not calculated, so they need not be this structure's. Against them the mean Bader charges are La +2.44 for +3 (81%), Yb +2.39 for +2 (120%), Ge +2.39 for +4 (60%) and F -0.76 for -1 (76%).

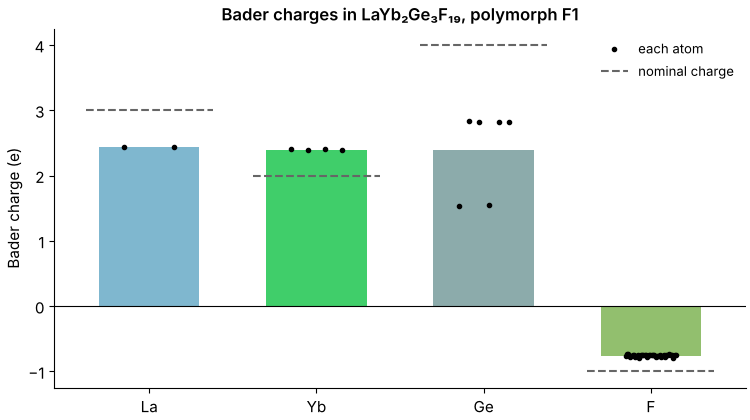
Ordering F1-2 (P1). The Bader charge of each atom (dots) and each element's mean (bars), with the assumed nominal charges (dashed).

Neighbours are pairs with no third atom in the sphere that they span, and within 1.2 times either atom's nearest distance, with each distance scaled by the two covalent radii. A contact with under a fifth of the density of the densest one between the same elements is left out, as is one whose line dips twice. Along each pair's straight line the density of all electrons was interpolated, and its least value found. That lies close to the bond critical point of an unbent bond. It is low where closed shells touch, and higher where electrons are shared. Its place divides the distance into two radii.

| Pair | Distance (Å) | In the cell | Least density (e/Å³) | First radius (Å) | Second radius (Å) |
| --- | --- | --- | --- | --- | --- |
| Ge2–F16 | 1.782 | 1 | 0.905 | 0.86 | 0.93 |
| Ge2–F2 | 1.783 | 1 | 0.901 | 0.86 | 0.93 |
| Ge3–F15 | 1.785 | 1 | 0.896 | 0.86 | 0.93 |
| Ge5–F31 | 1.790 | 1 | 0.878 | 0.86 | 0.93 |
| Ge6–F20 | 1.792 | 1 | 0.873 | 0.86 | 0.93 |
| Ge6–F33 | 1.792 | 1 | 0.878 | 0.86 | 0.93 |
| Ge3–F29 | 1.793 | 1 | 0.888 | 0.86 | 0.93 |
| Ge5–F32 | 1.793 | 1 | 0.884 | 0.86 | 0.93 |
| Ge5–F21 | 1.793 | 1 | 0.878 | 0.86 | 0.93 |
| Ge6–F10 | 1.793 | 1 | 0.885 | 0.86 | 0.93 |
| Ge2–F12 | 1.797 | 1 | 0.865 | 0.86 | 0.93 |
| Ge2–F13 | 1.800 | 1 | 0.866 | 0.86 | 0.94 |
| Ge3–F14 | 1.800 | 1 | 0.866 | 0.86 | 0.94 |
| Ge5–F35 | 1.800 | 1 | 0.864 | 0.86 | 0.94 |
| Ge6–F34 | 1.806 | 1 | 0.851 | 0.87 | 0.94 |
| Ge3–F1 | 1.810 | 1 | 0.838 | 0.87 | 0.94 |
| Ge2–F3 | 1.812 | 1 | 0.832 | 0.87 | 0.94 |
| Ge5–F26 | 1.817 | 1 | 0.825 | 0.87 | 0.94 |
| Ge6–F37 | 1.820 | 1 | 0.817 | 0.87 | 0.95 |
| Ge3–F19 | 1.821 | 1 | 0.816 | 0.87 | 0.95 |
| Ge2–F7 | 1.824 | 1 | 0.803 | 0.88 | 0.95 |
| Ge6–F38 | 1.827 | 1 | 0.805 | 0.88 | 0.95 |
| Ge5–F22 | 1.832 | 1 | 0.790 | 0.88 | 0.95 |
| Ge3–F18 | 1.835 | 1 | 0.791 | 0.88 | 0.95 |
| Ge1–F24 | 1.854 | 1 | 0.747 | 0.89 | 0.96 |
| Ge4–F9 | 1.864 | 1 | 0.736 | 0.89 | 0.97 |
| Ge1–F6 | 1.873 | 1 | 0.720 | 0.90 | 0.97 |
| Ge1–F28 | 1.879 | 1 | 0.701 | 0.90 | 0.98 |
| Ge4–F5 | 1.890 | 1 | 0.692 | 0.91 | 0.98 |
| Ge4–F25 | 1.922 | 1 | 0.641 | 0.92 | 1.00 |
| Yb2–F4 | 2.084 | 1 | 0.588 | 1.10 | 0.98 |
| Yb4–F23 | 2.119 | 1 | 0.542 | 1.12 | 1.00 |
| Yb4–F27 | 2.120 | 1 | 0.533 | 1.12 | 1.00 |
| Yb2–F8 | 2.129 | 1 | 0.539 | 1.13 | 1.00 |
| Yb1–F17 | 2.140 | 1 | 0.511 | 1.13 | 1.01 |
| Yb3–F30 | 2.144 | 1 | 0.511 | 1.14 | 1.01 |
| Yb3–F36 | 2.146 | 1 | 0.503 | 1.14 | 1.01 |
| Yb1–F11 | 2.149 | 1 | 0.511 | 1.14 | 1.01 |
| Yb3–F27 | 2.163 | 1 | 0.475 | 1.15 | 1.02 |
| Yb4–F25 | 2.170 | 1 | 0.478 | 1.15 | 1.02 |
| Yb2–F7 | 2.192 | 1 | 0.423 | 1.16 | 1.03 |
| Yb1–F28 | 2.194 | 1 | 0.434 | 1.16 | 1.03 |
| Yb2–F3 | 2.208 | 1 | 0.412 | 1.17 | 1.04 |
| Yb2–F6 | 2.212 | 1 | 0.421 | 1.17 | 1.04 |
| Yb4–F22 | 2.212 | 1 | 0.405 | 1.17 | 1.04 |
| Yb3–F23 | 2.216 | 1 | 0.421 | 1.17 | 1.04 |
| Yb1–F24 | 2.242 | 1 | 0.375 | 1.19 | 1.05 |
| Yb3–F20 | 2.242 | 1 | 0.368 | 1.19 | 1.05 |
| Yb4–F38 | 2.252 | 1 | 0.365 | 1.19 | 1.06 |
| Yb2–F18 | 2.259 | 1 | 0.364 | 1.20 | 1.06 |
| Yb4–F26 | 2.272 | 1 | 0.347 | 1.20 | 1.07 |
| Yb4–F37 | 2.281 | 1 | 0.329 | 1.21 | 1.07 |
| Yb1–F31 | 2.283 | 1 | 0.321 | 1.21 | 1.07 |
| Yb1–F34 | 2.299 | 1 | 0.315 | 1.22 | 1.08 |
| Yb3–F35 | 2.317 | 1 | 0.303 | 1.23 | 1.09 |
| Yb1–F33 | 2.332 | 1 | 0.289 | 1.24 | 1.10 |
| Yb1–F13 | 2.332 | 1 | 0.293 | 1.24 | 1.10 |
| Yb2–F19 | 2.356 | 1 | 0.269 | 1.25 | 1.11 |
| Yb3–F21 | 2.370 | 1 | 0.258 | 1.26 | 1.11 |
| Yb3–F29 | 2.529 | 1 | 0.173 | 1.32 | 1.21 |
| La1–F17 | 2.312 | 1 | 0.450 | 1.27 | 1.04 |
| La2–F30 | 2.327 | 1 | 0.436 | 1.28 | 1.05 |
| La1–F4 | 2.342 | 1 | 0.411 | 1.29 | 1.05 |
| La2–F36 | 2.393 | 1 | 0.369 | 1.32 | 1.08 |
| La1–F8 | 2.394 | 1 | 0.371 | 1.32 | 1.08 |
| La1–F11 | 2.395 | 1 | 0.369 | 1.32 | 1.08 |
| La2–F5 | 2.415 | 1 | 0.343 | 1.33 | 1.09 |
| La2–F12 | 2.416 | 1 | 0.326 | 1.33 | 1.09 |
| La2–F9 | 2.438 | 1 | 0.324 | 1.34 | 1.10 |
| La1–F2 | 2.444 | 1 | 0.309 | 1.34 | 1.10 |
| La1–F1 | 2.450 | 1 | 0.302 | 1.35 | 1.10 |
| La2–F14 | 2.450 | 1 | 0.305 | 1.35 | 1.10 |
| La2–F32 | 2.463 | 1 | 0.299 | 1.35 | 1.11 |
| La2–F15 | 2.489 | 1 | 0.275 | 1.37 | 1.12 |
| La1–F16 | 2.510 | 1 | 0.261 | 1.38 | 1.13 |
| La1–F10 | 2.557 | 1 | 0.239 | 1.41 | 1.15 |

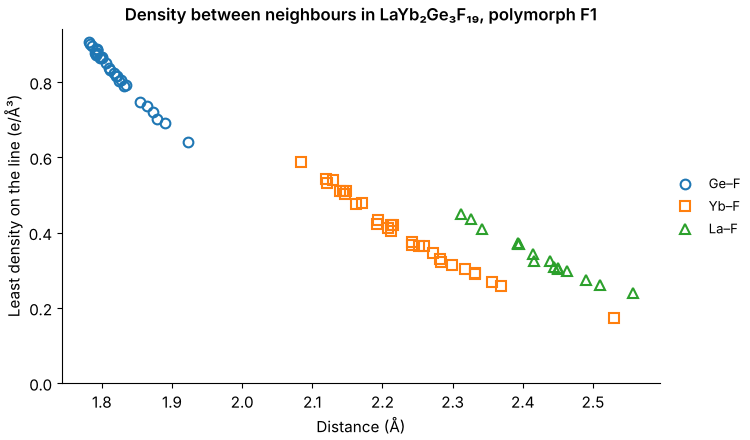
Ordering F1-2 (P1). The least electron density on the straight line between each pair of neighbours, against their distance.

This is the density in e/Å³ along the densest contact of each pair of elements, against the share of the way from the first atom to the second.

| Share | Ge–F, 1.78 Å | Yb–F, 2.08 Å | La–F, 2.31 Å |
| --- | --- | --- | --- |
| 0.15 | 61.3 | 74.1 | 42.5 |
| 0.20 | 28.6 | 21.3 | 14.4 |
| 0.25 | 11.7 | 8.86 | 5.09 |
| 0.30 | 4.83 | 4.72 | 2.68 |
| 0.35 | 2.21 | 2.63 | 1.73 |
| 0.40 | 1.25 | 1.46 | 1.13 |
| 0.45 | 0.94 | 0.864 | 0.737 |
| 0.50 | 0.923 | 0.624 | 0.52 |
| 0.55 | 1.09 | 0.601 | 0.45 |
| 0.60 | 1.46 | 0.765 | 0.52 |
| 0.65 | 2.07 | 1.16 | 0.769 |
| 0.70 | 3.08 | 1.92 | 1.32 |
| 0.75 | 4.69 | 3.25 | 2.38 |
| 0.80 | 7.05 | 5.54 | 4.37 |
| 0.85 | 10.1 | 8.98 | 7.76 |

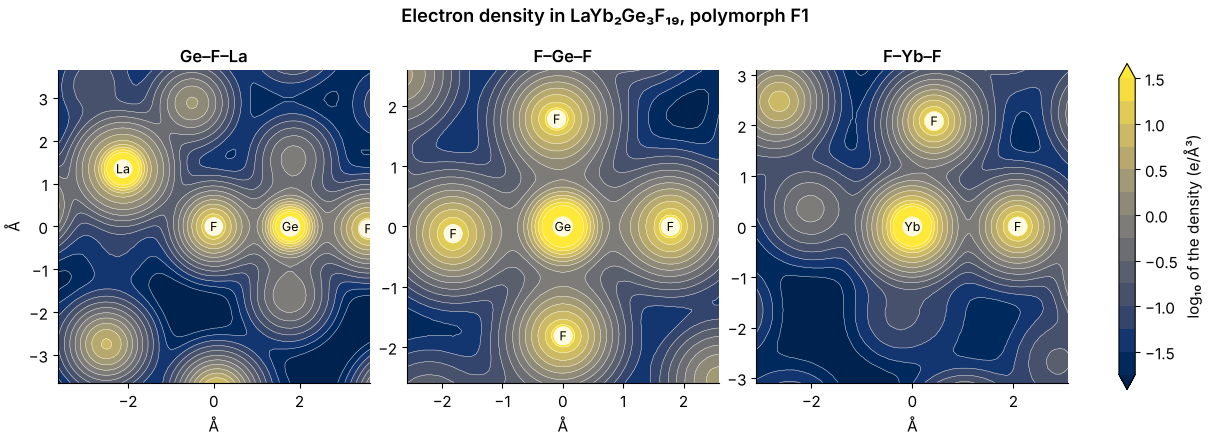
Ordering F1-2 (P1). The density of all electrons in planes through Ge–F–La, F–Ge–F and F–Yb–F, with contours a quarter of a decade apart. Atoms within 0.35 Å of a plane are labelled.

The electron localisation function, ELF, is near 1 where electrons pair, 0.5 in a uniform gas, and near 0 between closed shells. It was found from the smooth valence orbitals, as the mean of the two spins', on a grid of 32×54×96 points, so it is only qualitative near a nucleus, and means nothing inside the cores. These are its values along the same lines.

| Share | Ge–F | Yb–F | La–F |
| --- | --- | --- | --- |
| 0.25 | 0.04 | 0.84 | 0.84 |
| 0.30 | 0.09 | 0.80 | 0.88 |
| 0.35 | 0.14 | 0.67 | 0.87 |
| 0.40 | 0.18 | 0.46 | 0.79 |
| 0.45 | 0.25 | 0.24 | 0.54 |
| 0.50 | 0.36 | 0.13 | 0.25 |
| 0.55 | 0.54 | 0.16 | 0.15 |
| 0.60 | 0.70 | 0.38 | 0.26 |
| 0.65 | 0.79 | 0.67 | 0.53 |
| 0.70 | 0.80 | 0.81 | 0.75 |
| 0.75 | 0.77 | 0.82 | 0.82 |

| Pair | Mean ELF where the density is least |
| --- | --- |
| Ge–F | 0.28 |
| Yb–F | 0.09 |
| La–F | 0.11 |

Its maxima above 0.6 that lie over 0.45 Å from every nucleus mark bonding pairs, lone pairs, or the closed outer shell of an anion or a cation. One this close to a heavy atom can lie inside its core. In a void with almost no density the function is unreliable. Those over 0.5 Å beyond the nearest atom's covalent radius aren't listed. This is the highest beside each site.

| Nearest site | ELF | Fractional position | Distance (Å) | Next nearest | Its distance (Å) |
| --- | --- | --- | --- | --- | --- |
| Ge1 | 0.96 | 0.438 0.796 0.510 | 1.55 | F34 | 2.56 |
| Ge4 | 0.94 | 0.344 0.796 0.010 | 1.37 | F14 | 2.40 |
| La1 | 0.91 | 0.875 0.981 0.615 | 0.81 | F4 | 2.04 |
| La2 | 0.91 | 0.531 0.296 0.990 | 0.77 | F9 | 2.03 |
| F29 | 0.86 | 0.844 0.815 0.010 | 0.57 | Ge3 | 2.05 |
| F13 | 0.86 | 0.781 0.444 0.635 | 0.55 | Ge2 | 2.09 |
| F35 | 0.86 | 0.031 0.278 0.250 | 0.58 | Ge5 | 2.06 |
| F18 | 0.86 | 0.031 0.704 0.896 | 0.55 | Ge3 | 2.04 |
| F7 | 0.86 | 0.656 0.574 0.802 | 0.56 | Ge2 | 2.02 |
| F14 | 0.86 | 0.406 0.000 0.917 | 0.55 | Ge3 | 2.06 |
| F10 | 0.86 | 0.000 0.815 0.500 | 0.53 | Ge6 | 2.06 |
| F37 | 0.86 | 0.281 0.852 0.385 | 0.56 | Ge6 | 2.01 |
| F3 | 0.86 | 0.062 0.426 0.792 | 0.57 | Ge2 | 2.09 |
| F22 | 0.86 | 0.938 0.574 0.312 | 0.53 | Ge5 | 2.06 |
| F38 | 0.86 | 0.656 0.722 0.385 | 0.58 | Ge6 | 2.10 |
| F2 | 0.86 | 0.250 0.259 0.760 | 0.58 | Ge2 | 2.00 |
| F32 | 0.86 | 0.719 0.481 0.156 | 0.56 | Ge5 | 1.99 |
| F21 | 0.86 | 0.406 0.148 0.260 | 0.53 | Ge5 | 2.00 |
| F33 | 0.86 | 0.219 0.167 0.417 | 0.53 | Ge6 | 2.02 |
| F34 | 0.86 | 0.625 0.019 0.406 | 0.59 | Ge6 | 2.04 |
| F26 | 0.86 | 0.406 0.444 0.312 | 0.54 | Ge5 | 2.00 |
| F15 | 0.86 | 0.938 0.148 0.896 | 0.57 | Ge3 | 2.03 |
| F16 | 0.86 | 0.656 0.130 0.750 | 0.57 | Ge2 | 1.98 |
| F24 | 0.86 | 0.906 0.537 0.490 | 0.54 | Ge1 | 2.08 |
| F20 | 0.86 | 0.875 0.056 0.302 | 0.54 | Ge6 | 2.00 |
| F19 | 0.86 | 0.594 0.870 0.875 | 0.55 | Ge3 | 1.97 |
| F6 | 0.86 | 0.344 0.500 0.635 | 0.53 | Ge1 | 2.12 |
| Yb3 | 0.86 | 0.094 0.037 0.177 | 0.53 | F27 | 1.87 |
| Yb2 | 0.86 | 0.344 0.685 0.729 | 0.49 | F6 | 1.80 |
| F1 | 0.86 | 0.156 0.037 0.802 | 0.51 | Ge3 | 2.01 |
| F12 | 0.86 | 0.562 0.370 0.875 | 0.55 | Ge2 | 2.00 |
| F25 | 0.85 | 0.156 0.500 0.125 | 0.57 | Ge4 | 2.14 |
| F31 | 0.85 | 0.812 0.296 0.365 | 0.55 | Ge5 | 1.96 |
| Yb4 | 0.85 | 0.281 0.685 0.229 | 0.55 | F25 | 1.80 |
| Yb1 | 0.85 | 0.625 0.296 0.531 | 0.52 | F13 | 1.85 |
| F9 | 0.85 | 0.656 0.556 0.979 | 0.56 | Ge4 | 2.14 |
| F5 | 0.85 | 0.031 0.463 0.948 | 0.54 | Ge4 | 2.14 |
| F28 | 0.85 | 0.344 0.407 0.458 | 0.57 | Ge1 | 2.09 |
| F8 | 0.85 | 0.969 0.704 0.656 | 0.55 | Yb2 | 2.38 |
| F30 | 0.85 | 0.562 0.037 0.104 | 0.53 | F27 | 2.43 |
| F23 | 0.85 | 0.750 0.759 0.167 | 0.54 | F27 | 2.33 |
| F17 | 0.85 | 0.062 0.259 0.583 | 0.55 | La1 | 2.39 |
| F27 | 0.84 | 0.281 0.852 0.156 | 0.55 | Yb4 | 2.22 |
| F4 | 0.84 | 0.531 0.907 0.677 | 0.55 | F11 | 2.33 |
| F11 | 0.84 | 0.500 0.093 0.615 | 0.55 | F16 | 2.21 |
| F36 | 0.84 | 0.156 0.204 0.042 | 0.55 | F15 | 2.23 |

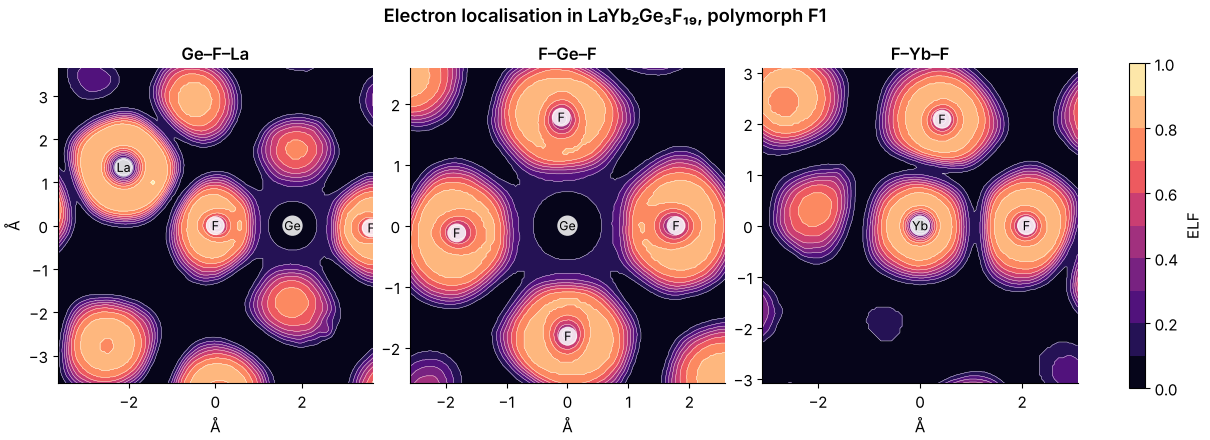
Ordering F1-2 (P1). The electron localisation function of the valence electrons in planes through Ge–F–La, F–Ge–F and F–Yb–F. Atoms within 0.35 Å of a plane are labelled, and values inside their cores mean nothing. Any specks or ragged edges where the density is low are numerical noise.

VASP averages an electron's electrostatic energy in the smooth density over a small sphere round each nucleus. Between atoms of one element, a lower energy tends to bind the core electrons more tightly. It isn't a core level, which also feels exchange and correlation, and the true shape of the atom's own shells inside its sphere. So calculated core levels can split by more or less. These are VASP's values in eV, with the atoms in order of atomic number.

```
 average (electrostatic) potential at core
       1-120.5996       2-120.4454       3-120.7695       4-119.7070       5-119.9497
       6-120.1352       7-120.8046       8-119.3772       9-119.9482      10-120.7645
      11-119.3827      12-120.4600      13-120.4036      14-120.3858      15-120.5027
      16-120.3626      17-119.4041      18-120.8280      19-120.6473      20-120.7997
      21-120.4614      22-120.8188      23-119.5393      24-120.1535      25-120.1888
      26-120.7134      27-119.6424      28-120.1946      29-120.4553      30-119.3742
      31-120.6826      32-120.5148      33-120.6100      34-120.6119      35-120.4540
      36-119.3828      37-120.8642      38-120.8960      39 -36.7940      40 -38.4588
      41 -38.5486      42 -36.6672      43 -38.5790      44 -38.7344      45-135.0026
      46-135.1017      47 -79.2223      48 -79.3474      49 -79.1321      50 -79.4164
```

| Site | Energy at the core (eV) | Below the element's mean (eV) | Madelung potential of the Bader charges (V) | Of the nominal charges (V) |
| --- | --- | --- | --- | --- |
| La1 | -135.003 | -0.05 | -20.48 | -25.84 |
| La2 | -135.102 | +0.05 | -21.58 | -25.44 |
| Yb1 | -79.222 | -0.06 | -23.25 | -24.53 |
| Yb2 | -79.347 | +0.07 | -21.90 | -20.44 |
| Yb3 | -79.132 | -0.15 | -22.06 | -25.06 |
| Yb4 | -79.416 | +0.14 | -21.60 | -23.69 |
| Ge1 | -36.794 | -1.17 | -16.54 | -31.63 |
| Ge2 | -38.459 | +0.50 | -29.88 | -40.96 |
| Ge3 | -38.549 | +0.58 | -28.30 | -37.46 |
| Ge4 | -36.667 | -1.30 | -16.55 | -30.14 |
| Ge5 | -38.579 | +0.62 | -29.34 | -43.99 |
| Ge6 | -38.734 | +0.77 | -28.07 | -41.53 |
| F1 | -120.600 | +0.30 | +10.72 | +14.79 |
| F2 | -120.445 | +0.15 | +9.44 | +13.20 |
| F3 | -120.769 | +0.47 | +9.68 | +13.19 |
| F4 | -119.707 | -0.59 | +9.54 | +11.39 |
| F5 | -119.950 | -0.35 | +6.68 | +16.80 |
| F6 | -120.135 | -0.16 | +7.14 | +13.99 |
| F7 | -120.805 | +0.51 | +10.03 | +13.49 |
| F8 | -119.377 | -0.92 | +8.83 | +11.24 |
| F9 | -119.948 | -0.35 | +6.73 | +17.63 |
| F10 | -120.764 | +0.47 | +11.49 | +17.41 |
| F11 | -119.383 | -0.91 | +9.35 | +9.26 |
| F12 | -120.460 | +0.16 | +9.25 | +14.81 |
| F13 | -120.404 | +0.11 | +9.11 | +11.92 |
| F14 | -120.386 | +0.09 | +10.60 | +16.18 |
| F15 | -120.503 | +0.21 | +9.97 | +15.18 |
| F16 | -120.363 | +0.07 | +9.60 | +13.25 |
| F17 | -119.404 | -0.89 | +8.33 | +7.72 |
| F18 | -120.828 | +0.53 | +11.13 | +17.18 |
| F19 | -120.647 | +0.35 | +10.88 | +16.22 |
| F20 | -120.800 | +0.50 | +11.12 | +9.01 |
| F21 | -120.461 | +0.17 | +10.06 | +8.47 |
| F22 | -120.819 | +0.52 | +10.38 | +10.57 |
| F23 | -119.539 | -0.76 | +9.37 | +7.30 |
| F24 | -120.153 | -0.14 | +6.90 | +13.84 |
| F25 | -120.189 | -0.11 | +7.66 | +13.35 |
| F26 | -120.713 | +0.42 | +9.96 | +10.10 |
| F27 | -119.642 | -0.65 | +9.74 | +6.62 |
| F28 | -120.195 | -0.10 | +7.04 | +12.60 |
| F29 | -120.455 | +0.16 | +10.85 | +17.16 |
| F30 | -119.374 | -0.92 | +9.33 | +8.43 |
| F31 | -120.683 | +0.39 | +9.70 | +9.41 |
| F32 | -120.515 | +0.22 | +9.59 | +12.54 |
| F33 | -120.610 | +0.31 | +10.21 | +10.07 |
| F34 | -120.612 | +0.32 | +10.99 | +11.42 |
| F35 | -120.454 | +0.16 | +9.93 | +8.84 |
| F36 | -119.383 | -0.91 | +8.70 | +8.66 |
| F37 | -120.864 | +0.57 | +11.43 | +12.14 |
| F38 | -120.896 | +0.60 | +11.43 | +12.91 |

The Madelung potentials are Ewald sums over point charges at the other nuclei. A higher one binds electrons more tightly, but it leaves out the atom's own charge and the shapes of its neighbours, so it need not follow small shifts. Their energy, E = ½ Σ qV, is -9.67 eV per atom with the Bader charges and -17.12 with the nominal ones.

### Means over the orderings

The weights are scaled to add to one: 0.763 and 0.237. The spread is the weighted standard deviation.

| Element | Bader charge (e) | Spread between orderings (e) | Volume (Å³) |
| --- | --- | --- | --- |
| La | +2.434 | 0.002 | 17.58 |
| Yb | +2.395 | 0.000 | 11.88 |
| Ge | +2.395 | 0.001 | 10.15 |
| F | -0.758 | 0.000 | 13.97 |

| Pair | Distance (Å) | Least density (e/Å³) | Orderings that have it |
| --- | --- | --- | --- |
| Ge–F | 1.818 | 0.827 | F1-1 (P1) and F1-2 (P1) |
| Yb–F | 2.228 | 0.405 | F1-1 (P1) and F1-2 (P1) |
| La–F | 2.429 | 0.334 | F1-1 (P1) and F1-2 (P1) |

## Thermal expansion and heat capacity of polymorph F1

The phonons here are calculated in the learned interatomic potential that was used for the structure search.

A harmonic crystal doesn't expand. A real one does because its frequencies change with strain, so that straining it can lower the phonons' free energy at the cost of some elastic energy. Two routes are taken. The first expands to first order about the static structure, which gives every direction. The second finds the least of the free energy over several volumes, which also gives the bulk modulus against temperature, but it keeps the static shape of the cell at each volume. Neither includes the change of frequency that the phonons' own amplitudes bring.

Polymorph F1 is an ensemble of orderings. The values are for ordering F1-1 (P1, 50 atoms), ordering F1-2 (P1, 50 atoms) and ordering F1-4 (P1, 50 atoms), which stand for 69%, 21% and 9% of its weight at 300 K, each for itself and for any uncalculated orderings that are assigned to it. Its values are their averages with those weights, scaled to add up to one, at every temperature, and a spread is their weighted standard deviation. Each is a periodic ordering, so disorder within a crystal isn't included.

### Ordering F1-1

The ordering (P1, 50 atoms) was taken from DFT and relaxed again in the learned potential, since phonons need a structure at rest in the forces that are used. Its volume went from 13.480 to 13.878 Å³ per atom, a change of 3.0%, and the furthest that an atom moved within the cell was 0.207 Å. The conventional cell is then a = 5.231, b = 8.832 and c = 15.773 Å, with α = 95.2°, β = 90.2° and γ = 106.9°.

The force constants come from moving each of the 50 atoms of the primitive cell by ±0.02 Å along three axes, in a supercell of 3100 atoms whose shortest repeat is 37.3 Å. On a mesh of 12×8×4 wave vectors, which avoids Γ, the frequencies reach 21.35 THz and average 8.79 THz. As interpolated, the lowest is imaginary, at 0.07i THz, and the 0.00% of the modes that are imaginary or under 0.1 THz are left out of every sum.

The softest interpolated modes were calculated again in supercells that hold their wave vectors, which are given in the conventional cell's reciprocal axes.

| q | Atoms in the supercell | Lowest mode as interpolated (THz) | Calculated directly (THz) |
| --- | --- | --- | --- |
| (−1/22, 1/22, −3/22) | 1100 | 0.16i | 0.28 |

The mesh's modes are spread as follows, per atom of the crystal. Each mode is divided among the elements by their shares of its kinetic energy.

| Frequency (THz) | All | F | Ge | La | Yb |
| --- | --- | --- | --- | --- | --- |
| 0.00 to 0.71 | 0.0045 | 0.0015 | 0.0009 | 0.0006 | 0.0014 |
| 0.71 to 1.42 | 0.0460 | 0.0152 | 0.0091 | 0.0090 | 0.0127 |
| 1.42 to 2.13 | 0.1117 | 0.0411 | 0.0233 | 0.0111 | 0.0362 |
| 2.13 to 2.85 | 0.1798 | 0.0923 | 0.0305 | 0.0186 | 0.0384 |
| 2.85 to 3.56 | 0.1909 | 0.1174 | 0.0314 | 0.0153 | 0.0269 |
| 3.56 to 4.27 | 0.2074 | 0.1375 | 0.0275 | 0.0132 | 0.0292 |
| 4.27 to 4.98 | 0.1743 | 0.1175 | 0.0216 | 0.0115 | 0.0236 |
| 4.98 to 5.69 | 0.1660 | 0.1166 | 0.0175 | 0.0111 | 0.0208 |
| 5.69 to 6.40 | 0.1334 | 0.1007 | 0.0129 | 0.0066 | 0.0132 |
| 6.40 to 7.12 | 0.1834 | 0.1608 | 0.0078 | 0.0049 | 0.0098 |
| 7.12 to 7.83 | 0.1690 | 0.1499 | 0.0062 | 0.0048 | 0.0081 |
| 7.83 to 8.54 | 0.1092 | 0.0920 | 0.0056 | 0.0053 | 0.0062 |
| 8.54 to 9.25 | 0.0443 | 0.0367 | 0.0032 | 0.0023 | 0.0020 |
| 9.25 to 9.96 | 0.1127 | 0.1056 | 0.0060 | 0.0006 | 0.0005 |
| 9.96 to 10.67 | 0.2125 | 0.1784 | 0.0312 | 0.0014 | 0.0015 |
| 10.67 to 11.39 | 0.1685 | 0.1275 | 0.0365 | 0.0017 | 0.0028 |
| 11.39 to 12.10 | 0.0662 | 0.0490 | 0.0148 | 0.0011 | 0.0014 |
| 12.10 to 12.81 | 0.0467 | 0.0434 | 0.0018 | 0.0002 | 0.0013 |
| 12.81 to 13.52 | 0.0497 | 0.0454 | 0.0032 | 0.0001 | 0.0010 |
| 13.52 to 14.23 | 0.0736 | 0.0692 | 0.0038 | 0.0001 | 0.0005 |
| 14.23 to 14.94 | 0.0785 | 0.0758 | 0.0019 | 0.0001 | 0.0007 |
| 14.94 to 15.66 | 0.0555 | 0.0535 | 0.0016 | 0.0001 | 0.0003 |
| 15.66 to 16.37 | 0.0358 | 0.0333 | 0.0023 | 0.0001 | 0.0002 |
| 16.37 to 17.08 | 0.0370 | 0.0333 | 0.0035 | 0.0001 | 0.0002 |
| 17.08 to 17.79 | 0.0420 | 0.0351 | 0.0067 | 0.0000 | 0.0001 |
| 17.79 to 18.50 | 0.0671 | 0.0532 | 0.0138 | 0.0000 | 0.0001 |
| 18.50 to 19.21 | 0.0584 | 0.0458 | 0.0125 | 0.0000 | 0.0001 |
| 19.21 to 19.93 | 0.0612 | 0.0498 | 0.0113 | 0.0001 | 0.0002 |
| 19.93 to 20.64 | 0.0636 | 0.0566 | 0.0069 | 0.0001 | 0.0002 |
| 20.64 to 21.35 | 0.0507 | 0.0458 | 0.0047 | 0.0001 | 0.0001 |

#### Heat capacity and entropy

With x = hν/kT, a mode adds k·x²eˣ/(eˣ − 1)² to the heat capacity, k[x/(eˣ − 1) − ln(1 − e⁻ˣ)] to the entropy, and hν/2 + kT ln(1 − e⁻ˣ) to the free energy. These are averaged over the mesh, and given per atom. The mean square frequency is 106.08 THz², which corresponds to a Debye temperature of (h/k)·√(5⟨ν²⟩/3) = 638 K.

| T (K) | Free energy (meV) | Energy (meV) | Entropy (k) | Cv (k) | Cv (J/(g K)) |
| --- | --- | --- | --- | --- | --- |
| 0 | 54.54 | 54.54 | 0.0000 | 0.0000 | 0.0000 |
| 30 | 54.48 | 54.70 | 0.0849 | 0.2089 | 0.0408 |
| 40 | 54.38 | 54.95 | 0.1654 | 0.3603 | 0.0704 |
| 50 | 54.19 | 55.33 | 0.2627 | 0.5176 | 0.1011 |
| 75 | 53.33 | 56.85 | 0.5448 | 0.8926 | 0.1744 |
| 100 | 51.83 | 59.14 | 0.8477 | 1.2199 | 0.2383 |
| 125 | 49.68 | 62.07 | 1.1505 | 1.4965 | 0.2924 |
| 150 | 46.88 | 65.55 | 1.4444 | 1.7272 | 0.3375 |
| 200 | 39.46 | 73.79 | 1.9922 | 2.0756 | 0.4055 |
| 250 | 29.80 | 83.28 | 2.4825 | 2.3128 | 0.4519 |
| 300 | 18.14 | 93.62 | 2.9195 | 2.4759 | 0.4838 |
| 350 | 4.70 | 104.54 | 3.3103 | 2.5905 | 0.5061 |
| 400 | −10.33 | 115.89 | 3.6619 | 2.6728 | 0.5222 |
| 450 | −26.80 | 127.55 | 3.9804 | 2.7335 | 0.5341 |
| 500 | −44.59 | 139.43 | 4.2709 | 2.7793 | 0.5430 |
| 600 | −83.66 | 163.67 | 4.7836 | 2.8420 | 0.5553 |
| 700 | −126.83 | 188.34 | 5.2249 | 2.8817 | 0.5630 |
| 800 | −173.55 | 213.30 | 5.6115 | 2.9083 | 0.5682 |
| 900 | −223.42 | 238.44 | 5.9552 | 2.9269 | 0.5719 |
| 1000 | −276.09 | 263.73 | 6.2643 | 2.9404 | 0.5745 |

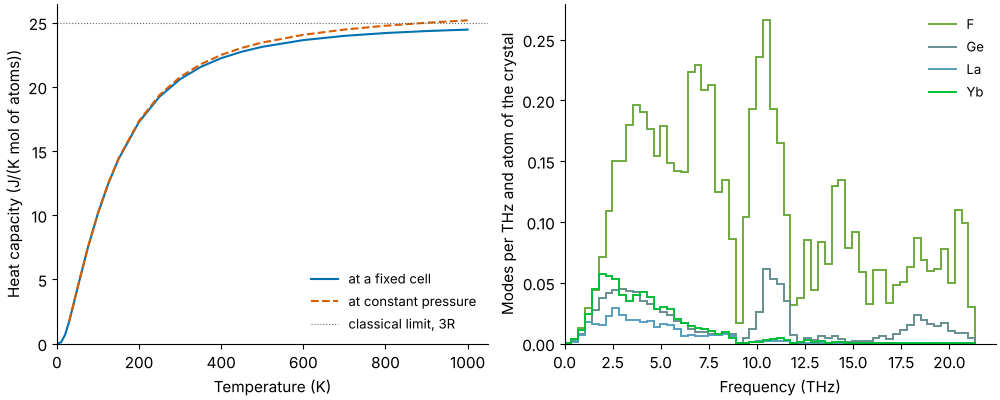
The lattice's heat capacity in ordering F1-1 (left), and the density of the phonons from which it comes, divided among the elements by their shares of each mode's kinetic energy (right).

#### Stiffness

The cell was strained by ±0.6% in each of the six Voigt directions, with shears as engineering strains, and its atoms were relaxed each time. x, y and z are the Cartesian axes in which the conventional cell's unit vectors are a = (1.000, 0.000, 0.000), b = (−0.291, 0.957, 0.000), c = (−0.004, −0.096, 0.995). Stresses are in GPa, and positive in tension.

| Strain | xx | yy | zz | yz | xz | xy | Energy (meV/atom) | Largest shift (Å) |
| --- | --- | --- | --- | --- | --- | --- | --- | --- |
| +xx | 0.268 | 0.129 | 0.027 | 0.009 | −0.002 | −0.007 | 0.070 | 0.036 |
| −xx | −0.262 | −0.128 | −0.027 | −0.007 | 0.002 | 0.009 | 0.069 | 0.035 |
| +yy | 0.124 | 0.347 | 0.103 | 0.021 | −0.001 | 0.005 | 0.091 | 0.036 |
| −yy | −0.133 | −0.359 | −0.108 | −0.024 | 0.002 | −0.005 | 0.093 | 0.034 |
| +zz | 0.021 | 0.098 | 0.593 | 0.014 | −0.002 | 0.000 | 0.157 | 0.022 |
| −zz | −0.033 | −0.112 | −0.652 | −0.018 | 0.003 | 0.000 | 0.167 | 0.022 |
| +yz | 0.007 | 0.023 | 0.015 | 0.168 | 0.001 | 0.001 | 0.043 | 0.017 |
| −yz | −0.009 | −0.022 | −0.018 | −0.168 | −0.001 | 0.000 | 0.044 | 0.017 |
| +xz | 0.000 | −0.002 | −0.002 | 0.000 | 0.203 | 0.006 | 0.053 | 0.011 |
| −xz | 0.002 | 0.001 | 0.003 | −0.002 | −0.203 | −0.006 | 0.053 | 0.011 |
| +xy | −0.008 | 0.003 | 0.000 | 0.002 | 0.006 | 0.276 | 0.072 | 0.020 |
| −xy | 0.007 | −0.007 | 0.000 | 0.001 | −0.006 | −0.277 | 0.072 | 0.020 |

Each column of the stiffness is the difference between two such stresses over 0.012. So C₁₁ = (0.268 − (−0.262))/0.012 = 44.2 GPa. Making the matrix symmetric and giving it the relaxed structure's symmetry changes no entry by more than 0.1 GPa.

| C (GPa) | xx | yy | zz | yz | xz | xy |
| --- | --- | --- | --- | --- | --- | --- |
| xx | 44.2 | 21.4 | 4.5 | 1.3 | −0.3 | −1.3 |
| yy | 21.4 | 58.8 | 17.6 | 3.7 | −0.2 | 0.8 |
| zz | 4.5 | 17.6 | 103.7 | 2.7 | −0.4 | 0.0 |
| yz | 1.3 | 3.7 | 2.7 | 28.0 | 0.2 | 0.1 |
| xz | −0.3 | −0.2 | −0.4 | 0.2 | 33.8 | 0.9 |
| xy | −1.3 | 0.8 | 0.0 | 0.1 | 0.9 | 46.1 |

Its least eigenvalue is 26.9 GPa, so it resists every strain. Its inverse is the compliance S, and one over the sum of S's upper left nine entries is the static bulk modulus under even pressure, 29.6 GPa.

#### Grüneisen parameters

The force constants were calculated again in each of the twelve strained cells. A mode with eigenvector e and angular frequency ω then has γᵢ = −⟨e|∂D/∂εᵢ|e⟩/(2ω²) = −∂ln ω/∂εᵢ, where D is the dynamical matrix, and its volume parameter is the mean of γ along x, y and z. The optical modes at Γ are these. Modes within 0.005 THz share their mean. No separate long-range electric term is added to the phonons, so the splitting of longitudinal from transverse optical modes is missing at Γ and rough near it.

| Mode | THz | Mostly | γ xx | γ yy | γ zz | γ volume |
| --- | --- | --- | --- | --- | --- | --- |
| 4 | 1.30 | Yb 37% | 0.78 | 0.74 | 1.07 | 0.86 |
| 5 | 1.34 | Yb 37% | −0.14 | 0.34 | 0.35 | 0.18 |
| 6 | 1.56 | F 37% | 1.37 | 1.84 | 5.84 | 3.01 |
| 7 | 1.70 | F 40% | −0.40 | 0.08 | −0.30 | −0.20 |
| 8 | 1.89 | F 37% | 2.30 | 1.64 | 3.59 | 2.51 |
| 9 | 1.97 | F 54% | 0.75 | 0.72 | 0.49 | 0.65 |
| 10 | 2.02 | F 46% | 0.77 | 2.65 | 1.27 | 1.56 |
| 11 | 2.17 | F 74% | 0.97 | 1.17 | 2.29 | 1.48 |
| 12 | 2.23 | F 70% | 3.47 | 1.06 | 3.31 | 2.61 |
| 13 | 2.34 | F 76% | 0.66 | 0.13 | 1.28 | 0.69 |
| 14 | 2.40 | F 59% | 1.08 | 1.15 | 0.90 | 1.04 |
| 15 | 2.56 | F 51% | 0.98 | 0.84 | 1.52 | 1.11 |
| 16 | 2.63 | F 63% | 0.63 | 0.68 | 2.36 | 1.22 |
| 17 | 2.70 | F 53% | 0.78 | 0.21 | 0.77 | 0.58 |
| 18 | 2.73 | F 65% | 0.98 | 1.09 | 1.15 | 1.07 |
| 19 | 2.90 | F 53% | 1.47 | 1.09 | 1.03 | 1.20 |
| 20 | 2.95 | F 57% | −1.17 | −0.29 | 1.27 | −0.06 |
| 21 | 3.08 | F 69% | 0.03 | 0.55 | 0.74 | 0.44 |
| 22 | 3.13 | F 62% | 0.43 | 0.94 | 0.67 | 0.68 |
| 23 | 3.18 | F 59% | 0.91 | 1.36 | 0.63 | 0.97 |
| 24 | 3.22 | F 62% | 0.83 | 1.06 | 2.77 | 1.55 |
| 25 | 3.31 | F 71% | 0.24 | 1.30 | 0.71 | 0.75 |
| 26 | 3.33 | F 53% | 0.14 | 0.89 | 0.62 | 0.55 |
| 27 | 3.36 | F 70% | 1.48 | 1.65 | 0.95 | 1.36 |
| 28 | 3.44 | F 54% | −0.08 | 0.60 | 1.85 | 0.79 |
| 29 | 3.48 | F 66% | 0.10 | 1.31 | 0.57 | 0.66 |
| 30 | 3.59 | F 70% | −0.11 | 0.82 | 0.35 | 0.35 |
| 31 | 3.66 | F 65% | 0.61 | 1.08 | 0.87 | 0.85 |
| 32 | 3.79 | F 67% | 0.80 | 1.14 | 2.00 | 1.32 |
| 33 | 3.84 | F 66% | −0.13 | 0.51 | 0.93 | 0.44 |
| 34 | 3.94 | F 52% | 0.17 | 1.09 | 1.23 | 0.83 |
| 35 | 3.94 | F 74% | 0.31 | 1.20 | 0.03 | 0.51 |
| 36 | 4.09 | F 65% | 0.13 | 1.20 | 0.81 | 0.72 |
| 37 | 4.13 | F 49% | 0.77 | 0.93 | 1.10 | 0.93 |
| 38 | 4.23 | F 69% | −0.29 | 1.09 | 1.77 | 0.86 |
| 39 | 4.28 | F 62% | 0.01 | 1.00 | 1.06 | 0.69 |
| 40 | 4.40 | F 63% | −0.39 | 0.50 | 0.17 | 0.10 |
| 41 | 4.41 | F 69% | 0.80 | 1.45 | 0.50 | 0.92 |
| 42 | 4.48 | F 68% | 0.77 | 1.29 | 1.06 | 1.04 |
| 43 | 4.67 | F 61% | 0.35 | 0.44 | 1.37 | 0.72 |
| 44 | 4.77 | F 63% | 1.59 | 1.55 | 0.58 | 1.24 |
| 45 | 4.88 | F 70% | 0.97 | 1.07 | 1.26 | 1.10 |
| 46 | 4.92 | F 64% | 0.74 | 1.07 | 0.27 | 0.69 |
| 47 | 4.99 | F 60% | 0.62 | 1.22 | 0.82 | 0.89 |
| 48 | 5.10 | F 73% | 0.53 | 0.65 | 0.75 | 0.64 |
| 49 | 5.17 | F 68% | 1.10 | 1.43 | 1.79 | 1.44 |
| 50 | 5.18 | F 68% | 0.51 | 0.68 | 0.57 | 0.59 |
| 51 | 5.29 | F 70% | 1.17 | 1.35 | 1.80 | 1.44 |
| 52 | 5.44 | F 68% | 1.11 | 0.67 | 1.45 | 1.08 |
| 53 | 5.54 | F 60% | 1.32 | 0.78 | 1.05 | 1.05 |
| 54 | 5.66 | F 77% | −0.27 | 0.83 | 0.83 | 0.46 |
| 55 | 5.69 | F 58% | 0.42 | 0.59 | 1.34 | 0.78 |
| 56 | 5.82 | F 79% | 0.40 | 0.50 | 1.40 | 0.76 |
| 57 | 5.95 | F 82% | −0.11 | 0.45 | 0.94 | 0.43 |
| 58 | 6.00 | F 69% | 0.53 | 0.64 | 0.73 | 0.63 |
| 59 | 6.13 | F 76% | 0.41 | 0.59 | 0.56 | 0.52 |
| 60 | 6.25 | F 71% | 0.86 | 0.95 | 0.53 | 0.78 |
| 61 | 6.37 | F 91% | 0.45 | 0.68 | 1.11 | 0.75 |
| 62 | 6.50 | F 93% | 0.55 | 0.73 | 0.71 | 0.66 |
| 63 | 6.63 | F 72% | 0.96 | 1.02 | 0.58 | 0.86 |
| 64 | 6.68 | F 89% | 0.48 | 0.40 | 0.83 | 0.57 |
| 65 | 6.71 | F 88% | 0.36 | 0.58 | 0.90 | 0.61 |
| 66 | 6.85 | F 89% | 0.56 | 0.72 | 0.68 | 0.65 |
| 67 | 6.88 | F 85% | 0.77 | 0.44 | 0.78 | 0.66 |
| 68 | 6.98 | F 83% | 0.57 | 0.88 | 0.77 | 0.74 |
| 69 | 7.06 | F 85% | 0.92 | 0.30 | 0.94 | 0.72 |
| 70 | 7.11 | F 90% | 0.49 | 0.08 | 0.61 | 0.39 |
| 71 | 7.20 | F 90% | 0.07 | 0.20 | 0.26 | 0.18 |
| 72 | 7.23 | F 86% | 0.68 | 0.67 | 1.11 | 0.82 |
| 73 | 7.33 | F 89% | 0.53 | 0.19 | 0.17 | 0.30 |
| 74 | 7.41 | F 85% | 1.01 | 0.58 | 0.77 | 0.78 |
| 75 | 7.48 | F 79% | 0.50 | 0.64 | 1.13 | 0.76 |
| 76 | 7.52 | F 92% | 0.61 | 0.44 | 0.39 | 0.48 |
| 77 | 7.54 | F 91% | 1.09 | 0.61 | 0.79 | 0.83 |
| 78 | 7.67 | F 89% | 0.69 | 0.40 | 0.91 | 0.67 |
| 79 | 7.87 | F 84% | 0.92 | 0.57 | 0.43 | 0.64 |
| 80 | 7.89 | F 82% | 1.07 | 0.45 | 0.38 | 0.63 |
| 81 | 8.17 | F 86% | 0.67 | 0.42 | 0.46 | 0.52 |
| 82 | 8.22 | F 84% | 0.83 | 0.41 | 0.39 | 0.54 |
| 83 | 8.30 | F 89% | 1.35 | 0.03 | 0.26 | 0.55 |
| 84 | 8.40 | F 87% | 0.97 | 0.39 | 0.45 | 0.60 |
| 85 | 8.78 | F 86% | 0.99 | 0.24 | 0.18 | 0.47 |
| 86 | 8.94 | F 92% | 1.33 | 0.23 | 0.66 | 0.74 |
| 87 | 9.59 | F 97% | 0.14 | 0.19 | 0.25 | 0.20 |
| 88 | 9.67 | F 97% | 0.30 | 0.14 | 0.47 | 0.30 |
| 89 | 9.80 | F 94% | −0.08 | 0.64 | 0.35 | 0.30 |
| 90 | 9.85 | F 96% | 0.36 | 0.38 | 0.32 | 0.35 |
| 91 | 9.97 | F 89% | 0.16 | 0.23 | 0.27 | 0.22 |
| 92 | 10.00 | F 87% | 0.46 | 0.45 | 0.37 | 0.43 |
| 93 | 10.04 | F 87% | 0.41 | 0.35 | 0.40 | 0.38 |
| 94 | 10.11 | F 90% | 0.25 | 0.25 | 0.49 | 0.33 |
| 95 | 10.17 | F 86% | 0.35 | 0.56 | 0.46 | 0.46 |
| 96 | 10.24 | F 84% | 0.22 | 0.36 | 0.24 | 0.27 |
| 97 | 10.27 | F 88% | 0.47 | 0.56 | 0.37 | 0.47 |
| 98 | 10.40 | F 60% | 0.16 | 0.41 | 0.35 | 0.31 |
| 99 | 10.42 | F 63% | 0.13 | 0.24 | 0.10 | 0.16 |
| 100 | 10.45 | F 75% | 0.22 | 0.48 | 0.27 | 0.32 |
| 101 | 10.45 | F 80% | 0.27 | 0.33 | 0.61 | 0.40 |
| 102 | 10.51 | F 74% | 0.21 | 0.48 | 0.25 | 0.31 |
| 103 | 10.62 | F 90% | 0.47 | 0.43 | 0.51 | 0.47 |
| 104 | 10.63 | F 81% | 0.11 | 0.35 | 0.55 | 0.34 |
| 105 | 10.75 | F 78% | 0.24 | 0.36 | 0.54 | 0.38 |
| 106 | 10.86 | F 73% | 0.32 | 0.26 | 0.38 | 0.32 |
| 107 | 10.92 | F 83% | 0.06 | 0.10 | 0.59 | 0.25 |
| 108 | 10.99 | F 72% | 0.38 | 0.41 | 0.43 | 0.41 |
| 109 | 11.11 | F 81% | 0.38 | 0.50 | 0.65 | 0.51 |
| 110 | 11.14 | F 76% | 0.22 | 0.24 | 0.48 | 0.31 |
| 111 | 11.41 | F 78% | 0.30 | 0.37 | 0.66 | 0.45 |
| 112 | 11.63 | F 71% | 0.37 | 0.19 | 0.53 | 0.36 |
| 113 | 11.73 | F 75% | 0.30 | 0.32 | 0.54 | 0.39 |
| 114 | 11.80 | F 84% | −0.18 | 0.33 | 0.34 | 0.17 |
| 115 | 12.14 | F 96% | −0.26 | 1.04 | 0.31 | 0.36 |
| 116 | 12.25 | F 96% | 0.37 | 1.04 | −0.03 | 0.46 |
| 117 | 12.57 | F 96% | −0.23 | 0.29 | 0.21 | 0.09 |
| 118 | 13.17 | F 84% | 0.04 | −0.03 | 0.51 | 0.17 |
| 119 | 13.43 | F 86% | 0.00 | −0.04 | −0.06 | −0.03 |
| 120 | 13.50 | F 91% | 0.02 | −0.19 | 0.43 | 0.09 |
| 121 | 13.65 | F 90% | 0.34 | −0.09 | 0.40 | 0.22 |
| 122 | 13.84 | F 99% | 0.75 | 0.79 | 0.64 | 0.73 |
| 123 | 13.84 | F 97% | 0.56 | 0.40 | 0.74 | 0.57 |
| 124 | 14.41 | F 96% | 0.37 | 0.38 | 0.50 | 0.42 |
| 125 | 14.49 | F 98% | 0.35 | 0.49 | 0.46 | 0.43 |
| 126 | 14.61 | F 97% | 0.42 | 0.81 | 0.45 | 0.56 |
| 127 | 14.79 | F 99% | 0.55 | 1.10 | 0.15 | 0.60 |
| 128 | 15.02 | F 97% | 0.35 | 0.36 | 0.49 | 0.40 |
| 129 | 15.37 | F 97% | 0.41 | 0.48 | 0.58 | 0.49 |
| 130 | 15.75 | F 95% | 0.36 | 0.29 | 0.74 | 0.46 |
| 131 | 15.98 | F 93% | 0.32 | 0.19 | 0.39 | 0.30 |
| 132 | 16.47 | F 91% | 0.08 | 0.12 | 0.56 | 0.26 |
| 133 | 16.86 | F 86% | 0.27 | −0.01 | 0.33 | 0.20 |
| 134 | 17.27 | F 86% | 0.36 | −0.14 | 0.44 | 0.22 |
| 135 | 17.74 | F 82% | 0.50 | 0.35 | 0.85 | 0.57 |
| 136 | 17.86 | F 80% | 0.45 | 0.84 | 0.32 | 0.54 |
| 137 | 18.05 | F 80% | 0.55 | 0.25 | 0.62 | 0.47 |
| 138 | 18.19 | F 80% | 0.38 | 0.47 | 0.68 | 0.51 |
| 139 | 18.48 | F 80% | 0.32 | 0.42 | 0.38 | 0.37 |
| 140 | 18.59 | F 81% | 0.30 | 0.47 | 0.49 | 0.42 |
| 141 | 18.98 | F 75% | −0.02 | 0.12 | 0.69 | 0.27 |
| 142 | 19.35 | F 77% | 0.13 | 0.08 | 0.26 | 0.16 |
| 143 | 19.47 | F 79% | 0.40 | 0.24 | 0.38 | 0.34 |
| 144 | 19.58 | F 83% | 0.46 | 0.46 | 0.14 | 0.35 |
| 145 | 19.78 | F 85% | 0.17 | 0.14 | 0.49 | 0.26 |
| 146 | 20.35 | F 99% | 0.27 | 0.36 | 0.49 | 0.37 |
| 147 | 20.51 | F 95% | 0.10 | 0.11 | 0.50 | 0.24 |
| 148 | 20.83 | F 85% | 0.14 | 0.19 | 0.77 | 0.36 |
| 149 | 20.93 | F 94% | 0.10 | 0.17 | 0.63 | 0.30 |
| 150 | 21.34 | F 82% | −0.18 | 0.01 | 0.54 | 0.12 |

Over the whole mesh, with the branches numbered by frequency at each wave vector:

| Branch | Range (THz) | Mean γ | Its standard deviation | Heat capacity at 300 K (k) | Mostly |
| --- | --- | --- | --- | --- | --- |
| 1 | 0.07i to 1.39 | −0.87 | 1.45 | 0.993 | F 32% |
| 2 | 0.24 to 1.57 | 0.25 | 0.79 | 0.997 | F 32% |
| 3 | 0.45 to 1.73 | 0.77 | 0.64 | 0.996 | Yb 37% |
| 4 | 0.97 to 1.87 | 1.07 | 0.62 | 0.995 | Yb 34% |
| 5 | 1.08 to 1.94 | 1.40 | 0.92 | 0.994 | F 35% |
| 6 | 1.48 to 2.04 | 1.58 | 1.00 | 0.993 | Yb 37% |
| 7 | 1.72 to 2.19 | 0.76 | 0.47 | 0.992 | F 39% |
| 8 | 1.83 to 2.28 | 0.81 | 0.54 | 0.991 | F 41% |
| 9 | 1.93 to 2.36 | 0.63 | 0.37 | 0.990 | F 43% |
| 10 | 2.03 to 2.46 | 0.62 | 0.37 | 0.989 | F 45% |
| 11 | 2.12 to 2.53 | 0.77 | 0.49 | 0.988 | F 48% |
| 12 | 2.21 to 2.61 | 0.66 | 0.46 | 0.987 | F 51% |
| 13 | 2.28 to 2.67 | 0.64 | 0.34 | 0.987 | F 53% |
| 14 | 2.39 to 2.73 | 0.68 | 0.45 | 0.986 | F 56% |
| 15 | 2.46 to 2.78 | 0.63 | 0.43 | 0.985 | F 56% |
| 16 | 2.53 to 2.84 | 0.74 | 0.29 | 0.984 | F 59% |
| 17 | 2.61 to 2.92 | 0.65 | 0.32 | 0.984 | F 58% |
| 18 | 2.65 to 3.02 | 0.75 | 0.31 | 0.983 | F 55% |
| 19 | 2.77 to 3.10 | 0.72 | 0.27 | 0.982 | F 56% |
| 20 | 2.86 to 3.18 | 0.65 | 0.26 | 0.981 | F 58% |
| 21 | 2.92 to 3.29 | 0.69 | 0.22 | 0.980 | F 62% |
| 22 | 2.98 to 3.41 | 0.72 | 0.17 | 0.978 | F 62% |
| 23 | 3.04 to 3.49 | 0.69 | 0.21 | 0.977 | F 63% |
| 24 | 3.15 to 3.53 | 0.72 | 0.23 | 0.977 | F 64% |
| 25 | 3.20 to 3.60 | 0.73 | 0.19 | 0.976 | F 65% |
| 26 | 3.27 to 3.65 | 0.75 | 0.22 | 0.975 | F 65% |
| 27 | 3.35 to 3.72 | 0.81 | 0.21 | 0.974 | F 67% |
| 28 | 3.40 to 3.79 | 0.70 | 0.22 | 0.973 | F 64% |
| 29 | 3.47 to 3.89 | 0.74 | 0.26 | 0.971 | F 65% |
| 30 | 3.57 to 3.97 | 0.71 | 0.21 | 0.971 | F 65% |
| 31 | 3.62 to 4.03 | 0.75 | 0.20 | 0.970 | F 66% |
| 32 | 3.69 to 4.08 | 0.86 | 0.21 | 0.968 | F 67% |
| 33 | 3.75 to 4.14 | 0.84 | 0.19 | 0.967 | F 67% |
| 34 | 3.82 to 4.23 | 0.88 | 0.20 | 0.966 | F 68% |
| 35 | 3.88 to 4.28 | 0.85 | 0.26 | 0.965 | F 66% |
| 36 | 3.95 to 4.32 | 0.88 | 0.22 | 0.964 | F 65% |
| 37 | 4.10 to 4.36 | 0.73 | 0.19 | 0.963 | F 68% |
| 38 | 4.19 to 4.41 | 0.78 | 0.19 | 0.962 | F 67% |
| 39 | 4.25 to 4.47 | 0.68 | 0.20 | 0.960 | F 66% |
| 40 | 4.34 to 4.53 | 0.63 | 0.22 | 0.959 | F 67% |
| 41 | 4.38 to 4.65 | 0.75 | 0.16 | 0.958 | F 67% |
| 42 | 4.49 to 4.70 | 0.73 | 0.18 | 0.956 | F 66% |
| 43 | 4.65 to 4.80 | 0.85 | 0.18 | 0.954 | F 69% |
| 44 | 4.75 to 4.91 | 1.01 | 0.17 | 0.952 | F 69% |
| 45 | 4.82 to 4.96 | 0.96 | 0.16 | 0.951 | F 68% |
| 46 | 4.89 to 5.03 | 1.00 | 0.18 | 0.949 | F 68% |
| 47 | 4.94 to 5.11 | 1.15 | 0.21 | 0.948 | F 70% |
| 48 | 5.05 to 5.18 | 1.09 | 0.22 | 0.946 | F 74% |
| 49 | 5.11 to 5.25 | 1.03 | 0.24 | 0.945 | F 72% |
| 50 | 5.18 to 5.33 | 1.07 | 0.24 | 0.943 | F 71% |
| 51 | 5.29 to 5.44 | 0.92 | 0.21 | 0.941 | F 68% |
| 52 | 5.38 to 5.53 | 0.78 | 0.19 | 0.939 | F 69% |
| 53 | 5.50 to 5.62 | 0.68 | 0.22 | 0.937 | F 70% |
| 54 | 5.57 to 5.71 | 0.66 | 0.12 | 0.935 | F 68% |
| 55 | 5.66 to 5.85 | 0.71 | 0.09 | 0.932 | F 70% |
| 56 | 5.74 to 5.92 | 0.69 | 0.09 | 0.930 | F 69% |
| 57 | 5.91 to 6.05 | 0.61 | 0.11 | 0.927 | F 78% |
| 58 | 5.97 to 6.14 | 0.56 | 0.11 | 0.925 | F 81% |
| 59 | 6.11 to 6.21 | 0.51 | 0.11 | 0.923 | F 78% |
| 60 | 6.17 to 6.29 | 0.60 | 0.07 | 0.921 | F 73% |
| 61 | 6.29 to 6.49 | 0.62 | 0.11 | 0.918 | F 82% |
| 62 | 6.38 to 6.55 | 0.58 | 0.23 | 0.915 | F 86% |
| 63 | 6.45 to 6.63 | 0.57 | 0.13 | 0.913 | F 86% |
| 64 | 6.55 to 6.73 | 0.58 | 0.08 | 0.911 | F 86% |
| 65 | 6.58 to 6.82 | 0.63 | 0.10 | 0.909 | F 88% |
| 66 | 6.67 to 6.90 | 0.64 | 0.10 | 0.908 | F 88% |
| 67 | 6.74 to 6.96 | 0.67 | 0.06 | 0.906 | F 89% |
| 68 | 6.82 to 7.03 | 0.68 | 0.08 | 0.904 | F 89% |
| 69 | 6.88 to 7.10 | 0.62 | 0.10 | 0.902 | F 89% |
| 70 | 7.00 to 7.17 | 0.67 | 0.14 | 0.899 | F 88% |
| 71 | 7.10 to 7.24 | 0.64 | 0.14 | 0.897 | F 89% |
| 72 | 7.18 to 7.30 | 0.55 | 0.13 | 0.895 | F 90% |
| 73 | 7.28 to 7.39 | 0.65 | 0.14 | 0.893 | F 88% |
| 74 | 7.35 to 7.46 | 0.66 | 0.14 | 0.891 | F 88% |
| 75 | 7.46 to 7.54 | 0.79 | 0.08 | 0.888 | F 91% |
| 76 | 7.51 to 7.63 | 0.80 | 0.17 | 0.886 | F 89% |
| 77 | 7.54 to 7.70 | 0.60 | 0.10 | 0.884 | F 90% |
| 78 | 7.66 to 7.79 | 0.52 | 0.09 | 0.882 | F 89% |
| 79 | 7.72 to 7.90 | 0.61 | 0.10 | 0.879 | F 85% |
| 80 | 7.90 to 8.06 | 0.71 | 0.05 | 0.874 | F 84% |
| 81 | 8.03 to 8.21 | 0.72 | 0.05 | 0.871 | F 86% |
| 82 | 8.19 to 8.41 | 0.58 | 0.05 | 0.865 | F 86% |
| 83 | 8.28 to 8.55 | 0.64 | 0.05 | 0.863 | F 83% |
| 84 | 8.37 to 8.61 | 0.65 | 0.06 | 0.860 | F 81% |
| 85 | 8.64 to 8.78 | 0.51 | 0.14 | 0.852 | F 82% |
| 86 | 8.75 to 8.95 | 0.58 | 0.16 | 0.848 | F 85% |
| 87 | 9.32 to 9.61 | 0.39 | 0.14 | 0.829 | F 95% |
| 88 | 9.36 to 9.68 | 0.43 | 0.09 | 0.827 | F 95% |
| 89 | 9.51 to 9.82 | 0.41 | 0.06 | 0.822 | F 94% |
| 90 | 9.61 to 9.88 | 0.35 | 0.06 | 0.820 | F 93% |
| 91 | 9.74 to 9.97 | 0.34 | 0.05 | 0.816 | F 93% |
| 92 | 9.84 to 10.02 | 0.31 | 0.04 | 0.814 | F 91% |
| 93 | 9.96 to 10.08 | 0.28 | 0.06 | 0.811 | F 91% |
| 94 | 10.03 to 10.13 | 0.28 | 0.05 | 0.809 | F 91% |
| 95 | 10.12 to 10.22 | 0.27 | 0.05 | 0.806 | F 90% |
| 96 | 10.20 to 10.31 | 0.31 | 0.06 | 0.803 | F 84% |
| 97 | 10.23 to 10.45 | 0.35 | 0.05 | 0.800 | F 84% |
| 98 | 10.38 to 10.50 | 0.35 | 0.08 | 0.797 | F 76% |
| 99 | 10.43 to 10.55 | 0.37 | 0.08 | 0.795 | F 80% |
| 100 | 10.45 to 10.59 | 0.37 | 0.05 | 0.794 | F 81% |
| 101 | 10.48 to 10.64 | 0.36 | 0.05 | 0.792 | F 81% |
| 102 | 10.53 to 10.69 | 0.35 | 0.05 | 0.790 | F 79% |
| 103 | 10.62 to 10.76 | 0.32 | 0.07 | 0.788 | F 78% |
| 104 | 10.64 to 10.82 | 0.34 | 0.06 | 0.786 | F 76% |
| 105 | 10.74 to 10.92 | 0.36 | 0.06 | 0.783 | F 76% |
| 106 | 10.86 to 11.00 | 0.32 | 0.10 | 0.780 | F 78% |
| 107 | 10.91 to 11.12 | 0.34 | 0.09 | 0.777 | F 76% |
| 108 | 10.99 to 11.18 | 0.29 | 0.06 | 0.774 | F 76% |
| 109 | 11.11 to 11.25 | 0.35 | 0.08 | 0.771 | F 74% |
| 110 | 11.16 to 11.35 | 0.45 | 0.14 | 0.768 | F 74% |
| 111 | 11.30 to 11.47 | 0.37 | 0.11 | 0.765 | F 74% |
| 112 | 11.39 to 11.64 | 0.33 | 0.06 | 0.761 | F 72% |
| 113 | 11.54 to 11.75 | 0.31 | 0.03 | 0.756 | F 73% |
| 114 | 11.71 to 12.09 | 0.29 | 0.03 | 0.749 | F 77% |
| 115 | 12.16 to 12.63 | 0.28 | 0.11 | 0.725 | F 94% |
| 116 | 12.29 to 12.67 | 0.18 | 0.16 | 0.723 | F 91% |
| 117 | 12.58 to 13.23 | 0.11 | 0.07 | 0.709 | F 94% |
| 118 | 13.05 to 13.33 | 0.04 | 0.06 | 0.699 | F 89% |
| 119 | 13.30 to 13.59 | 0.21 | 0.11 | 0.689 | F 91% |
| 120 | 13.51 to 14.01 | 0.25 | 0.11 | 0.676 | F 91% |
| 121 | 13.65 to 14.12 | 0.45 | 0.10 | 0.672 | F 95% |
| 122 | 13.83 to 14.17 | 0.60 | 0.09 | 0.668 | F 97% |
| 123 | 13.86 to 14.34 | 0.42 | 0.11 | 0.662 | F 95% |
| 124 | 14.25 to 14.53 | 0.47 | 0.09 | 0.655 | F 96% |
| 125 | 14.43 to 14.66 | 0.47 | 0.07 | 0.650 | F 97% |
| 126 | 14.57 to 14.91 | 0.49 | 0.08 | 0.642 | F 97% |
| 127 | 14.74 to 15.25 | 0.47 | 0.07 | 0.633 | F 97% |
| 128 | 14.87 to 15.51 | 0.44 | 0.08 | 0.626 | F 97% |
| 129 | 15.05 to 15.75 | 0.45 | 0.07 | 0.617 | F 96% |
| 130 | 15.17 to 16.22 | 0.38 | 0.06 | 0.602 | F 94% |
| 131 | 15.95 to 16.63 | 0.32 | 0.09 | 0.587 | F 92% |
| 132 | 16.22 to 17.05 | 0.28 | 0.06 | 0.576 | F 92% |
| 133 | 16.53 to 17.35 | 0.23 | 0.09 | 0.564 | F 88% |
| 134 | 17.12 to 17.70 | 0.25 | 0.09 | 0.548 | F 86% |
| 135 | 17.41 to 17.91 | 0.46 | 0.05 | 0.533 | F 81% |
| 136 | 17.58 to 17.98 | 0.51 | 0.06 | 0.530 | F 80% |
| 137 | 17.97 to 18.33 | 0.48 | 0.04 | 0.517 | F 79% |
| 138 | 18.22 to 18.41 | 0.46 | 0.03 | 0.511 | F 79% |
| 139 | 18.29 to 18.70 | 0.41 | 0.05 | 0.504 | F 79% |
| 140 | 18.57 to 18.92 | 0.33 | 0.09 | 0.497 | F 77% |
| 141 | 18.91 to 19.33 | 0.28 | 0.09 | 0.484 | F 79% |
| 142 | 19.03 to 19.40 | 0.29 | 0.06 | 0.480 | F 80% |
| 143 | 19.38 to 19.76 | 0.33 | 0.03 | 0.469 | F 80% |
| 144 | 19.58 to 19.96 | 0.29 | 0.03 | 0.460 | F 82% |
| 145 | 19.76 to 20.37 | 0.34 | 0.04 | 0.453 | F 83% |
| 146 | 20.09 to 20.52 | 0.34 | 0.03 | 0.444 | F 89% |
| 147 | 20.28 to 20.76 | 0.36 | 0.06 | 0.439 | F 91% |
| 148 | 20.56 to 20.86 | 0.26 | 0.10 | 0.432 | F 90% |
| 149 | 20.66 to 21.06 | 0.29 | 0.10 | 0.427 | F 94% |
| 150 | 20.85 to 21.35 | 0.13 | 0.02 | 0.420 | F 89% |

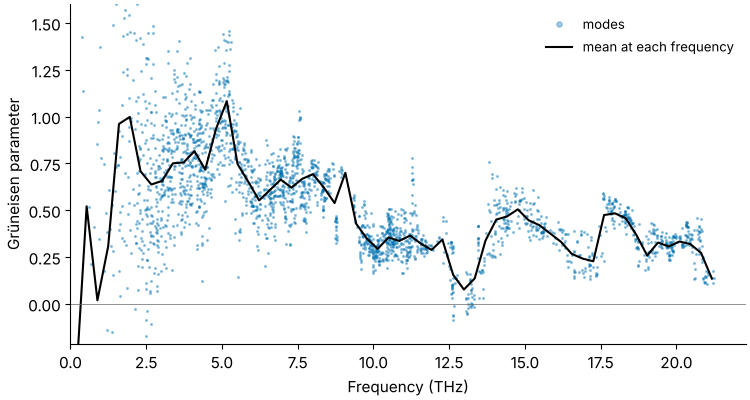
The volume Grüneisen parameters of 2,500 modes of ordering F1-1 picked at random from the mesh, of which 37 lie outside the plot. A positive one softens as the crystal swells. Modes with a negative one hold 1.6% of the heat capacity at 300 K.

#### Expansion to first order

Warming at a fixed cell builds up a thermal pressure, positive in compression, whose slope with temperature is Σ c·γᵢ/V over the modes, where c is a mode's heat capacity. Letting the cell yield turns that into α = S·Σ c·γ/V. At 300 K, Cv = 2.4759 k per atom and V = 13.878 Å³ per atom, so Cv/V = 2.4631 MPa/K.

| Direction | γ, weighted by heat capacity | Thermal pressure's slope (MPa/K) | α (10⁻⁶/K) |
| --- | --- | --- | --- |
| xx | 0.505 | 1.244 | 21.06 |
| yy | 0.565 | 1.391 | 11.50 |
| zz | 0.703 | 1.731 | 13.67 |
| yz | 0.116 | 0.285 | 6.33 |
| xz | 0.005 | 0.011 | 0.67 |
| xy | 0.019 | 0.047 | 1.40 |

The first three add up to a volume coefficient of 46.2×10⁻⁶/K, and the shears are engineering strains. The tensor's principal values are 9.2, 15.8, 21.2×10⁻⁶/K. Zero-point motion alone swells the static cell by 0.92% in volume. The heat capacity at constant pressure adds T·V·α·C·α, which is 0.0204 k per atom at 300 K.

| T (K) | γ = αBV/Cv | α along a (10⁻⁶/K) | along b | along c | α volume | Volume over the static one (%) | Cp (J/(K mol of atoms)) |
| --- | --- | --- | --- | --- | --- | --- | --- |
| 30 | 0.594 | 0.89 | 1.54 | 1.57 | 4.18 | 0.920 | 1.737 |
| 40 | 0.637 | 2.33 | 2.53 | 2.63 | 7.72 | 0.926 | 2.996 |
| 50 | 0.656 | 3.96 | 3.53 | 3.67 | 11.42 | 0.935 | 4.305 |
| 75 | 0.662 | 8.02 | 5.65 | 5.92 | 19.87 | 0.975 | 7.430 |
| 100 | 0.646 | 11.38 | 7.21 | 7.64 | 26.50 | 1.033 | 10.161 |
| 125 | 0.626 | 13.94 | 8.39 | 8.95 | 31.52 | 1.106 | 12.476 |
| 150 | 0.608 | 15.86 | 9.30 | 9.97 | 35.35 | 1.189 | 14.410 |
| 200 | 0.582 | 18.45 | 10.57 | 11.43 | 40.66 | 1.381 | 17.345 |
| 250 | 0.566 | 20.04 | 11.38 | 12.39 | 44.02 | 1.593 | 19.358 |
| 300 | 0.555 | 21.06 | 11.92 | 13.04 | 46.23 | 1.819 | 20.756 |
| 350 | 0.548 | 21.75 | 12.29 | 13.50 | 47.74 | 2.054 | 21.750 |
| 400 | 0.543 | 22.23 | 12.55 | 13.83 | 48.81 | 2.296 | 22.476 |
| 450 | 0.539 | 22.58 | 12.74 | 14.07 | 49.58 | 2.542 | 23.021 |
| 500 | 0.537 | 22.84 | 12.88 | 14.25 | 50.16 | 2.791 | 23.442 |
| 600 | 0.533 | 23.19 | 13.07 | 14.50 | 50.95 | 3.297 | 24.043 |
| 700 | 0.531 | 23.41 | 13.19 | 14.66 | 51.45 | 3.809 | 24.451 |
| 800 | 0.529 | 23.56 | 13.27 | 14.76 | 51.78 | 4.325 | 24.750 |
| 900 | 0.528 | 23.66 | 13.33 | 14.84 | 52.01 | 4.844 | 24.981 |
| 1000 | 0.527 | 23.73 | 13.37 | 14.89 | 52.18 | 5.365 | 25.170 |

Under 30 K the mesh is too coarse for the few modes that count.

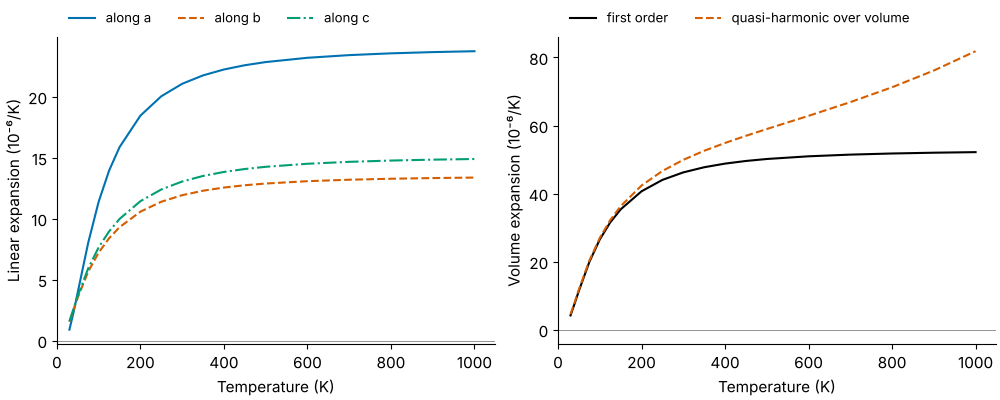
The coefficients of thermal expansion of ordering F1-1, along the conventional cell's axes to first order (left) and of its volume (right). The quasi-harmonic curve ends where its least free energy leaves the volumes in the fit, or at 1,000 K.

#### The quasi-harmonic approximation over volume

At each of these volumes the cell's shape and the atoms were relaxed in the static potential, and the phonons were calculated again. Energies are in meV per atom, the static one being measured from the static minimum.

| Change (%) | Volume (Å³/atom) | Static energy | Static pressure (GPa) | Lowest mode (THz) | Mean (THz) | Phonons' free energy at 0 K | 300 K | 600 K | 900 K | In the fit |
| --- | --- | --- | --- | --- | --- | --- | --- | --- | --- | --- |
| −3.5 | 13.393 | 1.59 | 1.044 | 0.10i | 8.923 | 55.35 | 19.65 | −80.95 | −219.45 | no |
| −2.0 | 13.601 | 0.52 | 0.605 | 0.07i | 8.867 | 55.01 | 19.02 | −82.07 | −221.09 | yes |
| −1.0 | 13.740 | 0.13 | 0.301 | 0.05i | 8.830 | 54.78 | 18.60 | −82.84 | −222.21 | yes |
| 0.0 | 13.878 | 0.00 | 0.000 | 0.08i | 8.792 | 54.54 | 18.14 | −83.66 | −223.42 | yes |
| 1.0 | 14.017 | 0.12 | −0.290 | 0.07i | 8.754 | 54.31 | 17.66 | −84.53 | −224.69 | yes |
| 2.0 | 14.156 | 0.50 | −0.569 | 0.08i | 8.719 | 54.09 | 17.23 | −85.30 | −225.83 | yes |
| 3.5 | 14.364 | 1.49 | −0.949 | 0.06i | 8.662 | 53.74 | 16.45 | −86.75 | −227.96 | yes |
| 5.0 | 14.572 | 2.94 | −1.275 | 0.08i | 8.615 | 53.45 | 15.84 | −87.86 | −229.59 | yes |
| 7.0 | 14.850 | 5.45 | −1.605 | 0.09i | 8.552 | 53.05 | 14.92 | −89.59 | −232.15 | yes |
| 9.5 | 15.197 | 9.28 | −1.871 | 0.15i | 8.489 | 52.66 | 13.93 | −91.46 | −234.92 | yes |

Modes that are imaginary or under 0.1 THz are left out of the sums, and take their entropy with them. So the fit uses the longest run of volumes round the static one in which a real lowest mode keeps a third of its frequency, the share that is left out changes by under 0.05%, the cell relaxed, and the results lie on smooth curves.

The static energy is fitted by a third-order Birch–Murnaghan curve, which gives the calculated pressures within 0.08 GPa, and the phonons' free energy by a parabola, which misses it at 300 K by at most 0.053 meV per atom. Their sum F is least at the equilibrium volume. There B = V·∂²F/∂V², α = (∂s/∂V)/B with s the entropy, and Cp = Cv + T·V·B·α².

| T (K) | Volume (Å³/atom) | B (GPa) | α volume (10⁻⁶/K) | The same to first order | Cp (J/(K mol of atoms)) |
| --- | --- | --- | --- | --- | --- |
| 0 | 13.9963 | 30.1 | 0.0 | 0.0 | 0.000 |
| 50 | 13.9991 | 30.0 | 11.8 | 11.4 | 4.346 |
| 75 | 14.0047 | 29.9 | 20.3 | 19.9 | 7.481 |
| 100 | 14.0130 | 29.7 | 27.0 | 26.5 | 10.216 |
| 125 | 14.0234 | 29.4 | 32.2 | 31.5 | 12.532 |
| 150 | 14.0354 | 29.2 | 36.3 | 35.4 | 14.466 |
| 200 | 14.0633 | 28.7 | 42.4 | 40.7 | 17.400 |
| 250 | 14.0944 | 28.1 | 46.6 | 44.0 | 19.412 |
| 300 | 14.1288 | 27.5 | 49.9 | 46.2 | 20.810 |
| 350 | 14.1651 | 26.9 | 52.6 | 47.7 | 21.805 |
| 400 | 14.2030 | 26.3 | 54.9 | 48.8 | 22.535 |
| 450 | 14.2429 | 25.7 | 57.0 | 49.6 | 23.088 |
| 500 | 14.2844 | 25.1 | 59.0 | 50.2 | 23.518 |
| 600 | 14.3713 | 23.8 | 62.8 | 51.0 | 24.148 |
| 700 | 14.4651 | 22.5 | 66.9 | 51.5 | 24.600 |
| 800 | 14.5653 | 21.1 | 71.2 | 51.8 | 24.958 |
| 900 | 14.6730 | 19.8 | 76.2 | 52.0 | 25.270 |
| 1000 | 14.7891 | 18.4 | 81.8 | 52.2 | 25.565 |

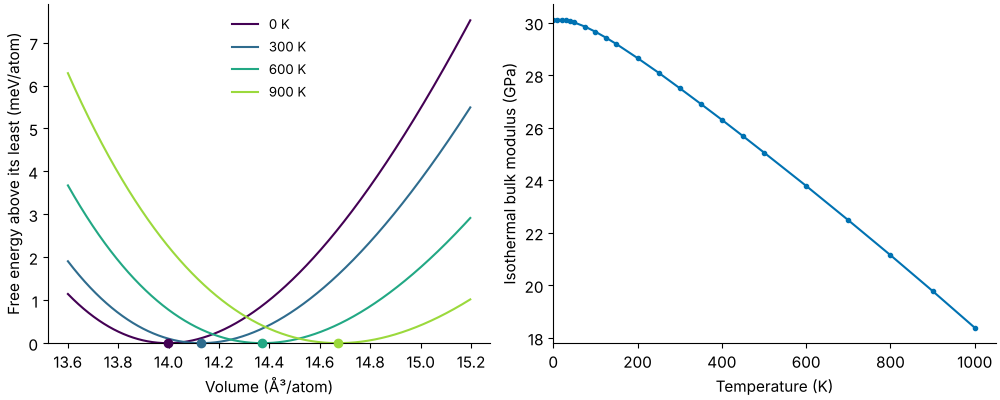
The fitted quasi-harmonic free energy of ordering F1-1 against volume, each curve measured from its own lowest value, with a dot on each minimum that lies inside the range (left). The bulk modulus is the curvature at the minimum (right).

#### Error bars

The first-order calculation was repeated with a supercell of 1400 atoms, a mesh of 8×6×2 and strains of ±1.0%. Its lowest mode is 0.37 THz. At 300 K the two runs give the following.

| Run | α along a (10⁻⁶/K) | along b | along c | α volume | γ = αBV/Cv | Static B (GPa) | Cp (J/(K mol of atoms)) | Entropy (J/(K mol of atoms)) |
| --- | --- | --- | --- | --- | --- | --- | --- | --- |
| Main | 21.06 | 11.92 | 13.04 | 46.23 | 0.55 | 29.57 | 20.76 | 24.27 |
| Repeated | 18.12 | 12.82 | 13.19 | 44.68 | 0.53 | 29.49 | 20.75 | 24.28 |

The fit over volume was repeated without an outer volume.

| Fit | B (GPa) | α volume (10⁻⁶/K) |
| --- | --- | --- |
| All volumes | 27.51 | 49.91 |
| Without the smallest | 28.37 | 49.24 |
| Without the largest | 26.81 | 51.24 |

| Value | Source | Arithmetic | Change |
| --- | --- | --- | --- |
| Volume expansion, first order (10⁻⁶/K) | supercell, mesh and strain | 44.68 − 46.23 | −1.55 |
| Volume expansion, first order (10⁻⁶/K) | the two theories | 49.91 − 46.23 | 3.68 |
| Volume expansion, quasi-harmonic over volume (10⁻⁶/K) | the two theories | 46.23 − 49.91 | −3.68 |
| Volume expansion, quasi-harmonic over volume (10⁻⁶/K) | the fit's range | 51.24 − 49.91 | 1.33 |
| Grüneisen parameter, αBV/Cv | supercell, mesh and strain | 0.53 − 0.55 | −0.02 |
| Grüneisen parameter, αBV/Cv | the two theories | 3.68 × 0.0120, which is BV/Cv in 10⁶ K | 0.04 |
| Cp (J/(K mol of atoms)) | supercell, mesh and strain | 20.75 − 20.76 | −0.01 |
| Cp (J/(K mol of atoms)) | the expansion's bar | 2 × 3.99/46.23 × 0.17, which is Cp − Cv | 0.03 |
| Vibrational entropy (J/(K mol of atoms)) | supercell, mesh and strain | 24.28 − 24.27 | 0.01 |
| Static bulk modulus (GPa) | supercell, mesh and strain | 29.49 − 29.57 | −0.08 |
| Bulk modulus, quasi-harmonic over volume (GPa) | the fit's range | 28.37 − 27.51 | 0.86 |

A value's bar is the root of the sum of the squares of its changes, and at least one in the last place that is printed.

### Ordering F1-2

The ordering (P1, 50 atoms) was taken from DFT and relaxed again in the learned potential, since phonons need a structure at rest in the forces that are used. Its volume went from 13.518 to 13.882 Å³ per atom, a change of 2.7%, and the furthest that an atom moved within the cell was 0.197 Å. The conventional cell is then a = 5.239, b = 8.815 and c = 15.805 Å, with α = 95.1°, β = 90.4° and γ = 107.2°.

The force constants come from moving each of the 50 atoms of the primitive cell by ±0.02 Å along three axes, in a supercell of 3100 atoms whose shortest repeat is 37.2 Å. On a mesh of 12×8×4 wave vectors, which avoids Γ, the frequencies reach 21.53 THz and average 8.79 THz. The lowest is 0.06 THz, so none on this mesh is imaginary.

The softest interpolated modes were calculated again in supercells that hold their wave vectors, which are given in the conventional cell's reciprocal axes.

| q | Atoms in the supercell | Lowest mode as interpolated (THz) | Calculated directly (THz) |
| --- | --- | --- | --- |
| (−1/22, 1/22, −3/22) | 1100 | 0.14i | 0.27 |

The mesh's modes are spread as follows, per atom of the crystal. Each mode is divided among the elements by their shares of its kinetic energy.

| Frequency (THz) | All | F | Ge | La | Yb |
| --- | --- | --- | --- | --- | --- |
| 0.00 to 0.72 | 0.0047 | 0.0016 | 0.0010 | 0.0006 | 0.0015 |
| 0.72 to 1.44 | 0.0499 | 0.0167 | 0.0097 | 0.0082 | 0.0153 |
| 1.44 to 2.15 | 0.1194 | 0.0449 | 0.0246 | 0.0121 | 0.0379 |
| 2.15 to 2.87 | 0.1768 | 0.0892 | 0.0299 | 0.0169 | 0.0407 |
| 2.87 to 3.59 | 0.1972 | 0.1222 | 0.0337 | 0.0132 | 0.0281 |
| 3.59 to 4.31 | 0.2079 | 0.1403 | 0.0265 | 0.0136 | 0.0274 |
| 4.31 to 5.03 | 0.1709 | 0.1138 | 0.0217 | 0.0132 | 0.0223 |
| 5.03 to 5.74 | 0.1729 | 0.1254 | 0.0173 | 0.0109 | 0.0193 |
| 5.74 to 6.46 | 0.1297 | 0.0995 | 0.0117 | 0.0091 | 0.0094 |
| 6.46 to 7.18 | 0.1834 | 0.1595 | 0.0081 | 0.0059 | 0.0100 |
| 7.18 to 7.90 | 0.1661 | 0.1471 | 0.0057 | 0.0051 | 0.0082 |
| 7.90 to 8.61 | 0.0974 | 0.0821 | 0.0060 | 0.0039 | 0.0054 |
| 8.61 to 9.33 | 0.0436 | 0.0372 | 0.0020 | 0.0024 | 0.0021 |
| 9.33 to 10.05 | 0.1384 | 0.1292 | 0.0080 | 0.0005 | 0.0008 |
| 10.05 to 10.77 | 0.1922 | 0.1558 | 0.0338 | 0.0010 | 0.0016 |
| 10.77 to 11.49 | 0.1403 | 0.1036 | 0.0331 | 0.0012 | 0.0025 |
| 11.49 to 12.20 | 0.0976 | 0.0806 | 0.0133 | 0.0010 | 0.0028 |
| 12.20 to 12.92 | 0.0500 | 0.0456 | 0.0028 | 0.0003 | 0.0013 |
| 12.92 to 13.64 | 0.0481 | 0.0443 | 0.0026 | 0.0003 | 0.0009 |
| 13.64 to 14.36 | 0.0866 | 0.0817 | 0.0041 | 0.0001 | 0.0006 |
| 14.36 to 15.08 | 0.0725 | 0.0702 | 0.0016 | 0.0001 | 0.0006 |
| 15.08 to 15.79 | 0.0445 | 0.0427 | 0.0014 | 0.0001 | 0.0003 |
| 15.79 to 16.51 | 0.0428 | 0.0394 | 0.0031 | 0.0001 | 0.0002 |
| 16.51 to 17.23 | 0.0404 | 0.0359 | 0.0043 | 0.0000 | 0.0002 |
| 17.23 to 17.95 | 0.0497 | 0.0401 | 0.0095 | 0.0000 | 0.0001 |
| 17.95 to 18.66 | 0.0607 | 0.0477 | 0.0129 | 0.0000 | 0.0001 |
| 18.66 to 19.38 | 0.0565 | 0.0443 | 0.0120 | 0.0000 | 0.0001 |
| 19.38 to 20.10 | 0.0578 | 0.0471 | 0.0105 | 0.0001 | 0.0002 |
| 20.10 to 20.82 | 0.0794 | 0.0724 | 0.0067 | 0.0001 | 0.0002 |
| 20.82 to 21.54 | 0.0225 | 0.0199 | 0.0026 | 0.0000 | 0.0001 |

#### Heat capacity and entropy

With x = hν/kT, a mode adds k·x²eˣ/(eˣ − 1)² to the heat capacity, k[x/(eˣ − 1) − ln(1 − e⁻ˣ)] to the entropy, and hν/2 + kT ln(1 − e⁻ˣ) to the free energy. These are averaged over the mesh, and given per atom. The mean square frequency is 105.96 THz², which corresponds to a Debye temperature of (h/k)·√(5⟨ν²⟩/3) = 638 K.

| T (K) | Free energy (meV) | Energy (meV) | Entropy (k) | Cv (k) | Cv (J/(g K)) |
| --- | --- | --- | --- | --- | --- |
| 0 | 54.53 | 54.53 | 0.0000 | 0.0000 | 0.0000 |
| 30 | 54.47 | 54.69 | 0.0859 | 0.2114 | 0.0413 |
| 40 | 54.36 | 54.94 | 0.1672 | 0.3632 | 0.0710 |
| 50 | 54.17 | 55.32 | 0.2651 | 0.5203 | 0.1017 |
| 75 | 53.30 | 56.85 | 0.5480 | 0.8937 | 0.1746 |
| 100 | 51.80 | 59.13 | 0.8510 | 1.2195 | 0.2383 |
| 125 | 49.64 | 62.07 | 1.1536 | 1.4957 | 0.2922 |
| 150 | 46.84 | 65.54 | 1.4474 | 1.7263 | 0.3373 |
| 200 | 39.40 | 73.78 | 1.9950 | 2.0752 | 0.4055 |
| 250 | 29.73 | 83.27 | 2.4852 | 2.3127 | 0.4519 |
| 300 | 18.06 | 93.60 | 2.9222 | 2.4760 | 0.4838 |
| 350 | 4.61 | 104.53 | 3.3130 | 2.5906 | 0.5062 |
| 400 | −10.43 | 115.88 | 3.6646 | 2.6730 | 0.5223 |
| 450 | −26.92 | 127.54 | 3.9831 | 2.7337 | 0.5341 |
| 500 | −44.72 | 139.42 | 4.2736 | 2.7794 | 0.5430 |
| 600 | −83.81 | 163.66 | 4.7864 | 2.8421 | 0.5553 |
| 700 | −127.01 | 188.34 | 5.2277 | 2.8818 | 0.5631 |
| 800 | −173.75 | 213.29 | 5.6144 | 2.9084 | 0.5682 |
| 900 | −223.64 | 238.44 | 5.9580 | 2.9270 | 0.5719 |
| 1000 | −276.34 | 263.72 | 6.2672 | 2.9405 | 0.5745 |

#### Stiffness

The cell was strained by ±0.6% in each of the six Voigt directions, with shears as engineering strains, and its atoms were relaxed each time. x, y and z are the Cartesian axes in which the conventional cell's unit vectors are a = (1.000, 0.000, 0.000), b = (−0.296, 0.955, 0.000), c = (−0.007, −0.095, 0.995). Stresses are in GPa, and positive in tension.

| Strain | xx | yy | zz | yz | xz | xy | Energy (meV/atom) | Largest shift (Å) |
| --- | --- | --- | --- | --- | --- | --- | --- | --- |
| +xx | 0.259 | 0.138 | −0.010 | 0.002 | −0.023 | 0.011 | 0.071 | 0.045 |
| −xx | −0.253 | −0.138 | 0.007 | 0.000 | 0.023 | −0.013 | 0.071 | 0.044 |
| +yy | 0.134 | 0.356 | 0.072 | 0.023 | −0.004 | −0.001 | 0.093 | 0.030 |
| −yy | −0.143 | −0.370 | −0.079 | −0.025 | 0.004 | 0.001 | 0.099 | 0.028 |
| +zz | −0.017 | 0.063 | 0.463 | −0.006 | 0.006 | −0.012 | 0.125 | 0.048 |
| −zz | −0.003 | −0.086 | −0.564 | −0.004 | −0.004 | 0.012 | 0.147 | 0.033 |
| +yz | 0.001 | 0.024 | −0.003 | 0.159 | −0.002 | −0.004 | 0.045 | 0.016 |
| −yz | −0.002 | −0.024 | −0.002 | −0.160 | 0.002 | 0.003 | 0.046 | 0.016 |
| +xz | −0.021 | −0.004 | 0.006 | −0.003 | 0.197 | 0.004 | 0.055 | 0.015 |
| −xz | 0.024 | 0.004 | −0.004 | 0.002 | −0.198 | −0.006 | 0.055 | 0.013 |
| +xy | 0.012 | −0.003 | −0.012 | −0.002 | 0.005 | 0.274 | 0.075 | 0.019 |
| −xy | −0.013 | −0.001 | 0.012 | 0.005 | −0.006 | −0.275 | 0.076 | 0.020 |

Each column of the stiffness is the difference between two such stresses over 0.012. So C₁₁ = (0.259 − (−0.253))/0.012 = 42.6 GPa. Making the matrix symmetric and giving it the relaxed structure's symmetry changes no entry by more than 0.1 GPa.

| C (GPa) | xx | yy | zz | yz | xz | xy |
| --- | --- | --- | --- | --- | --- | --- |
| xx | 42.6 | 23.0 | −1.3 | 0.2 | −3.8 | 2.0 |
| yy | 23.0 | 60.5 | 12.5 | 4.0 | −0.7 | −0.1 |
| zz | −1.3 | 12.5 | 85.6 | −0.1 | 0.8 | −2.0 |
| yz | 0.2 | 4.0 | −0.1 | 26.6 | −0.4 | −0.6 |
| xz | −3.8 | −0.7 | 0.8 | −0.4 | 33.0 | 0.9 |
| xy | 2.0 | −0.1 | −2.0 | −0.6 | 0.9 | 45.8 |

Its least eigenvalue is 23.4 GPa, so it resists every strain. Its inverse is the compliance S, and one over the sum of S's upper left nine entries is the static bulk modulus under even pressure, 26.3 GPa.

#### Grüneisen parameters

The force constants were calculated again in each of the twelve strained cells. A mode with eigenvector e and angular frequency ω then has γᵢ = −⟨e|∂D/∂εᵢ|e⟩/(2ω²) = −∂ln ω/∂εᵢ, where D is the dynamical matrix, and its volume parameter is the mean of γ along x, y and z. The optical modes at Γ are these. Modes within 0.005 THz share their mean. No separate long-range electric term is added to the phonons, so the splitting of longitudinal from transverse optical modes is missing at Γ and rough near it.

| Mode | THz | Mostly | γ xx | γ yy | γ zz | γ volume |
| --- | --- | --- | --- | --- | --- | --- |
| 4 | 1.27 | F 37% | 0.81 | 0.71 | 1.25 | 0.92 |
| 5 | 1.30 | Yb 36% | 0.19 | 0.36 | −0.03 | 0.17 |
| 6 | 1.51 | F 36% | 2.31 | 2.94 | 12.15 | 5.80 |
| 7 | 1.69 | F 40% | −0.16 | 0.58 | 0.29 | 0.23 |
| 8 | 1.77 | Yb 38% | 2.19 | 2.54 | 3.75 | 2.83 |
| 9 | 1.91 | F 55% | 3.24 | 1.71 | 2.42 | 2.45 |
| 10 | 2.02 | F 67% | 1.91 | 2.33 | 2.19 | 2.14 |
| 11 | 2.14 | F 48% | 1.24 | 0.93 | 3.00 | 1.72 |
| 12 | 2.19 | F 62% | 0.34 | 1.54 | 1.38 | 1.09 |
| 13 | 2.33 | F 45% | 0.16 | 0.26 | −0.68 | −0.09 |
| 14 | 2.48 | F 66% | 1.48 | 1.90 | 2.60 | 2.00 |
| 15 | 2.55 | F 63% | 0.72 | −0.06 | 1.26 | 0.64 |
| 16 | 2.63 | F 58% | 0.56 | −0.38 | 0.64 | 0.27 |
| 17 | 2.71 | F 61% | 0.37 | 0.43 | 1.77 | 0.86 |
| 18 | 2.75 | F 71% | −0.19 | 0.80 | 1.23 | 0.61 |
| 19 | 2.84 | F 64% | 1.19 | 0.60 | 1.06 | 0.95 |
| 20 | 2.97 | F 68% | 0.17 | 0.47 | 0.50 | 0.38 |
| 21 | 3.06 | F 65% | 0.66 | 0.77 | 0.71 | 0.71 |
| 22 | 3.12 | F 55% | 0.47 | 0.96 | 3.78 | 1.74 |
| 23 | 3.16 | F 59% | 0.91 | 1.18 | 0.21 | 0.77 |
| 24 | 3.21 | F 53% | 0.57 | 1.53 | 0.88 | 0.99 |
| 25 | 3.28 | F 53% | −0.11 | 1.20 | 0.87 | 0.65 |
| 26 | 3.35 | F 64% | 0.92 | 1.65 | 1.41 | 1.33 |
| 27 | 3.42 | F 73% | 0.23 | 0.93 | 1.08 | 0.75 |
| 28 | 3.47 | F 68% | 0.79 | 1.63 | 0.81 | 1.08 |
| 29 | 3.54 | F 67% | −0.56 | 0.92 | 0.84 | 0.40 |
| 30 | 3.64 | F 62% | 0.44 | 0.75 | 0.52 | 0.57 |
| 31 | 3.74 | F 49% | 0.12 | 0.94 | 1.83 | 0.96 |
| 32 | 3.74 | F 56% | 0.06 | 0.40 | 0.39 | 0.28 |
| 33 | 3.89 | F 68% | 0.50 | 0.94 | 0.99 | 0.81 |
| 34 | 3.92 | F 70% | 0.75 | 1.57 | 1.56 | 1.29 |
| 35 | 3.99 | F 71% | −0.99 | 0.35 | 1.31 | 0.23 |
| 36 | 4.03 | F 73% | 0.31 | 1.02 | 0.60 | 0.64 |
| 37 | 4.09 | F 70% | 0.24 | 1.04 | 0.69 | 0.66 |
| 38 | 4.13 | F 60% | 0.88 | 1.68 | 1.57 | 1.37 |
| 39 | 4.32 | F 64% | 0.42 | 1.25 | 1.14 | 0.93 |
| 40 | 4.35 | F 52% | 0.65 | 1.17 | 0.85 | 0.89 |
| 41 | 4.44 | F 82% | 0.57 | 1.61 | 0.64 | 0.94 |
| 42 | 4.50 | F 64% | 1.39 | 0.81 | 0.94 | 1.05 |
| 43 | 4.58 | F 63% | 0.30 | 0.49 | 1.11 | 0.64 |
| 44 | 4.74 | F 69% | 0.88 | 1.03 | 1.14 | 1.02 |
| 45 | 4.85 | F 68% | 0.48 | 1.02 | 0.09 | 0.53 |
| 46 | 4.97 | F 72% | 1.81 | 1.25 | 1.65 | 1.57 |
| 47 | 4.98 | F 56% | 0.66 | 1.02 | 0.37 | 0.68 |
| 48 | 5.00 | F 40% | −0.15 | 0.72 | −0.01 | 0.19 |
| 49 | 5.19 | F 66% | 0.91 | 1.22 | 0.81 | 0.98 |
| 50 | 5.34 | F 79% | 0.21 | 0.86 | 0.81 | 0.63 |
| 51 | 5.37 | F 76% | 0.87 | 1.09 | 1.68 | 1.22 |
| 52 | 5.45 | F 63% | 0.66 | 0.98 | 1.30 | 0.98 |
| 53 | 5.48 | F 83% | 0.83 | 0.84 | 2.13 | 1.27 |
| 54 | 5.55 | F 83% | 0.56 | 0.88 | 0.80 | 0.75 |
| 55 | 5.57 | F 75% | 0.64 | 0.52 | 0.80 | 0.65 |
| 56 | 5.68 | F 62% | 0.56 | 0.30 | 1.02 | 0.63 |
| 57 | 5.88 | F 71% | 0.72 | 0.96 | 1.46 | 1.05 |
| 58 | 5.99 | F 74% | 0.26 | 0.63 | 0.97 | 0.62 |
| 59 | 6.21 | F 85% | −0.03 | 0.66 | 0.53 | 0.39 |
| 60 | 6.38 | F 67% | 1.10 | 1.07 | 0.57 | 0.91 |
| 61 | 6.41 | F 74% | 0.49 | 0.94 | 0.63 | 0.69 |
| 62 | 6.47 | F 89% | 0.55 | 0.55 | 1.17 | 0.76 |
| 63 | 6.59 | F 89% | 0.60 | 0.64 | 1.23 | 0.82 |
| 64 | 6.64 | F 82% | 0.64 | 0.59 | 0.70 | 0.65 |
| 65 | 6.81 | F 89% | 0.35 | 0.82 | 1.11 | 0.76 |
| 66 | 6.82 | F 85% | 0.67 | 0.36 | 0.81 | 0.61 |
| 67 | 6.93 | F 88% | 0.59 | 0.71 | 0.40 | 0.57 |
| 68 | 6.96 | F 83% | 0.45 | 0.59 | 0.30 | 0.44 |
| 69 | 7.02 | F 82% | 0.42 | 0.28 | 0.53 | 0.41 |
| 70 | 7.09 | F 85% | 0.79 | 0.38 | 0.87 | 0.68 |
| 71 | 7.12 | F 86% | 0.28 | 0.67 | 0.21 | 0.39 |
| 72 | 7.14 | F 89% | 0.64 | 0.31 | 0.65 | 0.53 |
| 73 | 7.39 | F 93% | 1.01 | 0.40 | 0.76 | 0.72 |
| 74 | 7.45 | F 93% | 0.41 | 0.31 | 0.24 | 0.32 |
| 75 | 7.49 | F 90% | 0.89 | 0.52 | 0.69 | 0.70 |
| 76 | 7.54 | F 92% | 1.04 | 0.61 | 0.52 | 0.72 |
| 77 | 7.60 | F 88% | 0.26 | 0.48 | 0.33 | 0.36 |
| 78 | 7.70 | F 79% | 0.57 | 0.54 | 0.91 | 0.67 |
| 79 | 7.77 | F 82% | 0.77 | 0.43 | 0.64 | 0.62 |
| 80 | 8.01 | F 80% | 0.94 | 0.34 | 0.45 | 0.58 |
| 81 | 8.23 | F 82% | 0.95 | 0.33 | 0.52 | 0.60 |
| 82 | 8.29 | F 87% | 0.99 | 0.62 | 0.62 | 0.74 |
| 83 | 8.34 | F 87% | 1.35 | 0.42 | 0.51 | 0.76 |
| 84 | 8.48 | F 86% | 1.36 | 0.20 | 0.13 | 0.56 |
| 85 | 8.95 | F 89% | 1.16 | 0.23 | 0.52 | 0.64 |
| 86 | 9.16 | F 94% | 1.12 | 0.20 | 0.70 | 0.68 |
| 87 | 9.60 | F 98% | 0.18 | 0.12 | 0.44 | 0.24 |
| 88 | 9.65 | F 97% | 0.36 | 0.18 | 0.36 | 0.30 |
| 89 | 9.79 | F 94% | −0.06 | 0.21 | 0.18 | 0.11 |
| 90 | 9.90 | F 90% | 0.39 | 0.36 | 0.19 | 0.32 |
| 91 | 9.98 | F 85% | 0.27 | 0.32 | 0.28 | 0.29 |
| 92 | 10.03 | F 89% | 0.33 | 0.30 | 0.27 | 0.30 |
| 93 | 10.10 | F 90% | 0.26 | 0.24 | 0.31 | 0.27 |
| 94 | 10.13 | F 87% | 0.38 | 0.53 | 0.50 | 0.47 |
| 95 | 10.22 | F 82% | 0.40 | 0.51 | 0.27 | 0.39 |
| 96 | 10.34 | F 87% | 0.59 | 0.55 | 0.37 | 0.50 |
| 97 | 10.38 | F 68% | 0.21 | 0.45 | −0.01 | 0.22 |
| 98 | 10.43 | F 82% | 0.44 | 0.27 | 0.59 | 0.43 |
| 99 | 10.47 | F 74% | 0.23 | 0.23 | 0.37 | 0.28 |
| 100 | 10.48 | F 75% | 0.12 | 0.23 | 0.24 | 0.20 |
| 101 | 10.53 | F 78% | 0.35 | 0.40 | 0.69 | 0.48 |
| 102 | 10.62 | F 66% | 0.12 | 0.57 | 0.21 | 0.30 |
| 103 | 10.68 | F 82% | 0.44 | 0.47 | 0.49 | 0.46 |
| 104 | 10.77 | F 76% | 0.43 | 0.31 | 0.43 | 0.39 |
| 105 | 10.88 | F 78% | 0.27 | 0.31 | 0.34 | 0.31 |
| 106 | 10.92 | F 78% | 0.27 | 0.36 | 0.40 | 0.34 |
| 107 | 11.00 | F 77% | 0.21 | 0.22 | 0.32 | 0.25 |
| 108 | 11.04 | F 73% | 0.29 | 0.26 | 0.43 | 0.33 |
| 109 | 11.30 | F 81% | 0.26 | 0.40 | 0.75 | 0.47 |
| 110 | 11.45 | F 89% | −0.08 | 0.42 | 0.25 | 0.20 |
| 111 | 11.52 | F 81% | 0.10 | 0.29 | 0.67 | 0.35 |
| 112 | 11.62 | F 85% | −0.13 | 0.29 | 0.26 | 0.14 |
| 113 | 11.67 | F 80% | 0.10 | 0.36 | 0.29 | 0.25 |
| 114 | 11.75 | F 76% | 0.14 | 0.22 | 0.35 | 0.24 |
| 115 | 12.12 | F 96% | 0.36 | 1.20 | −0.24 | 0.44 |
| 116 | 12.15 | F 95% | −0.20 | 0.94 | 0.15 | 0.30 |
| 117 | 12.54 | F 89% | −0.18 | −0.03 | −0.16 | −0.12 |
| 118 | 13.00 | F 93% | −0.06 | 0.39 | 0.09 | 0.14 |
| 119 | 13.05 | F 86% | −0.30 | −0.28 | 0.35 | −0.08 |
| 120 | 13.39 | F 88% | 0.32 | −0.21 | 0.50 | 0.20 |
| 121 | 13.69 | F 94% | 0.26 | 0.17 | 0.13 | 0.18 |
| 122 | 13.70 | F 98% | 0.59 | 0.50 | 0.53 | 0.54 |
| 123 | 13.83 | F 97% | 0.63 | 0.82 | 0.34 | 0.60 |
| 124 | 14.39 | F 95% | 0.35 | 0.58 | 0.35 | 0.43 |
| 125 | 14.46 | F 97% | 0.26 | 0.32 | 0.20 | 0.26 |
| 126 | 14.52 | F 95% | 0.45 | 0.77 | 0.17 | 0.46 |
| 127 | 14.96 | F 97% | 0.36 | 0.59 | 0.07 | 0.34 |
| 128 | 15.04 | F 99% | 0.48 | 0.82 | 0.23 | 0.51 |
| 129 | 15.36 | F 97% | 0.29 | 0.44 | 0.28 | 0.34 |
| 130 | 15.75 | F 95% | 0.28 | 0.14 | 0.66 | 0.36 |
| 131 | 15.91 | F 94% | 0.14 | 0.12 | 0.27 | 0.18 |
| 132 | 16.29 | F 92% | 0.07 | 0.15 | 0.51 | 0.24 |
| 133 | 16.61 | F 86% | −0.08 | −0.10 | 0.16 | −0.01 |
| 134 | 17.22 | F 86% | 0.49 | −0.07 | 0.27 | 0.23 |
| 135 | 17.77 | F 81% | 0.54 | 0.34 | 0.76 | 0.55 |
| 136 | 17.79 | F 80% | 0.52 | 0.78 | 0.33 | 0.54 |
| 137 | 17.93 | F 80% | 0.53 | 0.54 | 0.52 | 0.53 |
| 138 | 18.10 | F 80% | 0.34 | 0.39 | 0.49 | 0.41 |
| 139 | 18.54 | F 81% | 0.23 | 0.20 | 0.40 | 0.27 |
| 140 | 18.61 | F 80% | 0.39 | 0.72 | 0.26 | 0.45 |
| 141 | 18.90 | F 76% | −0.03 | 0.17 | 0.46 | 0.20 |
| 142 | 19.29 | F 78% | 0.31 | 0.25 | −0.15 | 0.14 |
| 143 | 19.35 | F 77% | −0.02 | 0.03 | 0.05 | 0.02 |
| 144 | 19.68 | F 83% | 0.39 | 0.35 | 0.11 | 0.28 |
| 145 | 19.81 | F 84% | 0.13 | 0.12 | 0.33 | 0.19 |
| 146 | 20.30 | F 99% | 0.32 | 0.40 | 0.32 | 0.34 |
| 147 | 20.43 | F 94% | 0.01 | 0.07 | 0.55 | 0.21 |
| 148 | 20.76 | F 84% | 0.12 | 0.22 | 0.76 | 0.37 |
| 149 | 20.80 | F 95% | 0.08 | 0.21 | 0.46 | 0.25 |
| 150 | 21.49 | F 83% | −0.30 | −0.07 | 0.21 | −0.05 |

Over the whole mesh, with the branches numbered by frequency at each wave vector:

| Branch | Range (THz) | Mean γ | Its standard deviation | Heat capacity at 300 K (k) | Mostly |
| --- | --- | --- | --- | --- | --- |
| 1 | 0.06 to 1.44 | 1.09 | 1.85 | 0.992 | F 33% |
| 2 | 0.23 to 1.65 | 0.50 | 1.81 | 0.997 | F 33% |
| 3 | 0.43 to 1.80 | 1.35 | 1.18 | 0.996 | Yb 33% |
| 4 | 0.94 to 1.88 | 1.61 | 0.91 | 0.995 | Yb 35% |
| 5 | 0.98 to 1.96 | 1.50 | 1.15 | 0.994 | Yb 36% |
| 6 | 1.44 to 2.05 | 1.73 | 1.27 | 0.993 | Yb 37% |
| 7 | 1.69 to 2.14 | 1.07 | 0.65 | 0.992 | F 39% |
| 8 | 1.78 to 2.23 | 0.98 | 0.67 | 0.991 | F 41% |
| 9 | 1.92 to 2.33 | 0.82 | 0.57 | 0.990 | F 44% |
| 10 | 1.99 to 2.39 | 0.78 | 0.59 | 0.989 | F 45% |
| 11 | 2.07 to 2.44 | 0.80 | 0.44 | 0.989 | F 44% |
| 12 | 2.18 to 2.52 | 0.74 | 0.42 | 0.988 | F 48% |
| 13 | 2.28 to 2.60 | 0.58 | 0.36 | 0.987 | F 49% |
| 14 | 2.39 to 2.67 | 0.68 | 0.33 | 0.986 | F 54% |
| 15 | 2.47 to 2.73 | 0.72 | 0.36 | 0.985 | F 54% |
| 16 | 2.56 to 2.84 | 0.67 | 0.36 | 0.985 | F 55% |
| 17 | 2.61 to 2.94 | 0.70 | 0.23 | 0.984 | F 58% |
| 18 | 2.71 to 3.00 | 0.70 | 0.30 | 0.983 | F 57% |
| 19 | 2.81 to 3.09 | 0.67 | 0.25 | 0.982 | F 59% |
| 20 | 2.88 to 3.16 | 0.66 | 0.24 | 0.981 | F 61% |
| 21 | 2.91 to 3.23 | 0.75 | 0.25 | 0.980 | F 60% |
| 22 | 3.00 to 3.29 | 0.71 | 0.28 | 0.979 | F 60% |
| 23 | 3.03 to 3.38 | 0.75 | 0.22 | 0.978 | F 63% |
| 24 | 3.07 to 3.43 | 0.69 | 0.19 | 0.977 | F 64% |
| 25 | 3.16 to 3.55 | 0.66 | 0.19 | 0.976 | F 65% |
| 26 | 3.24 to 3.63 | 0.69 | 0.20 | 0.975 | F 65% |
| 27 | 3.32 to 3.69 | 0.75 | 0.20 | 0.974 | F 66% |
| 28 | 3.41 to 3.80 | 0.83 | 0.19 | 0.973 | F 66% |
| 29 | 3.48 to 3.88 | 0.85 | 0.26 | 0.972 | F 65% |
| 30 | 3.51 to 3.94 | 0.78 | 0.19 | 0.971 | F 67% |
| 31 | 3.60 to 3.99 | 0.76 | 0.20 | 0.970 | F 67% |
| 32 | 3.68 to 4.05 | 0.86 | 0.23 | 0.969 | F 66% |
| 33 | 3.77 to 4.12 | 0.89 | 0.18 | 0.967 | F 67% |
| 34 | 3.87 to 4.17 | 0.85 | 0.25 | 0.966 | F 68% |
| 35 | 3.91 to 4.22 | 0.89 | 0.21 | 0.965 | F 69% |
| 36 | 4.01 to 4.30 | 0.95 | 0.24 | 0.964 | F 69% |
| 37 | 4.07 to 4.35 | 0.88 | 0.21 | 0.963 | F 68% |
| 38 | 4.13 to 4.43 | 0.87 | 0.18 | 0.962 | F 67% |
| 39 | 4.19 to 4.49 | 0.89 | 0.23 | 0.961 | F 69% |
| 40 | 4.33 to 4.55 | 0.75 | 0.16 | 0.959 | F 66% |
| 41 | 4.44 to 4.62 | 0.87 | 0.18 | 0.958 | F 68% |
| 42 | 4.50 to 4.69 | 0.77 | 0.16 | 0.956 | F 66% |
| 43 | 4.57 to 4.77 | 0.71 | 0.21 | 0.955 | F 67% |
| 44 | 4.67 to 4.90 | 0.79 | 0.17 | 0.953 | F 67% |
| 45 | 4.77 to 4.95 | 0.70 | 0.20 | 0.951 | F 64% |
| 46 | 4.89 to 5.02 | 0.85 | 0.21 | 0.949 | F 68% |
| 47 | 4.98 to 5.10 | 0.87 | 0.21 | 0.948 | F 68% |
| 48 | 5.04 to 5.24 | 0.78 | 0.18 | 0.946 | F 72% |
| 49 | 5.17 to 5.34 | 1.08 | 0.16 | 0.944 | F 74% |
| 50 | 5.22 to 5.38 | 1.07 | 0.18 | 0.942 | F 74% |
| 51 | 5.28 to 5.46 | 1.04 | 0.20 | 0.940 | F 73% |
| 52 | 5.40 to 5.54 | 0.86 | 0.17 | 0.939 | F 73% |
| 53 | 5.47 to 5.65 | 0.77 | 0.18 | 0.937 | F 73% |
| 54 | 5.53 to 5.70 | 0.67 | 0.11 | 0.935 | F 71% |
| 55 | 5.58 to 5.79 | 0.66 | 0.12 | 0.934 | F 74% |
| 56 | 5.67 to 5.86 | 0.68 | 0.10 | 0.932 | F 72% |
| 57 | 5.77 to 5.99 | 0.72 | 0.18 | 0.929 | F 74% |
| 58 | 5.96 to 6.17 | 0.58 | 0.09 | 0.926 | F 80% |
| 59 | 6.06 to 6.28 | 0.55 | 0.13 | 0.922 | F 80% |
| 60 | 6.13 to 6.38 | 0.62 | 0.09 | 0.920 | F 77% |
| 61 | 6.23 to 6.46 | 0.83 | 0.16 | 0.918 | F 76% |
| 62 | 6.38 to 6.55 | 0.57 | 0.14 | 0.915 | F 81% |
| 63 | 6.43 to 6.62 | 0.65 | 0.11 | 0.913 | F 84% |
| 64 | 6.56 to 6.69 | 0.62 | 0.08 | 0.911 | F 85% |
| 65 | 6.61 to 6.79 | 0.64 | 0.08 | 0.909 | F 88% |
| 66 | 6.69 to 6.88 | 0.65 | 0.10 | 0.907 | F 88% |
| 67 | 6.75 to 6.95 | 0.61 | 0.07 | 0.906 | F 88% |
| 68 | 6.79 to 7.00 | 0.62 | 0.08 | 0.904 | F 88% |
| 69 | 6.94 to 7.09 | 0.60 | 0.09 | 0.902 | F 87% |
| 70 | 7.00 to 7.17 | 0.59 | 0.08 | 0.899 | F 88% |
| 71 | 7.10 to 7.23 | 0.60 | 0.11 | 0.897 | F 88% |
| 72 | 7.15 to 7.30 | 0.59 | 0.09 | 0.895 | F 87% |
| 73 | 7.29 to 7.41 | 0.50 | 0.09 | 0.892 | F 89% |
| 74 | 7.34 to 7.47 | 0.52 | 0.09 | 0.890 | F 89% |
| 75 | 7.47 to 7.56 | 0.71 | 0.11 | 0.888 | F 91% |
| 76 | 7.51 to 7.62 | 0.64 | 0.15 | 0.886 | F 90% |
| 77 | 7.57 to 7.67 | 0.66 | 0.11 | 0.885 | F 89% |
| 78 | 7.62 to 7.78 | 0.60 | 0.10 | 0.883 | F 88% |
| 79 | 7.73 to 7.93 | 0.66 | 0.05 | 0.880 | F 85% |
| 80 | 7.92 to 8.07 | 0.73 | 0.06 | 0.874 | F 85% |
| 81 | 8.11 to 8.23 | 0.68 | 0.10 | 0.869 | F 84% |
| 82 | 8.24 to 8.44 | 0.67 | 0.14 | 0.864 | F 88% |
| 83 | 8.32 to 8.63 | 0.75 | 0.10 | 0.861 | F 83% |
| 84 | 8.46 to 8.72 | 0.63 | 0.08 | 0.858 | F 81% |
| 85 | 8.78 to 8.98 | 0.70 | 0.03 | 0.847 | F 83% |
| 86 | 9.09 to 9.21 | 0.63 | 0.02 | 0.839 | F 88% |
| 87 | 9.33 to 9.60 | 0.41 | 0.11 | 0.829 | F 96% |
| 88 | 9.39 to 9.69 | 0.42 | 0.10 | 0.827 | F 94% |
| 89 | 9.53 to 9.81 | 0.32 | 0.11 | 0.821 | F 93% |
| 90 | 9.66 to 9.90 | 0.26 | 0.09 | 0.819 | F 93% |
| 91 | 9.73 to 9.99 | 0.22 | 0.06 | 0.817 | F 93% |
| 92 | 9.79 to 10.03 | 0.26 | 0.04 | 0.814 | F 92% |
| 93 | 9.93 to 10.10 | 0.30 | 0.06 | 0.812 | F 93% |
| 94 | 10.04 to 10.17 | 0.30 | 0.07 | 0.808 | F 88% |
| 95 | 10.19 to 10.30 | 0.34 | 0.05 | 0.803 | F 89% |
| 96 | 10.29 to 10.39 | 0.36 | 0.08 | 0.800 | F 87% |
| 97 | 10.36 to 10.45 | 0.34 | 0.06 | 0.798 | F 81% |
| 98 | 10.40 to 10.50 | 0.32 | 0.06 | 0.796 | F 78% |
| 99 | 10.43 to 10.56 | 0.32 | 0.05 | 0.795 | F 78% |
| 100 | 10.50 to 10.60 | 0.29 | 0.04 | 0.793 | F 77% |
| 101 | 10.54 to 10.65 | 0.34 | 0.04 | 0.791 | F 77% |
| 102 | 10.60 to 10.74 | 0.36 | 0.03 | 0.789 | F 77% |
| 103 | 10.69 to 10.81 | 0.41 | 0.05 | 0.786 | F 76% |
| 104 | 10.77 to 10.92 | 0.41 | 0.05 | 0.783 | F 75% |
| 105 | 10.84 to 11.03 | 0.34 | 0.05 | 0.779 | F 73% |
| 106 | 10.93 to 11.11 | 0.35 | 0.04 | 0.777 | F 73% |
| 107 | 11.01 to 11.23 | 0.30 | 0.04 | 0.772 | F 72% |
| 108 | 11.04 to 11.35 | 0.32 | 0.04 | 0.769 | F 72% |
| 109 | 11.22 to 11.49 | 0.31 | 0.06 | 0.765 | F 73% |
| 110 | 11.43 to 11.56 | 0.39 | 0.08 | 0.760 | F 77% |
| 111 | 11.49 to 11.64 | 0.36 | 0.07 | 0.758 | F 75% |
| 112 | 11.58 to 11.72 | 0.25 | 0.04 | 0.755 | F 75% |
| 113 | 11.67 to 11.82 | 0.26 | 0.09 | 0.750 | F 89% |
| 114 | 11.76 to 12.08 | 0.12 | 0.07 | 0.745 | F 89% |
| 115 | 12.13 to 12.40 | 0.04 | 0.21 | 0.732 | F 93% |
| 116 | 12.16 to 12.48 | 0.15 | 0.14 | 0.730 | F 93% |
| 117 | 12.53 to 13.00 | −0.09 | 0.08 | 0.718 | F 89% |
| 118 | 12.98 to 13.25 | 0.06 | 0.08 | 0.703 | F 93% |
| 119 | 13.07 to 13.69 | 0.17 | 0.18 | 0.691 | F 93% |
| 120 | 13.42 to 13.84 | 0.16 | 0.07 | 0.681 | F 90% |
| 121 | 13.52 to 14.02 | 0.31 | 0.13 | 0.676 | F 94% |
| 122 | 13.70 to 14.16 | 0.48 | 0.10 | 0.670 | F 97% |
| 123 | 13.79 to 14.29 | 0.44 | 0.16 | 0.666 | F 95% |
| 124 | 14.15 to 14.44 | 0.39 | 0.08 | 0.657 | F 95% |
| 125 | 14.37 to 14.58 | 0.46 | 0.10 | 0.652 | F 97% |
| 126 | 14.51 to 14.85 | 0.42 | 0.07 | 0.644 | F 96% |
| 127 | 14.76 to 15.21 | 0.36 | 0.09 | 0.634 | F 97% |
| 128 | 14.96 to 15.52 | 0.35 | 0.08 | 0.626 | F 97% |
| 129 | 15.03 to 15.69 | 0.37 | 0.07 | 0.618 | F 96% |
| 130 | 15.13 to 16.14 | 0.32 | 0.08 | 0.605 | F 94% |
| 131 | 15.90 to 16.63 | 0.20 | 0.12 | 0.588 | F 92% |
| 132 | 16.15 to 17.00 | 0.18 | 0.09 | 0.578 | F 92% |
| 133 | 16.48 to 17.32 | 0.13 | 0.13 | 0.567 | F 89% |
| 134 | 16.95 to 17.71 | 0.20 | 0.05 | 0.552 | F 87% |
| 135 | 17.36 to 17.83 | 0.50 | 0.03 | 0.535 | F 80% |
| 136 | 17.48 to 17.93 | 0.51 | 0.05 | 0.532 | F 80% |
| 137 | 17.88 to 18.31 | 0.50 | 0.04 | 0.519 | F 79% |
| 138 | 18.12 to 18.44 | 0.41 | 0.06 | 0.511 | F 78% |
| 139 | 18.30 to 18.64 | 0.37 | 0.04 | 0.505 | F 78% |
| 140 | 18.55 to 18.88 | 0.16 | 0.20 | 0.496 | F 77% |
| 141 | 18.90 to 19.25 | 0.17 | 0.21 | 0.485 | F 78% |
| 142 | 19.00 to 19.46 | 0.17 | 0.11 | 0.480 | F 80% |
| 143 | 19.36 to 19.71 | 0.27 | 0.05 | 0.470 | F 80% |
| 144 | 19.60 to 19.92 | 0.24 | 0.03 | 0.461 | F 82% |
| 145 | 19.78 to 20.28 | 0.28 | 0.05 | 0.454 | F 83% |
| 146 | 20.03 to 20.48 | 0.30 | 0.03 | 0.446 | F 89% |
| 147 | 20.26 to 20.68 | 0.35 | 0.07 | 0.441 | F 92% |
| 148 | 20.36 to 20.75 | 0.21 | 0.09 | 0.437 | F 88% |
| 149 | 20.63 to 20.89 | 0.32 | 0.06 | 0.430 | F 96% |
| 150 | 21.08 to 21.53 | −0.08 | 0.01 | 0.414 | F 88% |

#### Expansion to first order

Warming at a fixed cell builds up a thermal pressure, positive in compression, whose slope with temperature is Σ c·γᵢ/V over the modes, where c is a mode's heat capacity. Letting the cell yield turns that into α = S·Σ c·γ/V. At 300 K, Cv = 2.4760 k per atom and V = 13.882 Å³ per atom, so Cv/V = 2.4625 MPa/K.

| Direction | γ, weighted by heat capacity | Thermal pressure's slope (MPa/K) | α (10⁻⁶/K) |
| --- | --- | --- | --- |
| xx | 0.491 | 1.208 | 23.32 |
| yy | 0.609 | 1.500 | 11.41 |
| zz | 0.739 | 1.820 | 19.93 |
| yz | 0.096 | 0.237 | 7.22 |
| xz | 0.062 | 0.153 | 7.15 |
| xy | 0.027 | 0.067 | 1.26 |

The first three add up to a volume coefficient of 54.7×10⁻⁶/K, and the shears are engineering strains. The tensor's principal values are 10.0, 18.6, 26.0×10⁻⁶/K. Zero-point motion alone swells the static cell by 0.99% in volume. The heat capacity at constant pressure adds T·V·α·C·α, which is 0.0255 k per atom at 300 K.

| T (K) | γ = αBV/Cv | α along a (10⁻⁶/K) | along b | along c | α volume | Volume over the static one (%) | Cp (J/(K mol of atoms)) |
| --- | --- | --- | --- | --- | --- | --- | --- |
| 30 | 0.858 | 0.99 | 1.91 | 3.49 | 6.87 | 0.992 | 1.758 |
| 40 | 0.817 | 2.47 | 3.01 | 5.17 | 11.23 | 1.001 | 3.021 |
| 50 | 0.794 | 4.22 | 4.04 | 6.74 | 15.63 | 1.014 | 4.329 |
| 75 | 0.753 | 8.74 | 6.11 | 10.02 | 25.46 | 1.066 | 7.443 |
| 100 | 0.716 | 12.56 | 7.56 | 12.43 | 33.04 | 1.140 | 10.167 |
| 125 | 0.684 | 15.46 | 8.66 | 14.19 | 38.71 | 1.230 | 12.481 |
| 150 | 0.658 | 17.63 | 9.51 | 15.51 | 42.97 | 1.332 | 14.420 |
| 200 | 0.621 | 20.50 | 10.75 | 17.29 | 48.75 | 1.563 | 17.367 |
| 250 | 0.598 | 22.23 | 11.55 | 18.40 | 52.33 | 1.816 | 19.391 |
| 300 | 0.583 | 23.32 | 12.09 | 19.12 | 54.66 | 2.084 | 20.798 |
| 350 | 0.574 | 24.05 | 12.46 | 19.62 | 56.24 | 2.361 | 21.801 |
| 400 | 0.567 | 24.56 | 12.73 | 19.97 | 57.35 | 2.646 | 22.535 |
| 450 | 0.562 | 24.92 | 12.92 | 20.23 | 58.15 | 2.934 | 23.088 |
| 500 | 0.559 | 25.19 | 13.07 | 20.42 | 58.75 | 3.227 | 23.516 |
| 600 | 0.554 | 25.56 | 13.26 | 20.68 | 59.56 | 3.819 | 24.132 |
| 700 | 0.551 | 25.78 | 13.39 | 20.84 | 60.07 | 4.417 | 24.555 |
| 800 | 0.549 | 25.93 | 13.47 | 20.95 | 60.41 | 5.020 | 24.869 |
| 900 | 0.548 | 26.04 | 13.53 | 21.03 | 60.65 | 5.625 | 25.115 |

Under 30 K the mesh is too coarse for the few modes that count. By 1000 K the strain from warming has passed 1.7% in the mean or 3% in one direction, and a theory of first order gives no value.

#### The quasi-harmonic approximation over volume

At each of these volumes the cell's shape and the atoms were relaxed in the static potential, and the phonons were calculated again. Energies are in meV per atom, the static one being measured from the static minimum.

| Change (%) | Volume (Å³/atom) | Static energy | Static pressure (GPa) | Lowest mode (THz) | Mean (THz) | Phonons' free energy at 0 K | 300 K | 600 K | 900 K | In the fit |
| --- | --- | --- | --- | --- | --- | --- | --- | --- | --- | --- |
| −3.5 | 13.396 | 1.47 | 0.987 | 0.01i | 8.917 | 55.31 | 19.58 | −81.05 | −219.58 | no |
| −2.0 | 13.605 | 0.48 | 0.550 | 0.07i | 8.861 | 54.97 | 18.93 | −82.23 | −221.32 | no |
| −1.0 | 13.743 | 0.12 | 0.272 | 0.04i | 8.826 | 54.75 | 18.50 | −83.00 | −222.45 | no |
| 0.0 | 13.882 | 0.00 | 0.000 | 0.05 | 8.790 | 54.53 | 18.06 | −83.81 | −223.64 | no |
| 1.0 | 14.021 | 0.11 | −0.250 | 0.03 | 8.754 | 54.31 | 17.58 | −84.69 | −224.94 | no |
| 2.0 | 14.160 | 0.42 | −0.468 | 0.05 | 8.722 | 54.11 | 17.14 | −85.51 | −226.15 | no |
| 3.5 | 14.368 | 1.20 | −0.704 | 0.06 | 8.678 | 53.83 | 16.47 | −86.77 | −228.01 | no |
| 5.0 | 14.576 | 2.26 | −0.963 | 0.06 | 8.639 | 53.59 | 16.02 | −87.59 | −229.22 | no |
| 7.0 | 14.854 | 4.18 | −1.271 | 0.06i | 8.581 | 53.23 | 15.12 | −89.27 | −231.70 | no |
| 9.5 | 15.201 | 7.30 | −1.548 | 0.17i | 8.526 | 52.89 | 14.19 | −91.03 | −234.32 | no |

Modes that are imaginary or under 0.1 THz are left out of the sums, and take their entropy with them. So the fit uses the longest run of volumes round the static one in which a real lowest mode keeps a third of its frequency, the share that is left out changes by under 0.05%, the cell relaxed, and the results lie on smooth curves.

Fewer than five volumes remain, or the least free energy lies outside them even at 0 K, so this route gives no value.

#### Error bars

The first-order calculation was repeated with a supercell of 1400 atoms, a mesh of 8×6×2 and strains of ±1.0%. Its lowest mode is 0.31 THz. At 300 K the two runs give the following.

| Run | α along a (10⁻⁶/K) | along b | along c | α volume | γ = αBV/Cv | Static B (GPa) | Cp (J/(K mol of atoms)) | Entropy (J/(K mol of atoms)) |
| --- | --- | --- | --- | --- | --- | --- | --- | --- |
| Main | 23.32 | 12.09 | 19.12 | 54.66 | 0.58 | 26.28 | 20.80 | 24.30 |
| Repeated | 23.62 | 12.11 | 18.45 | 54.18 | 0.58 | 26.17 | 20.79 | 24.31 |

| Value | Source | Arithmetic | Change |
| --- | --- | --- | --- |
| Volume expansion, first order (10⁻⁶/K) | supercell, mesh and strain | 54.18 − 54.66 | −0.48 |
| Grüneisen parameter, αBV/Cv | supercell, mesh and strain | 0.58 − 0.58 | 0.00 |
| Cp (J/(K mol of atoms)) | supercell, mesh and strain | 20.79 − 20.80 | −0.01 |
| Cp (J/(K mol of atoms)) | the expansion's bar | 2 × 0.48/54.66 × 0.21, which is Cp − Cv | 0.00 |
| Vibrational entropy (J/(K mol of atoms)) | supercell, mesh and strain | 24.31 − 24.30 | 0.01 |
| Static bulk modulus (GPa) | supercell, mesh and strain | 26.17 − 26.28 | −0.11 |

A value's bar is the root of the sum of the squares of its changes, and at least one in the last place that is printed.

### Ordering F1-4

The ordering (P1, 50 atoms) was taken from DFT and relaxed again in the learned potential, since phonons need a structure at rest in the forces that are used. Its volume went from 13.468 to 13.967 Å³ per atom, a change of 3.7%, and the furthest that an atom moved within the cell was 0.265 Å. The conventional cell is then a = 5.246, b = 8.886 and c = 15.768 Å, with α = 95.8°, β = 90.0° and γ = 107.2°.

The force constants come from moving each of the 50 atoms of the primitive cell by ±0.02 Å along three axes, in a supercell of 3100 atoms whose shortest repeat is 37.4 Å. On a mesh of 12×8×4 wave vectors, which avoids Γ, the frequencies reach 21.77 THz and average 8.80 THz. As interpolated, the lowest is imaginary, at 0.09i THz, and the 0.00% of the modes that are imaginary or under 0.1 THz are left out of every sum.

The softest interpolated modes were calculated again in supercells that hold their wave vectors, which are given in the conventional cell's reciprocal axes.

| q | Atoms in the supercell | Lowest mode as interpolated (THz) | Calculated directly (THz) |
| --- | --- | --- | --- |
| (−1/21, 1/21, −1/7) | 1050 | 0.18i | 0.29 |

The mesh's modes are spread as follows, per atom of the crystal. Each mode is divided among the elements by their shares of its kinetic energy.

| Frequency (THz) | All | F | Ge | La | Yb |
| --- | --- | --- | --- | --- | --- |
| 0.00 to 0.73 | 0.0044 | 0.0015 | 0.0009 | 0.0006 | 0.0014 |
| 0.73 to 1.45 | 0.0519 | 0.0174 | 0.0101 | 0.0076 | 0.0167 |
| 1.45 to 2.18 | 0.1159 | 0.0432 | 0.0247 | 0.0102 | 0.0378 |
| 2.18 to 2.90 | 0.1849 | 0.0931 | 0.0310 | 0.0158 | 0.0451 |
| 2.90 to 3.63 | 0.1999 | 0.1247 | 0.0313 | 0.0166 | 0.0273 |
| 3.63 to 4.36 | 0.2059 | 0.1402 | 0.0281 | 0.0162 | 0.0214 |
| 4.36 to 5.08 | 0.1756 | 0.1191 | 0.0216 | 0.0120 | 0.0228 |
| 5.08 to 5.81 | 0.1805 | 0.1289 | 0.0171 | 0.0142 | 0.0204 |
| 5.81 to 6.53 | 0.1186 | 0.0936 | 0.0114 | 0.0052 | 0.0085 |
| 6.53 to 7.26 | 0.1946 | 0.1689 | 0.0091 | 0.0050 | 0.0116 |
| 7.26 to 7.98 | 0.1670 | 0.1456 | 0.0069 | 0.0063 | 0.0082 |
| 7.98 to 8.71 | 0.0806 | 0.0678 | 0.0050 | 0.0036 | 0.0042 |
| 8.71 to 9.44 | 0.0477 | 0.0425 | 0.0017 | 0.0016 | 0.0019 |
| 9.44 to 10.16 | 0.1524 | 0.1408 | 0.0098 | 0.0007 | 0.0011 |
| 10.16 to 10.89 | 0.1982 | 0.1578 | 0.0378 | 0.0008 | 0.0019 |
| 10.89 to 11.61 | 0.1411 | 0.1064 | 0.0304 | 0.0011 | 0.0033 |
| 11.61 to 12.34 | 0.0791 | 0.0662 | 0.0097 | 0.0010 | 0.0022 |
| 12.34 to 13.07 | 0.0426 | 0.0396 | 0.0014 | 0.0006 | 0.0010 |
| 13.07 to 13.79 | 0.0618 | 0.0564 | 0.0044 | 0.0002 | 0.0007 |
| 13.79 to 14.52 | 0.0958 | 0.0917 | 0.0033 | 0.0001 | 0.0007 |
| 14.52 to 15.24 | 0.0614 | 0.0593 | 0.0015 | 0.0001 | 0.0005 |
| 15.24 to 15.97 | 0.0375 | 0.0354 | 0.0018 | 0.0001 | 0.0002 |
| 15.97 to 16.69 | 0.0384 | 0.0357 | 0.0024 | 0.0001 | 0.0002 |
| 16.69 to 17.42 | 0.0474 | 0.0407 | 0.0065 | 0.0000 | 0.0002 |
| 17.42 to 18.15 | 0.0739 | 0.0584 | 0.0154 | 0.0000 | 0.0001 |
| 18.15 to 18.87 | 0.0391 | 0.0311 | 0.0080 | 0.0000 | 0.0000 |
| 18.87 to 19.60 | 0.0658 | 0.0530 | 0.0127 | 0.0001 | 0.0001 |
| 19.60 to 20.32 | 0.0578 | 0.0485 | 0.0090 | 0.0001 | 0.0001 |
| 20.32 to 21.05 | 0.0452 | 0.0428 | 0.0023 | 0.0000 | 0.0001 |
| 21.05 to 21.78 | 0.0348 | 0.0299 | 0.0048 | 0.0000 | 0.0001 |

#### Heat capacity and entropy

With x = hν/kT, a mode adds k·x²eˣ/(eˣ − 1)² to the heat capacity, k[x/(eˣ − 1) − ln(1 − e⁻ˣ)] to the entropy, and hν/2 + kT ln(1 − e⁻ˣ) to the free energy. These are averaged over the mesh, and given per atom. The mean square frequency is 106.08 THz², which corresponds to a Debye temperature of (h/k)·√(5⟨ν²⟩/3) = 638 K.

| T (K) | Free energy (meV) | Energy (meV) | Entropy (k) | Cv (k) | Cv (J/(g K)) |
| --- | --- | --- | --- | --- | --- |
| 0 | 54.57 | 54.57 | 0.0000 | 0.0000 | 0.0000 |
| 30 | 54.51 | 54.73 | 0.0843 | 0.2092 | 0.0409 |
| 40 | 54.41 | 54.98 | 0.1649 | 0.3608 | 0.0705 |
| 50 | 54.22 | 55.35 | 0.2623 | 0.5180 | 0.1012 |
| 75 | 53.36 | 56.88 | 0.5444 | 0.8917 | 0.1742 |
| 100 | 51.86 | 59.16 | 0.8468 | 1.2180 | 0.2380 |
| 125 | 49.71 | 62.09 | 1.1492 | 1.4944 | 0.2920 |
| 150 | 46.92 | 65.57 | 1.4427 | 1.7253 | 0.3371 |
| 200 | 39.50 | 73.80 | 1.9901 | 2.0744 | 0.4053 |
| 250 | 29.85 | 83.29 | 2.4802 | 2.3121 | 0.4517 |
| 300 | 18.21 | 93.62 | 2.9171 | 2.4755 | 0.4837 |
| 350 | 4.78 | 104.55 | 3.3078 | 2.5902 | 0.5061 |
| 400 | −10.24 | 115.90 | 3.6594 | 2.6727 | 0.5222 |
| 450 | −26.70 | 127.55 | 3.9778 | 2.7334 | 0.5341 |
| 500 | −44.48 | 139.43 | 4.2683 | 2.7792 | 0.5430 |
| 600 | −83.53 | 163.67 | 4.7810 | 2.8420 | 0.5553 |
| 700 | −126.67 | 188.34 | 5.2223 | 2.8817 | 0.5630 |
| 800 | −173.38 | 213.30 | 5.6090 | 2.9083 | 0.5682 |
| 900 | −223.22 | 238.45 | 5.9527 | 2.9269 | 0.5719 |
| 1000 | −275.87 | 263.73 | 6.2618 | 2.9404 | 0.5745 |

#### Stiffness

The cell was strained by ±0.6% in each of the six Voigt directions, with shears as engineering strains, and its atoms were relaxed each time. x, y and z are the Cartesian axes in which the conventional cell's unit vectors are a = (1.000, 0.000, 0.000), b = (−0.295, 0.955, 0.000), c = (0.000, −0.106, 0.994). Stresses are in GPa, and positive in tension.

| Strain | xx | yy | zz | yz | xz | xy | Energy (meV/atom) | Largest shift (Å) |
| --- | --- | --- | --- | --- | --- | --- | --- | --- |
| +xx | 0.241 | 0.132 | 0.029 | 0.032 | 0.000 | 0.000 | 0.067 | 0.054 |
| −xx | −0.234 | −0.132 | −0.030 | −0.033 | 0.000 | 0.000 | 0.066 | 0.054 |
| +yy | 0.129 | 0.354 | 0.111 | 0.033 | 0.000 | 0.000 | 0.097 | 0.026 |
| −yy | −0.136 | −0.365 | −0.116 | −0.038 | 0.000 | 0.000 | 0.099 | 0.025 |
| +zz | 0.027 | 0.110 | 0.633 | 0.036 | 0.000 | 0.000 | 0.171 | 0.022 |
| −zz | −0.031 | −0.116 | −0.667 | −0.042 | 0.000 | 0.000 | 0.173 | 0.024 |
| +yz | 0.032 | 0.036 | 0.038 | 0.163 | 0.000 | 0.000 | 0.046 | 0.010 |
| −yz | −0.032 | −0.036 | −0.041 | −0.164 | 0.000 | 0.000 | 0.047 | 0.010 |
| +xz | 0.001 | 0.000 | 0.001 | −0.002 | 0.194 | 0.014 | 0.051 | 0.011 |
| −xz | 0.001 | −0.001 | 0.001 | −0.002 | −0.194 | −0.014 | 0.051 | 0.011 |
| +xy | 0.001 | −0.002 | −0.001 | 0.000 | 0.014 | 0.282 | 0.078 | 0.018 |
| −xy | 0.000 | −0.002 | −0.001 | 0.000 | −0.014 | −0.282 | 0.078 | 0.018 |

Each column of the stiffness is the difference between two such stresses over 0.012. So C₁₁ = (0.241 − (−0.234))/0.012 = 39.6 GPa. Making the matrix symmetric and giving it the relaxed structure's symmetry changes no entry by more than 0.1 GPa.

| C (GPa) | xx | yy | zz | yz | xz | xy |
| --- | --- | --- | --- | --- | --- | --- |
| xx | 39.6 | 22.0 | 4.9 | 5.4 | 0.0 | 0.0 |
| yy | 22.0 | 59.9 | 18.9 | 6.0 | 0.0 | 0.0 |
| zz | 4.9 | 18.9 | 108.4 | 6.5 | 0.0 | 0.0 |
| yz | 5.4 | 6.0 | 6.5 | 27.2 | 0.0 | 0.0 |
| xz | 0.0 | 0.0 | 0.0 | 0.0 | 32.4 | 2.4 |
| xy | 0.0 | 0.0 | 0.0 | 0.0 | 2.4 | 47.0 |

Its least eigenvalue is 23.8 GPa, so it resists every strain. Its inverse is the compliance S, and one over the sum of S's upper left nine entries is the static bulk modulus under even pressure, 27.8 GPa.

#### Grüneisen parameters

The force constants were calculated again in each of the twelve strained cells. A mode with eigenvector e and angular frequency ω then has γᵢ = −⟨e|∂D/∂εᵢ|e⟩/(2ω²) = −∂ln ω/∂εᵢ, where D is the dynamical matrix, and its volume parameter is the mean of γ along x, y and z. The optical modes at Γ are these. Each tensor is given the relaxed structure's symmetry, since a supercell can have less. Modes within 0.005 THz share their mean. No separate long-range electric term is added to the phonons, so the splitting of longitudinal from transverse optical modes is missing at Γ and rough near it.

| Mode | THz | Mostly | γ xx | γ yy | γ zz | γ volume |
| --- | --- | --- | --- | --- | --- | --- |
| 4 | 1.26 | F 32% | 1.41 | 0.40 | 1.79 | 1.20 |
| 5 | 1.30 | F 40% | 0.27 | 1.10 | −1.46 | −0.03 |
| 6 | 1.61 | F 51% | 3.24 | 1.36 | 0.94 | 1.85 |
| 7 | 1.63 | F 40% | 0.34 | 0.47 | −0.22 | 0.20 |
| 8 | 1.77 | F 49% | 1.56 | 1.09 | 4.48 | 2.38 |
| 9 | 1.88 | F 57% | 0.99 | 2.32 | 1.30 | 1.54 |
| 10 | 2.06 | F 43% | 0.87 | 0.87 | 0.90 | 0.88 |
| 11 | 2.25 | F 55% | 2.64 | 1.28 | 0.80 | 1.57 |
| 12 | 2.35 | F 52% | 0.74 | 1.21 | 1.74 | 1.23 |
| 13 | 2.38 | Yb 51% | 0.38 | 0.56 | 2.31 | 1.08 |
| 14 | 2.42 | F 67% | 0.91 | 0.75 | −0.41 | 0.42 |
| 15 | 2.61 | F 69% | 1.83 | 0.72 | 1.76 | 1.44 |
| 16 | 2.61 | F 67% | 1.83 | 0.72 | 1.76 | 1.44 |
| 17 | 2.78 | F 66% | 0.05 | −0.12 | 0.96 | 0.30 |
| 18 | 2.85 | F 53% | 0.61 | 0.75 | 1.07 | 0.81 |
| 19 | 2.93 | F 62% | 0.84 | 0.54 | 1.39 | 0.93 |
| 20 | 2.95 | F 68% | 0.90 | 0.22 | 1.47 | 0.86 |
| 21 | 3.05 | F 56% | 0.72 | 1.06 | 0.55 | 0.78 |
| 22 | 3.05 | F 71% | 0.72 | 1.06 | 0.55 | 0.78 |
| 23 | 3.06 | F 53% | 1.17 | 0.99 | 2.79 | 1.65 |
| 24 | 3.20 | F 62% | −0.02 | 1.41 | 1.36 | 0.92 |
| 25 | 3.23 | F 65% | 0.63 | 1.04 | 2.68 | 1.45 |
| 26 | 3.29 | F 64% | 0.29 | 0.21 | 1.09 | 0.53 |
| 27 | 3.44 | F 76% | 0.10 | 2.04 | 0.34 | 0.83 |
| 28 | 3.49 | F 58% | 0.01 | 1.07 | 0.91 | 0.66 |
| 29 | 3.53 | F 56% | −1.59 | 0.39 | 1.21 | 0.00 |
| 30 | 3.57 | F 67% | −0.05 | 0.86 | 1.52 | 0.78 |
| 31 | 3.65 | F 68% | 0.29 | 0.61 | 4.30 | 1.73 |
| 32 | 3.72 | F 71% | 0.79 | 0.99 | 1.55 | 1.11 |
| 33 | 3.80 | La 41% | 0.28 | 0.93 | 0.95 | 0.72 |
| 34 | 3.84 | F 44% | −0.63 | 0.98 | 0.07 | 0.14 |
| 35 | 3.91 | F 85% | −0.48 | 1.17 | 0.46 | 0.39 |
| 36 | 4.01 | F 70% | 1.39 | 1.13 | 1.80 | 1.44 |
| 37 | 4.13 | F 64% | 0.49 | 1.20 | 0.61 | 0.77 |
| 38 | 4.22 | F 73% | 1.25 | 1.61 | 1.28 | 1.38 |
| 39 | 4.26 | F 81% | 0.89 | 1.51 | 0.77 | 1.06 |
| 40 | 4.34 | F 80% | 0.13 | 1.06 | 0.29 | 0.49 |
| 41 | 4.50 | F 56% | 0.74 | 0.96 | 0.85 | 0.85 |
| 42 | 4.50 | F 69% | 2.33 | 1.54 | 0.92 | 1.60 |
| 43 | 4.74 | F 71% | 1.04 | 1.18 | 0.55 | 0.92 |
| 44 | 4.85 | F 59% | 1.39 | 0.85 | 0.89 | 1.05 |
| 45 | 4.92 | F 56% | −0.08 | 0.80 | 0.05 | 0.25 |
| 46 | 4.92 | F 38% | −0.08 | 0.80 | 0.05 | 0.25 |
| 47 | 5.06 | F 61% | −0.02 | 1.06 | 0.39 | 0.48 |
| 48 | 5.11 | F 71% | 1.02 | 1.13 | 0.86 | 1.00 |
| 49 | 5.22 | F 74% | −0.06 | 0.73 | 0.39 | 0.35 |
| 50 | 5.24 | F 71% | 1.13 | 0.46 | 1.15 | 0.91 |
| 51 | 5.34 | F 83% | −0.05 | 0.27 | 1.05 | 0.42 |
| 52 | 5.43 | F 70% | 0.16 | 0.67 | 0.60 | 0.48 |
| 53 | 5.55 | F 69% | 1.25 | 0.66 | 1.38 | 1.09 |
| 54 | 5.55 | F 69% | 1.25 | 0.66 | 1.38 | 1.09 |
| 55 | 5.66 | F 73% | 0.48 | 0.77 | 0.70 | 0.65 |
| 56 | 5.72 | F 63% | 1.18 | 0.11 | 1.30 | 0.86 |
| 57 | 5.94 | F 83% | 0.43 | 0.62 | 1.83 | 0.96 |
| 58 | 5.97 | F 72% | 0.11 | 0.52 | 1.50 | 0.71 |
| 59 | 6.20 | F 79% | 0.19 | 0.64 | 0.39 | 0.41 |
| 60 | 6.40 | F 85% | 0.77 | 0.66 | 1.29 | 0.90 |
| 61 | 6.41 | F 68% | 0.30 | 0.91 | 0.36 | 0.53 |
| 62 | 6.54 | F 93% | 0.69 | 0.39 | 0.77 | 0.61 |
| 63 | 6.64 | F 79% | 0.76 | 0.59 | 0.59 | 0.65 |
| 64 | 6.69 | F 80% | 0.77 | 0.68 | 1.14 | 0.86 |
| 65 | 6.80 | F 88% | 0.56 | 0.60 | 0.18 | 0.45 |
| 66 | 6.86 | F 83% | 0.31 | 0.19 | 0.81 | 0.43 |
| 67 | 6.91 | F 94% | 0.72 | 0.59 | 0.92 | 0.74 |
| 68 | 7.01 | F 77% | 0.67 | 0.26 | 0.98 | 0.64 |
| 69 | 7.02 | F 92% | 0.52 | 0.59 | 0.34 | 0.48 |
| 70 | 7.06 | F 84% | 0.39 | 0.65 | 0.53 | 0.52 |
| 71 | 7.16 | F 88% | 0.37 | 0.43 | 1.01 | 0.60 |
| 72 | 7.33 | F 92% | 0.46 | 0.39 | 0.54 | 0.46 |
| 73 | 7.40 | F 91% | 0.76 | 0.39 | 0.32 | 0.49 |
| 74 | 7.44 | F 94% | 0.81 | 0.84 | 0.23 | 0.63 |
| 75 | 7.46 | F 88% | 1.00 | 0.43 | 0.60 | 0.68 |
| 76 | 7.59 | F 81% | 0.59 | 0.74 | 1.08 | 0.80 |
| 77 | 7.72 | F 80% | 1.10 | 0.70 | 1.04 | 0.94 |
| 78 | 7.73 | F 80% | 1.00 | 0.58 | 0.91 | 0.83 |
| 79 | 7.73 | F 85% | 1.00 | 0.58 | 0.91 | 0.83 |
| 80 | 7.95 | F 83% | 0.83 | −0.10 | 0.30 | 0.34 |
| 81 | 8.04 | F 86% | 1.02 | 0.36 | 0.85 | 0.74 |
| 82 | 8.19 | F 93% | 1.04 | 0.53 | 0.81 | 0.79 |
| 83 | 8.27 | F 76% | 1.31 | 0.21 | 0.41 | 0.64 |
| 84 | 8.30 | F 87% | 1.30 | 0.29 | 0.47 | 0.69 |
| 85 | 9.17 | F 93% | 1.21 | 0.15 | 0.79 | 0.71 |
| 86 | 9.25 | F 93% | 1.20 | 0.20 | 0.88 | 0.76 |
| 87 | 9.63 | F 97% | 0.38 | 0.19 | 0.27 | 0.28 |
| 88 | 9.66 | F 97% | 0.36 | 0.16 | 0.42 | 0.31 |
| 89 | 9.84 | F 95% | 0.15 | 0.22 | 0.20 | 0.19 |
| 90 | 9.89 | F 92% | 0.04 | 0.12 | 0.35 | 0.17 |
| 91 | 10.01 | F 90% | 0.43 | 0.28 | 0.43 | 0.38 |
| 92 | 10.05 | F 97% | 0.44 | 0.40 | 0.54 | 0.46 |
| 93 | 10.08 | F 80% | 0.34 | 0.49 | 0.40 | 0.41 |
| 94 | 10.11 | F 84% | 0.44 | 0.52 | 0.41 | 0.46 |
| 95 | 10.18 | F 76% | 0.21 | 0.25 | 0.53 | 0.33 |
| 96 | 10.25 | F 90% | 0.66 | 0.51 | 0.45 | 0.54 |
| 97 | 10.29 | F 84% | 0.56 | 0.40 | 0.44 | 0.46 |
| 98 | 10.37 | F 80% | 0.26 | 0.31 | 0.50 | 0.35 |
| 99 | 10.41 | F 73% | 0.12 | 0.21 | 0.17 | 0.17 |
| 100 | 10.41 | F 73% | 0.12 | 0.21 | 0.17 | 0.17 |
| 101 | 10.54 | F 65% | 0.10 | 0.65 | 0.25 | 0.33 |
| 102 | 10.56 | F 68% | 0.09 | 0.56 | 0.28 | 0.31 |
| 103 | 10.78 | F 82% | 0.53 | 0.42 | 0.38 | 0.44 |
| 104 | 10.85 | F 80% | 0.49 | 0.34 | 0.55 | 0.46 |
| 105 | 10.88 | F 81% | 0.30 | 0.29 | 0.53 | 0.37 |
| 106 | 10.99 | F 66% | 0.35 | 0.29 | 0.10 | 0.24 |
| 107 | 11.03 | F 74% | 0.17 | 0.27 | 0.33 | 0.26 |
| 108 | 11.10 | F 82% | 0.46 | 0.60 | 0.87 | 0.64 |
| 109 | 11.25 | F 84% | 0.39 | 0.54 | 1.37 | 0.77 |
| 110 | 11.40 | F 87% | 0.01 | 0.40 | 0.54 | 0.32 |
| 111 | 11.40 | F 86% | 0.01 | 0.40 | 0.54 | 0.32 |
| 112 | 11.47 | F 93% | −0.45 | 0.50 | 0.22 | 0.09 |
| 113 | 11.74 | F 72% | 0.44 | 0.36 | 0.47 | 0.42 |
| 114 | 11.79 | F 71% | 0.32 | 0.22 | 0.73 | 0.42 |
| 115 | 12.09 | F 95% | −0.22 | 0.97 | 0.36 | 0.37 |
| 116 | 12.11 | F 95% | −0.15 | 0.98 | 0.39 | 0.41 |
| 117 | 12.85 | F 93% | −0.13 | 0.36 | −0.08 | 0.05 |
| 118 | 12.92 | F 92% | −0.07 | 0.30 | −0.08 | 0.05 |
| 119 | 13.36 | F 88% | 0.34 | −0.19 | 0.63 | 0.26 |
| 120 | 13.37 | F 88% | 0.38 | −0.19 | 0.64 | 0.28 |
| 121 | 13.76 | F 98% | 0.76 | 0.55 | 0.80 | 0.70 |
| 122 | 13.79 | F 99% | 0.82 | 0.64 | 0.84 | 0.77 |
| 123 | 13.85 | F 91% | 0.30 | 0.31 | 0.50 | 0.37 |
| 124 | 14.38 | F 93% | 0.17 | 0.14 | 0.46 | 0.26 |
| 125 | 14.49 | F 97% | 0.23 | 0.49 | 0.54 | 0.42 |
| 126 | 14.72 | F 99% | 0.37 | 1.21 | 0.33 | 0.64 |
| 127 | 14.75 | F 99% | 0.56 | 1.28 | 0.33 | 0.72 |
| 128 | 14.99 | F 97% | 0.26 | 0.34 | 0.64 | 0.42 |
| 129 | 15.10 | F 96% | 0.13 | 0.57 | 0.56 | 0.42 |
| 130 | 15.64 | F 93% | 0.27 | 0.12 | 0.74 | 0.38 |
| 131 | 16.01 | F 94% | 0.14 | 0.07 | 0.53 | 0.24 |
| 132 | 16.21 | F 91% | 0.12 | 0.17 | 0.57 | 0.29 |
| 133 | 17.07 | F 85% | 0.38 | −0.15 | 0.29 | 0.17 |
| 134 | 17.21 | F 86% | 0.51 | −0.01 | 0.37 | 0.29 |
| 135 | 17.61 | F 81% | 0.68 | 0.47 | 0.63 | 0.59 |
| 136 | 17.62 | F 81% | 0.58 | 0.51 | 0.64 | 0.58 |
| 137 | 17.96 | F 79% | 0.18 | 0.16 | 0.63 | 0.32 |
| 138 | 17.96 | F 76% | 0.18 | 0.16 | 0.63 | 0.32 |
| 139 | 18.54 | F 79% | 0.41 | 0.81 | 0.52 | 0.58 |
| 140 | 18.55 | F 79% | 0.41 | 0.82 | 0.53 | 0.59 |
| 141 | 18.84 | F 83% | 0.31 | 0.25 | 0.64 | 0.40 |
| 142 | 19.37 | F 78% | 0.21 | 0.34 | 0.40 | 0.32 |
| 143 | 19.49 | F 79% | 0.17 | 0.17 | 0.38 | 0.24 |
| 144 | 19.65 | F 85% | 0.37 | 0.46 | 0.34 | 0.39 |
| 145 | 19.73 | F 83% | 0.30 | 0.25 | 0.55 | 0.37 |
| 146 | 20.30 | F 87% | 0.26 | 0.15 | 0.44 | 0.29 |
| 147 | 20.43 | F 96% | 0.23 | 0.33 | 0.58 | 0.38 |
| 148 | 20.44 | F 96% | 0.23 | 0.29 | 0.50 | 0.34 |
| 149 | 21.09 | F 91% | −0.32 | −0.05 | 0.57 | 0.07 |
| 150 | 21.79 | F 81% | −0.41 | −0.04 | 0.61 | 0.05 |

Over the whole mesh, with the branches numbered by frequency at each wave vector:

| Branch | Range (THz) | Mean γ | Its standard deviation | Heat capacity at 300 K (k) | Mostly |
| --- | --- | --- | --- | --- | --- |
| 1 | 0.09i to 1.47 | 0.42 | 0.74 | 0.992 | F 33% |
| 2 | 0.25 to 1.59 | 0.66 | 0.45 | 0.997 | Yb 33% |
| 3 | 0.43 to 1.86 | 0.54 | 0.46 | 0.996 | Yb 34% |
| 4 | 0.95 to 1.90 | 0.66 | 0.54 | 0.995 | Yb 34% |
| 5 | 1.08 to 2.00 | 0.61 | 0.49 | 0.994 | F 36% |
| 6 | 1.47 to 2.07 | 0.89 | 0.69 | 0.993 | F 38% |
| 7 | 1.63 to 2.21 | 0.79 | 0.60 | 0.992 | F 39% |
| 8 | 1.72 to 2.25 | 0.93 | 0.50 | 0.991 | F 39% |
| 9 | 1.91 to 2.35 | 0.80 | 0.42 | 0.990 | F 41% |
| 10 | 1.97 to 2.39 | 0.77 | 0.33 | 0.989 | F 41% |
| 11 | 2.15 to 2.45 | 0.71 | 0.32 | 0.988 | F 44% |
| 12 | 2.23 to 2.53 | 0.65 | 0.35 | 0.988 | F 47% |
| 13 | 2.28 to 2.60 | 0.71 | 0.26 | 0.987 | F 47% |
| 14 | 2.43 to 2.66 | 0.68 | 0.28 | 0.986 | F 50% |
| 15 | 2.51 to 2.72 | 0.75 | 0.34 | 0.985 | F 56% |
| 16 | 2.59 to 2.82 | 0.76 | 0.33 | 0.984 | F 58% |
| 17 | 2.67 to 2.92 | 0.58 | 0.25 | 0.983 | F 56% |
| 18 | 2.76 to 2.99 | 0.67 | 0.31 | 0.983 | F 56% |
| 19 | 2.83 to 3.09 | 0.86 | 0.24 | 0.982 | F 55% |
| 20 | 2.85 to 3.14 | 0.87 | 0.30 | 0.981 | F 58% |
| 21 | 2.91 to 3.29 | 0.79 | 0.22 | 0.980 | F 63% |
| 22 | 2.93 to 3.35 | 0.77 | 0.27 | 0.979 | F 64% |
| 23 | 2.97 to 3.41 | 0.74 | 0.25 | 0.978 | F 64% |
| 24 | 3.03 to 3.53 | 0.81 | 0.20 | 0.977 | F 64% |
| 25 | 3.11 to 3.64 | 0.77 | 0.22 | 0.976 | F 66% |
| 26 | 3.20 to 3.71 | 0.79 | 0.19 | 0.975 | F 67% |
| 27 | 3.31 to 3.78 | 0.77 | 0.22 | 0.974 | F 67% |
| 28 | 3.38 to 3.83 | 0.76 | 0.24 | 0.973 | F 64% |
| 29 | 3.45 to 3.90 | 0.87 | 0.27 | 0.972 | F 65% |
| 30 | 3.50 to 3.95 | 0.84 | 0.18 | 0.971 | F 65% |
| 31 | 3.67 to 4.03 | 0.77 | 0.36 | 0.969 | F 69% |
| 32 | 3.72 to 4.08 | 0.84 | 0.33 | 0.969 | F 68% |
| 33 | 3.77 to 4.14 | 0.98 | 0.31 | 0.968 | F 64% |
| 34 | 3.81 to 4.18 | 1.02 | 0.34 | 0.967 | F 64% |
| 35 | 3.89 to 4.26 | 0.85 | 0.21 | 0.965 | F 70% |
| 36 | 3.93 to 4.33 | 0.86 | 0.21 | 0.964 | F 70% |
| 37 | 4.10 to 4.38 | 0.81 | 0.14 | 0.962 | F 69% |
| 38 | 4.14 to 4.46 | 0.83 | 0.15 | 0.961 | F 70% |
| 39 | 4.23 to 4.53 | 0.79 | 0.16 | 0.960 | F 70% |
| 40 | 4.27 to 4.58 | 0.76 | 0.23 | 0.959 | F 69% |
| 41 | 4.41 to 4.67 | 0.91 | 0.30 | 0.957 | F 71% |
| 42 | 4.53 to 4.73 | 0.74 | 0.20 | 0.955 | F 67% |
| 43 | 4.67 to 4.84 | 0.72 | 0.20 | 0.953 | F 64% |
| 44 | 4.71 to 4.88 | 0.71 | 0.16 | 0.952 | F 64% |
| 45 | 4.81 to 4.98 | 0.72 | 0.17 | 0.951 | F 65% |
| 46 | 4.88 to 5.00 | 0.76 | 0.19 | 0.949 | F 69% |
| 47 | 4.98 to 5.12 | 0.85 | 0.21 | 0.947 | F 75% |
| 48 | 5.04 to 5.26 | 0.90 | 0.24 | 0.946 | F 75% |
| 49 | 5.12 to 5.34 | 0.82 | 0.16 | 0.944 | F 75% |
| 50 | 5.18 to 5.38 | 0.88 | 0.17 | 0.943 | F 75% |
| 51 | 5.31 to 5.46 | 0.79 | 0.14 | 0.940 | F 71% |
| 52 | 5.41 to 5.52 | 0.74 | 0.15 | 0.939 | F 71% |
| 53 | 5.49 to 5.59 | 0.67 | 0.16 | 0.937 | F 70% |
| 54 | 5.53 to 5.65 | 0.71 | 0.11 | 0.936 | F 72% |
| 55 | 5.62 to 5.76 | 0.69 | 0.07 | 0.934 | F 69% |
| 56 | 5.68 to 5.83 | 0.65 | 0.07 | 0.932 | F 67% |
| 57 | 5.92 to 6.06 | 0.65 | 0.17 | 0.928 | F 79% |
| 58 | 5.95 to 6.11 | 0.66 | 0.13 | 0.926 | F 79% |
| 59 | 6.02 to 6.30 | 0.50 | 0.10 | 0.923 | F 79% |
| 60 | 6.09 to 6.39 | 0.48 | 0.10 | 0.921 | F 77% |
| 61 | 6.33 to 6.51 | 0.61 | 0.15 | 0.917 | F 80% |
| 62 | 6.37 to 6.59 | 0.55 | 0.13 | 0.915 | F 82% |
| 63 | 6.50 to 6.65 | 0.56 | 0.09 | 0.912 | F 85% |
| 64 | 6.55 to 6.72 | 0.57 | 0.11 | 0.911 | F 84% |
| 65 | 6.64 to 6.87 | 0.57 | 0.07 | 0.908 | F 85% |
| 66 | 6.70 to 6.92 | 0.54 | 0.11 | 0.906 | F 87% |
| 67 | 6.83 to 6.98 | 0.69 | 0.10 | 0.904 | F 88% |
| 68 | 6.88 to 7.05 | 0.70 | 0.15 | 0.903 | F 88% |
| 69 | 6.98 to 7.14 | 0.67 | 0.09 | 0.900 | F 88% |
| 70 | 7.06 to 7.17 | 0.65 | 0.12 | 0.899 | F 88% |
| 71 | 7.15 to 7.28 | 0.61 | 0.09 | 0.896 | F 87% |
| 72 | 7.19 to 7.33 | 0.62 | 0.09 | 0.895 | F 87% |
| 73 | 7.30 to 7.42 | 0.53 | 0.10 | 0.892 | F 90% |
| 74 | 7.33 to 7.47 | 0.52 | 0.10 | 0.891 | F 90% |
| 75 | 7.45 to 7.62 | 0.85 | 0.13 | 0.888 | F 89% |
| 76 | 7.49 to 7.66 | 0.85 | 0.12 | 0.886 | F 88% |
| 77 | 7.58 to 7.72 | 0.83 | 0.08 | 0.884 | F 88% |
| 78 | 7.62 to 7.77 | 0.77 | 0.09 | 0.883 | F 83% |
| 79 | 7.75 to 7.93 | 0.77 | 0.08 | 0.879 | F 86% |
| 80 | 7.82 to 8.00 | 0.80 | 0.09 | 0.877 | F 83% |
| 81 | 8.04 to 8.22 | 0.66 | 0.10 | 0.870 | F 86% |
| 82 | 8.11 to 8.32 | 0.69 | 0.10 | 0.867 | F 87% |
| 83 | 8.24 to 8.51 | 0.71 | 0.05 | 0.864 | F 84% |
| 84 | 8.30 to 8.54 | 0.78 | 0.04 | 0.861 | F 79% |
| 85 | 9.15 to 9.23 | 0.71 | 0.03 | 0.838 | F 89% |
| 86 | 9.18 to 9.28 | 0.72 | 0.02 | 0.837 | F 88% |
| 87 | 9.39 to 9.65 | 0.44 | 0.10 | 0.827 | F 94% |
| 88 | 9.42 to 9.68 | 0.44 | 0.08 | 0.826 | F 94% |
| 89 | 9.60 to 9.86 | 0.38 | 0.09 | 0.820 | F 93% |
| 90 | 9.68 to 9.89 | 0.30 | 0.06 | 0.818 | F 93% |
| 91 | 9.75 to 10.02 | 0.31 | 0.07 | 0.816 | F 94% |
| 92 | 9.81 to 10.04 | 0.36 | 0.06 | 0.814 | F 93% |
| 93 | 9.98 to 10.12 | 0.26 | 0.06 | 0.810 | F 89% |
| 94 | 10.04 to 10.14 | 0.26 | 0.08 | 0.809 | F 90% |
| 95 | 10.16 to 10.24 | 0.39 | 0.05 | 0.805 | F 88% |
| 96 | 10.19 to 10.28 | 0.43 | 0.06 | 0.803 | F 89% |
| 97 | 10.27 to 10.42 | 0.30 | 0.06 | 0.800 | F 80% |
| 98 | 10.32 to 10.47 | 0.30 | 0.06 | 0.798 | F 82% |
| 99 | 10.42 to 10.53 | 0.28 | 0.05 | 0.796 | F 81% |
| 100 | 10.45 to 10.58 | 0.25 | 0.03 | 0.794 | F 77% |
| 101 | 10.55 to 10.63 | 0.32 | 0.04 | 0.792 | F 73% |
| 102 | 10.58 to 10.67 | 0.36 | 0.04 | 0.791 | F 72% |
| 103 | 10.76 to 10.84 | 0.48 | 0.05 | 0.784 | F 78% |
| 104 | 10.78 to 10.91 | 0.46 | 0.06 | 0.782 | F 76% |
| 105 | 10.86 to 11.10 | 0.40 | 0.07 | 0.778 | F 73% |
| 106 | 10.90 to 11.12 | 0.37 | 0.06 | 0.776 | F 71% |
| 107 | 11.05 to 11.27 | 0.40 | 0.06 | 0.770 | F 73% |
| 108 | 11.08 to 11.33 | 0.43 | 0.07 | 0.768 | F 73% |
| 109 | 11.26 to 11.51 | 0.52 | 0.15 | 0.764 | F 78% |
| 110 | 11.33 to 11.54 | 0.48 | 0.12 | 0.762 | F 78% |
| 111 | 11.44 to 11.65 | 0.30 | 0.07 | 0.757 | F 80% |
| 112 | 11.52 to 11.70 | 0.37 | 0.08 | 0.755 | F 80% |
| 113 | 11.71 to 11.79 | 0.34 | 0.05 | 0.751 | F 84% |
| 114 | 11.76 to 11.87 | 0.36 | 0.03 | 0.749 | F 80% |
| 115 | 12.09 to 12.42 | 0.20 | 0.11 | 0.732 | F 94% |
| 116 | 12.13 to 12.46 | 0.19 | 0.11 | 0.730 | F 93% |
| 117 | 12.86 to 13.21 | 0.09 | 0.04 | 0.704 | F 93% |
| 118 | 12.88 to 13.25 | 0.10 | 0.04 | 0.703 | F 92% |
| 119 | 13.38 to 13.71 | 0.20 | 0.06 | 0.684 | F 90% |
| 120 | 13.41 to 13.84 | 0.26 | 0.06 | 0.681 | F 90% |
| 121 | 13.76 to 14.05 | 0.59 | 0.09 | 0.674 | F 95% |
| 122 | 13.77 to 14.14 | 0.60 | 0.08 | 0.670 | F 97% |
| 123 | 13.86 to 14.20 | 0.50 | 0.11 | 0.666 | F 95% |
| 124 | 13.98 to 14.44 | 0.46 | 0.13 | 0.660 | F 95% |
| 125 | 14.32 to 14.63 | 0.53 | 0.08 | 0.653 | F 97% |
| 126 | 14.46 to 14.72 | 0.53 | 0.08 | 0.647 | F 97% |
| 127 | 14.73 to 15.28 | 0.50 | 0.11 | 0.634 | F 97% |
| 128 | 14.77 to 15.47 | 0.45 | 0.09 | 0.628 | F 96% |
| 129 | 14.95 to 15.71 | 0.40 | 0.06 | 0.618 | F 95% |
| 130 | 15.08 to 16.15 | 0.38 | 0.06 | 0.606 | F 94% |
| 131 | 15.90 to 16.62 | 0.36 | 0.06 | 0.588 | F 93% |
| 132 | 16.07 to 17.20 | 0.31 | 0.09 | 0.577 | F 92% |
| 133 | 16.83 to 17.37 | 0.19 | 0.05 | 0.558 | F 86% |
| 134 | 16.87 to 17.57 | 0.26 | 0.07 | 0.554 | F 86% |
| 135 | 17.35 to 17.72 | 0.51 | 0.05 | 0.538 | F 80% |
| 136 | 17.38 to 17.89 | 0.48 | 0.06 | 0.534 | F 80% |
| 137 | 17.92 to 18.10 | 0.40 | 0.07 | 0.523 | F 78% |
| 138 | 17.98 to 18.21 | 0.44 | 0.05 | 0.520 | F 78% |
| 139 | 18.32 to 18.80 | 0.50 | 0.04 | 0.501 | F 79% |
| 140 | 18.33 to 18.94 | 0.49 | 0.05 | 0.498 | F 80% |
| 141 | 18.84 to 19.32 | 0.37 | 0.03 | 0.483 | F 80% |
| 142 | 19.09 to 19.49 | 0.38 | 0.02 | 0.477 | F 80% |
| 143 | 19.35 to 19.63 | 0.34 | 0.04 | 0.471 | F 81% |
| 144 | 19.53 to 19.77 | 0.34 | 0.02 | 0.466 | F 81% |
| 145 | 19.67 to 20.20 | 0.38 | 0.03 | 0.456 | F 84% |
| 146 | 19.93 to 20.31 | 0.35 | 0.03 | 0.450 | F 86% |
| 147 | 20.34 to 20.59 | 0.36 | 0.03 | 0.440 | F 96% |
| 148 | 20.37 to 20.84 | 0.36 | 0.03 | 0.438 | F 94% |
| 149 | 20.97 to 21.41 | 0.06 | 0.01 | 0.417 | F 89% |
| 150 | 21.18 to 21.77 | 0.04 | 0.01 | 0.408 | F 84% |

#### Expansion to first order

Warming at a fixed cell builds up a thermal pressure, positive in compression, whose slope with temperature is Σ c·γᵢ/V over the modes, where c is a mode's heat capacity. Letting the cell yield turns that into α = S·Σ c·γ/V. At 300 K, Cv = 2.4755 k per atom and V = 13.967 Å³ per atom, so Cv/V = 2.4471 MPa/K.

| Direction | γ, weighted by heat capacity | Thermal pressure's slope (MPa/K) | α (10⁻⁶/K) |
| --- | --- | --- | --- |
| xx | 0.545 | 1.333 | 27.46 |
| yy | 0.533 | 1.304 | 6.76 |
| zz | 0.737 | 1.802 | 13.90 |
| yz | 0.171 | 0.418 | 5.10 |
| xz | 0.000 | 0.000 | 0.00 |
| xy | 0.000 | 0.000 | 0.00 |

The first three add up to a volume coefficient of 48.1×10⁻⁶/K, and the shears are engineering strains. The tensor's principal values are 5.9, 14.7, 27.5×10⁻⁶/K. Zero-point motion alone swells the static cell by 0.95% in volume. The heat capacity at constant pressure adds T·V·α·C·α, which is 0.0220 k per atom at 300 K.

| T (K) | γ = αBV/Cv | α along a (10⁻⁶/K) | along b | along c | α volume | Volume over the static one (%) | Cp (J/(K mol of atoms)) |
| --- | --- | --- | --- | --- | --- | --- | --- |
| 30 | 0.634 | 2.61 | 0.61 | 1.60 | 4.73 | 0.953 | 1.740 |
| 40 | 0.649 | 4.52 | 1.30 | 2.68 | 8.33 | 0.959 | 3.001 |
| 50 | 0.655 | 6.58 | 2.02 | 3.73 | 12.08 | 0.969 | 4.309 |
| 75 | 0.651 | 11.60 | 3.55 | 5.98 | 20.66 | 1.011 | 7.423 |
| 100 | 0.634 | 15.77 | 4.68 | 7.72 | 27.49 | 1.071 | 10.147 |
| 125 | 0.615 | 18.92 | 5.57 | 9.06 | 32.72 | 1.147 | 12.461 |
| 150 | 0.598 | 21.27 | 6.29 | 10.11 | 36.74 | 1.234 | 14.399 |
| 200 | 0.573 | 24.39 | 7.36 | 11.63 | 42.31 | 1.432 | 17.342 |
| 250 | 0.557 | 26.27 | 8.08 | 12.62 | 45.82 | 1.653 | 19.362 |
| 300 | 0.546 | 27.46 | 8.56 | 13.28 | 48.12 | 1.889 | 20.766 |
| 350 | 0.539 | 28.25 | 8.90 | 13.75 | 49.69 | 2.133 | 21.764 |
| 400 | 0.534 | 28.80 | 9.14 | 14.08 | 50.80 | 2.385 | 22.494 |
| 450 | 0.530 | 29.19 | 9.32 | 14.33 | 51.60 | 2.641 | 23.043 |
| 500 | 0.528 | 29.48 | 9.45 | 14.51 | 52.20 | 2.900 | 23.467 |
| 600 | 0.524 | 29.88 | 9.63 | 14.76 | 53.02 | 3.427 | 24.075 |
| 700 | 0.522 | 30.12 | 9.75 | 14.92 | 53.53 | 3.960 | 24.489 |
| 800 | 0.520 | 30.28 | 9.82 | 15.03 | 53.87 | 4.497 | 24.794 |
| 900 | 0.519 | 30.40 | 9.87 | 15.10 | 54.10 | 5.037 | 25.031 |
| 1000 | 0.518 | 30.48 | 9.91 | 15.15 | 54.27 | 5.579 | 25.226 |

Under 30 K the mesh is too coarse for the few modes that count.

#### The quasi-harmonic approximation over volume

At each of these volumes the cell's shape and the atoms were relaxed in the static potential, and the phonons were calculated again. Energies are in meV per atom, the static one being measured from the static minimum.

| Change (%) | Volume (Å³/atom) | Static energy | Static pressure (GPa) | Lowest mode (THz) | Mean (THz) | Phonons' free energy at 0 K | 300 K | 600 K | 900 K | In the fit |
| --- | --- | --- | --- | --- | --- | --- | --- | --- | --- | --- |
| −3.5 | 13.478 | 1.47 | 0.953 | 0.08i | 8.917 | 55.32 | 19.54 | −81.15 | −219.73 | yes |
| −2.0 | 13.688 | 0.48 | 0.552 | 0.10i | 8.866 | 55.00 | 18.99 | −82.13 | −221.17 | yes |
| −1.0 | 13.827 | 0.12 | 0.280 | 0.07i | 8.833 | 54.79 | 18.63 | −82.77 | −222.11 | yes |
| 0.0 | 13.967 | 0.00 | 0.000 | 0.09i | 8.797 | 54.57 | 18.21 | −83.53 | −223.22 | yes |
| 1.0 | 14.107 | 0.12 | −0.271 | 0.07i | 8.760 | 54.34 | 17.74 | −84.37 | −224.46 | yes |
| 2.0 | 14.246 | 0.48 | −0.553 | 0.03i | 8.727 | 54.14 | 17.40 | −84.98 | −225.34 | yes |
| 3.5 | 14.456 | 1.47 | −0.968 | 0.08i | 8.673 | 53.80 | 16.72 | −86.22 | −227.16 | yes |
| 5.0 | 14.666 | 3.01 | −1.373 | 0.07 | 8.620 | 53.47 | 16.06 | −87.41 | −228.91 | yes |
| 7.0 | 14.945 | 5.86 | −1.888 | 0.07 | 8.550 | 53.04 | 15.15 | −89.05 | −231.33 | yes |
| 9.5 | 15.294 | 10.57 | −2.362 | 0.07i | 8.479 | 52.60 | 14.09 | −91.02 | −234.23 | no |

Modes that are imaginary or under 0.1 THz are left out of the sums, and take their entropy with them. So the fit uses the longest run of volumes round the static one in which a real lowest mode keeps a third of its frequency, the share that is left out changes by under 0.05%, the cell relaxed, and the results lie on smooth curves.

The static energy is fitted by a third-order Birch–Murnaghan curve, which gives the calculated pressures within 0.02 GPa, and the phonons' free energy by a parabola, which misses it at 300 K by at most 0.046 meV per atom. Their sum F is least at the equilibrium volume. There B = V·∂²F/∂V², α = (∂s/∂V)/B with s the entropy, and Cp = Cv + T·V·B·α².

| T (K) | Volume (Å³/atom) | B (GPa) | α volume (10⁻⁶/K) | The same to first order | Cp (J/(K mol of atoms)) |
| --- | --- | --- | --- | --- | --- |
| 0 | 14.0928 | 27.8 | 0.0 | 0.0 | 0.000 |
| 50 | 14.0946 | 27.7 | 9.0 | 12.1 | 4.343 |
| 75 | 14.0994 | 27.6 | 16.8 | 20.7 | 7.466 |
| 100 | 14.1063 | 27.5 | 23.2 | 27.5 | 10.191 |
| 125 | 14.1155 | 27.4 | 28.2 | 32.7 | 12.502 |
| 150 | 14.1261 | 27.4 | 32.2 | 36.7 | 14.435 |
| 200 | 14.1511 | 27.2 | 38.0 | 42.3 | 17.366 |
| 250 | 14.1797 | 27.1 | 41.9 | 45.8 | 19.373 |
| 300 | 14.2105 | 26.9 | 44.6 | 48.1 | 20.765 |
| 350 | 14.2427 | 26.8 | 46.7 | 49.7 | 21.753 |
| 400 | 14.2768 | 26.7 | 48.4 | 50.8 | 22.475 |
| 450 | 14.3120 | 26.5 | 49.8 | 51.6 | 23.017 |
| 500 | 14.3480 | 26.4 | 51.1 | 52.2 | 23.437 |
| 600 | 14.4231 | 26.0 | 53.2 | 53.0 | 24.043 |
| 700 | 14.5016 | 25.7 | 55.2 | 53.5 | 24.464 |
| 800 | 14.5833 | 25.4 | 57.1 | 53.9 | 24.786 |
| 900 | 14.6684 | 25.0 | 59.1 | 54.1 | 25.050 |
| 1000 | 14.7568 | 24.6 | 61.1 | 54.3 | 25.284 |

#### Error bars

The first-order calculation was repeated with a supercell of 1500 atoms, a mesh of 8×6×2 and strains of ±1.0%. Its lowest mode is 0.14 THz. At 300 K the two runs give the following.

| Run | α along a (10⁻⁶/K) | along b | along c | α volume | γ = αBV/Cv | Static B (GPa) | Cp (J/(K mol of atoms)) | Entropy (J/(K mol of atoms)) |
| --- | --- | --- | --- | --- | --- | --- | --- | --- |
| Main | 27.46 | 8.56 | 13.28 | 48.12 | 0.55 | 27.76 | 20.77 | 24.25 |
| Repeated | 18.35 | 10.98 | 13.55 | 42.72 | 0.48 | 27.74 | 20.74 | 24.27 |

The fit over volume was repeated without an outer volume.

| Fit | B (GPa) | α volume (10⁻⁶/K) |
| --- | --- | --- |
| All volumes | 26.94 | 44.64 |
| Without the smallest | 27.18 | 44.50 |
| Without the largest | 26.95 | 44.83 |

| Value | Source | Arithmetic | Change |
| --- | --- | --- | --- |
| Volume expansion, first order (10⁻⁶/K) | supercell, mesh and strain | 42.72 − 48.12 | −5.40 |
| Volume expansion, first order (10⁻⁶/K) | the two theories | 44.64 − 48.12 | −3.48 |
| Volume expansion, quasi-harmonic over volume (10⁻⁶/K) | the two theories | 48.12 − 44.64 | 3.48 |
| Volume expansion, quasi-harmonic over volume (10⁻⁶/K) | the fit's range | 44.83 − 44.64 | 0.19 |
| Grüneisen parameter, αBV/Cv | supercell, mesh and strain | 0.48 − 0.55 | −0.07 |
| Grüneisen parameter, αBV/Cv | the two theories | −3.48 × 0.0113, which is BV/Cv in 10⁶ K | −0.04 |
| Cp (J/(K mol of atoms)) | supercell, mesh and strain | 20.74 − 20.77 | −0.03 |
| Cp (J/(K mol of atoms)) | the expansion's bar | 2 × 6.42/48.12 × 0.18, which is Cp − Cv | 0.05 |
| Vibrational entropy (J/(K mol of atoms)) | supercell, mesh and strain | 24.27 − 24.25 | 0.02 |
| Static bulk modulus (GPa) | supercell, mesh and strain | 27.74 − 27.76 | −0.02 |
| Bulk modulus, quasi-harmonic over volume (GPa) | the fit's range | 27.18 − 26.94 | 0.24 |

A value's bar is the root of the sum of the squares of its changes, and at least one in the last place that is printed.

### The polymorph's values

| At 300 K | Value | Error bar | The bar covers | Spread among orderings |
| --- | --- | --- | --- | --- |
| Volume expansion, first order (10⁻⁶/K) | 48.2 | ±3.5 | supercell, mesh and strain; the two theories (for some orderings) | 3.4 |
| Grüneisen parameter, αBV/Cv | 0.56 | ±0.04 | supercell, mesh and strain; the two theories (for some orderings) | 0.01 |
| Cp (J/(K mol of atoms)) | 20.77 | ±0.03 | supercell, mesh and strain; the expansion's bar | 0.02 |
| Vibrational entropy (J/(K mol of atoms)) | 24.28 | ±0.01 | supercell, mesh and strain | 0.01 |
| Static bulk modulus (GPa) | 28.7 | ±0.1 | supercell, mesh and strain | 1.4 |
| Cp (J/(g K)) | 0.488 | ±0.001 | supercell, mesh and strain; the expansion's bar | 0.000 |
| Debye temperature of the hot limit, from the mean square frequency (K) | 638 | not calculated | nothing | 0 |

The linear expansion of ordering F1-1 at 300 K, to first order and in 10⁻⁶/K, is:

| Run | Along a | Along b | Along c | Least principal value | Middle | Greatest |
| --- | --- | --- | --- | --- | --- | --- |
| Main | 21.1 | 11.9 | 13.0 | 9.2 | 15.8 | 21.2 |
| Repeated with other settings | 18.1 | 12.8 | 13.2 | 10.0 | 16.3 | 18.4 |

As a test, six supercells were drawn from the harmonic phonons' own distribution of displacements, with zero-point motion. This is the rms force that the harmonic constants miss in them, as a share of the whole, at the first of 100, 300 and 600 K where it passes 40%. The test's supercell is smaller than the phonons', and has harmonic constants of its own. A large share need not shift an element's mean frequency much.

| T (K) | All atoms of ordering F1-1 | F | Ge | La | Yb |
| --- | --- | --- | --- | --- | --- |
| 600 | 33% | 34% | 29% | 40% | 35% |

Each error bar is the weighted mean of the orderings' own. No bar covers anharmonicity beyond the quasi-harmonic level or the functional's error. For ordering F1-2 the route over volume gave too little to compare with, so the expansion's bar lacks the two theories' difference, which may be its largest part. With the force constants interpolated between the supercell's own wave vectors, ordering F1-1 has imaginary modes down to 0.16i THz, which are left out of any sum that meets them. At q = (−1/22, 1/22, −3/22) in the conventional cell's reciprocal axes, interpolation gives 0.16i THz, and a supercell that holds that wave vector gives 0.28 THz. So that mode is an artefact of the interpolation. The potential has no spins, so magnetic order, its heat capacity and its coupling to the lattice are left out. With the force constants interpolated between the supercell's own wave vectors, ordering F1-2 has imaginary modes down to 0.14i THz, which are left out of any sum that meets them. At q = (−1/22, 1/22, −3/22) in the conventional cell's reciprocal axes, interpolation gives 0.14i THz, and a supercell that holds that wave vector gives 0.27 THz. So that mode is an artefact of the interpolation. With the force constants interpolated between the supercell's own wave vectors, ordering F1-4 has imaginary modes down to 0.18i THz, which are left out of any sum that meets them. At q = (−1/21, 1/21, −1/7) in the conventional cell's reciprocal axes, interpolation gives 0.18i THz, and a supercell that holds that wave vector gives 0.29 THz. So that mode is an artefact of the interpolation. For La in ordering F1-1 40% of the rms force isn't harmonic at 600 K, so that element's motion is rough from there. No separate long-range electric term is added to the phonons, so the splitting of longitudinal from transverse optical modes is missing at Γ and rough near it. Values above room temperature assume that the phase survives.

## Thermal conductivity of the lattice of polymorph F1

The phonons here are calculated in the learned interatomic potential that was used for the structure search.

Phonons carry heat in two ways. Each mode travels as a particle until it is scattered, which gives κ = Σ c·v·v·τ/V from its heat capacity c, group velocity v and lifetime τ. Where branches lie closer together than their widths, heat also passes between them like a wave. That second part, the coherence, comes from the terms of the Green–Kubo formula that join two different branches at one wave vector, each weighted by a Lorentzian of their difference in frequency with the sum of their widths. It is negligible in simple crystals, but its share grows with temperature, and it can dominate in large or soft cells. Both need the modes' widths, and so the cubic part of the energy.

Polymorph F1 is an ensemble of orderings. The values are for ordering F1-1 (P1, 50 atoms), ordering F1-2 (P1, 50 atoms) and ordering F1-4 (P1, 50 atoms), which stand for 69%, 21% and 9% of its weight at 300 K, each for itself and for any uncalculated orderings that are assigned to it. Its values are their averages with those weights, scaled to add up to one, at every temperature, and a spread is their weighted standard deviation. Each is a periodic ordering, so disorder within a crystal isn't included.

### Ordering F1-1

The structure (50 atoms in the primitive cell) is at rest in the potential, and its harmonic constants come from a supercell of 3100 atoms.

#### How anharmonic it is

Six supercells were drawn at each temperature from the harmonic phonons' own distribution of displacements, with zero-point motion and without modes under 0.3 THz. The measure is the rms of the force that the harmonic constants miss, over the rms of the whole force. The test's supercell is smaller than the phonons', and has harmonic constants of its own. Perturbation theory is taken here to be rough where that passes 0.4.

| T (K) | All atoms | F | Ge | La | Yb |
| --- | --- | --- | --- | --- | --- |
| 100 | 0.189 | 0.177 | 0.206 | 0.198 | 0.206 |
| 300 | 0.251 | 0.247 | 0.247 | 0.245 | 0.281 |
| 600 | 0.330 | 0.337 | 0.295 | 0.401 | 0.347 |

#### Third-order force constants

Each atom of the primitive cell was moved by ±0.03 Å along each axis, together with each atom within 5.03 Å of it, in a supercell of 250 atoms. That took 69,912 supercells. From the force F on a third atom, Φ = −[F(+,+) − F(+,−) − F(−,+) + F(−,−)]/(4h²), where h is the step. The constants were kept for the 36,014 ordered sets of three atoms, the first in the primitive cell, that all lie within that range of one another. They should not depend on the order of the three, and averaging over the orders changed them by 0.35%. They should also sum to zero over any one atom, since moving the whole crystal costs nothing. The cut-off breaks that rule slightly, and restoring it changed them by 1.03%.

#### Widths

A mode decays into two others, or merges with one, at a rate given by the golden rule, and its width is that rate over 2π. The sum runs over a mesh of 120 wave vectors, of which 61 are distinct, with tetrahedra for the conservation of energy. Natural isotopes add a width that doesn't depend on temperature. Widths here are full widths in THz, and a lifetime is τ = 1/(2π × width). These are the optical modes at Γ. The rule fails for a mode that is wider than its frequency, and overstates the isotopes' width in a flat branch. No separate long-range electric term is added to the phonons, so the splitting of longitudinal from transverse optical modes is missing at Γ and rough near it.

| Mode | THz | Width at 100 K | 300 K | 600 K | From isotopes | Lifetime at 300 K (ps) |
| --- | --- | --- | --- | --- | --- | --- |
| 4 | 1.30 | 0.0073 | 0.0276 | 0.0570 | 0.0000 | 5.76 |
| 5 | 1.34 | 0.0075 | 0.0289 | 0.0596 | 0.0000 | 5.51 |
| 6 | 1.56 | 0.0145 | 0.0553 | 0.1140 | 0.0000 | 2.88 |
| 7 | 1.70 | 0.0087 | 0.0349 | 0.0727 | 0.0001 | 4.56 |
| 8 | 1.89 | 0.0165 | 0.0629 | 0.1297 | 0.0005 | 2.51 |
| 9 | 1.97 | 0.0197 | 0.0757 | 0.1565 | 0.0001 | 2.10 |
| 10 | 2.02 | 0.0210 | 0.0771 | 0.1585 | 0.0002 | 2.06 |
| 11 | 2.17 | 0.0282 | 0.1106 | 0.2289 | 0.0001 | 1.44 |
| 12 | 2.23 | 0.0353 | 0.1346 | 0.2766 | 0.0001 | 1.18 |
| 13 | 2.34 | 0.0297 | 0.1153 | 0.2381 | 0.0001 | 1.38 |
| 14 | 2.40 | 0.0206 | 0.0785 | 0.1618 | 0.0001 | 2.02 |
| 15 | 2.56 | 0.0216 | 0.0834 | 0.1723 | 0.0001 | 1.90 |
| 16 | 2.63 | 0.0226 | 0.0874 | 0.1807 | 0.0002 | 1.82 |
| 17 | 2.70 | 0.0196 | 0.0785 | 0.1633 | 0.0003 | 2.02 |
| 18 | 2.73 | 0.0241 | 0.0915 | 0.1887 | 0.0003 | 1.73 |
| 19 | 2.90 | 0.0260 | 0.0993 | 0.2051 | 0.0003 | 1.60 |
| 20 | 2.95 | 0.0233 | 0.0918 | 0.1911 | 0.0002 | 1.73 |
| 21 | 3.08 | 0.0213 | 0.0840 | 0.1744 | 0.0003 | 1.89 |
| 22 | 3.13 | 0.0238 | 0.0912 | 0.1886 | 0.0004 | 1.74 |
| 23 | 3.18 | 0.0265 | 0.1018 | 0.2109 | 0.0006 | 1.55 |
| 24 | 3.22 | 0.0257 | 0.0966 | 0.1996 | 0.0004 | 1.64 |
| 25 | 3.31 | 0.0278 | 0.1093 | 0.2271 | 0.0002 | 1.45 |
| 26 | 3.33 | 0.0229 | 0.0885 | 0.1842 | 0.0005 | 1.79 |
| 27 | 3.36 | 0.0292 | 0.1127 | 0.2341 | 0.0004 | 1.41 |
| 28 | 3.44 | 0.0278 | 0.1055 | 0.2185 | 0.0004 | 1.50 |
| 29 | 3.48 | 0.0239 | 0.0952 | 0.1989 | 0.0002 | 1.67 |
| 30 | 3.59 | 0.0274 | 0.1039 | 0.2161 | 0.0002 | 1.53 |
| 31 | 3.66 | 0.0330 | 0.1192 | 0.2461 | 0.0005 | 1.33 |
| 32 | 3.79 | 0.0379 | 0.1333 | 0.2745 | 0.0003 | 1.19 |
| 33 | 3.84 | 0.0334 | 0.1208 | 0.2499 | 0.0004 | 1.31 |
| 34 | 3.94 | 0.0338 | 0.1255 | 0.2600 | 0.0002 | 1.27 |
| 35 | 3.94 | 0.0408 | 0.1477 | 0.3057 | 0.0002 | 1.08 |
| 36 | 4.09 | 0.0311 | 0.1160 | 0.2421 | 0.0003 | 1.37 |
| 37 | 4.13 | 0.0299 | 0.1100 | 0.2286 | 0.0003 | 1.44 |
| 38 | 4.23 | 0.0322 | 0.1221 | 0.2555 | 0.0006 | 1.30 |
| 39 | 4.28 | 0.0401 | 0.1441 | 0.2975 | 0.0003 | 1.10 |
| 40 | 4.40 | 0.0388 | 0.1424 | 0.2949 | 0.0005 | 1.11 |
| 41 | 4.41 | 0.0350 | 0.1312 | 0.2729 | 0.0003 | 1.21 |
| 42 | 4.48 | 0.0507 | 0.1722 | 0.3530 | 0.0005 | 0.922 |
| 43 | 4.67 | 0.0549 | 0.1834 | 0.3762 | 0.0006 | 0.865 |
| 44 | 4.77 | 0.0657 | 0.2171 | 0.4443 | 0.0001 | 0.733 |
| 45 | 4.88 | 0.0556 | 0.1860 | 0.3811 | 0.0010 | 0.851 |
| 46 | 4.92 | 0.0503 | 0.1711 | 0.3525 | 0.0008 | 0.926 |
| 47 | 4.99 | 0.0449 | 0.1592 | 0.3299 | 0.0026 | 0.984 |
| 48 | 5.10 | 0.0544 | 0.1889 | 0.3893 | 0.0004 | 0.841 |
| 49 | 5.17 | 0.0619 | 0.2127 | 0.4376 | 0.0005 | 0.746 |
| 50 | 5.18 | 0.0598 | 0.2026 | 0.4165 | 0.0005 | 0.784 |
| 51 | 5.29 | 0.0657 | 0.2204 | 0.4546 | 0.0002 | 0.721 |
| 52 | 5.44 | 0.0486 | 0.1737 | 0.3599 | 0.0009 | 0.911 |
| 53 | 5.54 | 0.0723 | 0.2411 | 0.4961 | 0.0018 | 0.655 |
| 54 | 5.66 | 0.0580 | 0.1897 | 0.3882 | 0.0002 | 0.838 |
| 55 | 5.69 | 0.0636 | 0.2072 | 0.4255 | 0.0004 | 0.767 |
| 56 | 5.82 | 0.0590 | 0.1909 | 0.3906 | 0.0004 | 0.832 |
| 57 | 5.95 | 0.0598 | 0.1935 | 0.3957 | 0.0002 | 0.821 |
| 58 | 6.00 | 0.0579 | 0.1889 | 0.3874 | 0.0004 | 0.841 |
| 59 | 6.13 | 0.0673 | 0.2138 | 0.4368 | 0.0025 | 0.736 |
| 60 | 6.25 | 0.0996 | 0.2963 | 0.5993 | 0.0011 | 0.535 |
| 61 | 6.37 | 0.0560 | 0.1948 | 0.4038 | 0.0000 | 0.817 |
| 62 | 6.50 | 0.0513 | 0.1749 | 0.3605 | 0.0001 | 0.909 |
| 63 | 6.63 | 0.1024 | 0.3129 | 0.6347 | 0.0002 | 0.508 |
| 64 | 6.68 | 0.0609 | 0.1972 | 0.4049 | 0.0003 | 0.805 |
| 65 | 6.71 | 0.0616 | 0.2031 | 0.4179 | 0.0003 | 0.782 |
| 66 | 6.85 | 0.0666 | 0.2168 | 0.4452 | 0.0001 | 0.734 |
| 67 | 6.88 | 0.0703 | 0.2434 | 0.5044 | 0.0001 | 0.654 |
| 68 | 6.98 | 0.0658 | 0.2166 | 0.4476 | 0.0003 | 0.734 |
| 69 | 7.06 | 0.0659 | 0.2126 | 0.4371 | 0.0002 | 0.748 |
| 70 | 7.11 | 0.0556 | 0.1809 | 0.3717 | 0.0001 | 0.879 |
| 71 | 7.20 | 0.0547 | 0.1826 | 0.3768 | 0.0007 | 0.868 |
| 72 | 7.23 | 0.0728 | 0.2465 | 0.5081 | 0.0001 | 0.645 |
| 73 | 7.33 | 0.0683 | 0.2193 | 0.4494 | 0.0002 | 0.725 |
| 74 | 7.41 | 0.0611 | 0.2039 | 0.4213 | 0.0001 | 0.780 |
| 75 | 7.48 | 0.0864 | 0.2830 | 0.5808 | 0.0000 | 0.562 |
| 76 | 7.52 | 0.0627 | 0.2062 | 0.4251 | 0.0000 | 0.772 |
| 77 | 7.54 | 0.0678 | 0.2162 | 0.4432 | 0.0000 | 0.736 |
| 78 | 7.67 | 0.0786 | 0.2521 | 0.5173 | 0.0001 | 0.631 |
| 79 | 7.87 | 0.0867 | 0.2630 | 0.5342 | 0.0001 | 0.605 |
| 80 | 7.89 | 0.0797 | 0.2431 | 0.4936 | 0.0001 | 0.655 |
| 81 | 8.17 | 0.0797 | 0.2416 | 0.4905 | 0.0001 | 0.659 |
| 82 | 8.22 | 0.0870 | 0.2528 | 0.5093 | 0.0000 | 0.629 |
| 83 | 8.30 | 0.0683 | 0.2104 | 0.4294 | 0.0005 | 0.755 |
| 84 | 8.40 | 0.0849 | 0.2555 | 0.5187 | 0.0013 | 0.620 |
| 85 | 8.78 | 0.0793 | 0.2354 | 0.4755 | 0.0029 | 0.668 |
| 86 | 8.94 | 0.0742 | 0.2236 | 0.4541 | 0.0006 | 0.710 |
| 87 | 9.59 | 0.0579 | 0.1639 | 0.3300 | 0.0002 | 0.970 |
| 88 | 9.67 | 0.0461 | 0.1283 | 0.2587 | 0.0001 | 1.24 |
| 89 | 9.80 | 0.0964 | 0.2731 | 0.5481 | 0.0002 | 0.582 |
| 90 | 9.85 | 0.0497 | 0.1377 | 0.2769 | 0.0003 | 1.15 |
| 91 | 9.97 | 0.0501 | 0.1423 | 0.2874 | 0.0004 | 1.12 |
| 92 | 10.00 | 0.0479 | 0.1439 | 0.2931 | 0.0045 | 1.07 |
| 93 | 10.04 | 0.0540 | 0.1717 | 0.3532 | 0.0018 | 0.917 |
| 94 | 10.11 | 0.0599 | 0.1681 | 0.3390 | 0.0027 | 0.932 |
| 95 | 10.17 | 0.0593 | 0.1714 | 0.3469 | 0.0076 | 0.889 |
| 96 | 10.24 | 0.0572 | 0.1651 | 0.3350 | 0.0103 | 0.908 |
| 97 | 10.27 | 0.0610 | 0.1749 | 0.3543 | 0.0025 | 0.897 |
| 98 | 10.40 | 0.0547 | 0.1549 | 0.3128 | 0.0124 | 0.952 |
| 99 | 10.42 | 0.0486 | 0.1385 | 0.2809 | 0.0168 | 1.02 |
| 100 | 10.45 | 0.0678 | 0.1872 | 0.3767 | 0.0115 | 0.801 |
| 101 | 10.45 | 0.0725 | 0.2042 | 0.4129 | 0.0088 | 0.747 |
| 102 | 10.51 | 0.0631 | 0.1773 | 0.3579 | 0.0090 | 0.854 |
| 103 | 10.62 | 0.0795 | 0.2209 | 0.4446 | 0.0032 | 0.710 |
| 104 | 10.63 | 0.0707 | 0.1965 | 0.3956 | 0.0072 | 0.781 |
| 105 | 10.75 | 0.0874 | 0.2245 | 0.4458 | 0.0041 | 0.696 |
| 106 | 10.86 | 0.0632 | 0.1705 | 0.3418 | 0.0053 | 0.906 |
| 107 | 10.92 | 0.0877 | 0.2315 | 0.4620 | 0.0044 | 0.675 |
| 108 | 10.99 | 0.0615 | 0.1692 | 0.3412 | 0.0028 | 0.926 |
| 109 | 11.11 | 0.0879 | 0.2388 | 0.4798 | 0.0050 | 0.653 |
| 110 | 11.14 | 0.0620 | 0.1683 | 0.3380 | 0.0040 | 0.924 |
| 111 | 11.41 | 0.0912 | 0.2574 | 0.5212 | 0.0036 | 0.610 |
| 112 | 11.63 | 0.0668 | 0.1748 | 0.3487 | 0.0075 | 0.873 |
| 113 | 11.73 | 0.0774 | 0.2043 | 0.4078 | 0.0230 | 0.700 |
| 114 | 11.80 | 0.1435 | 0.3485 | 0.6840 | 0.0011 | 0.455 |
| 115 | 12.14 | 0.1782 | 0.4627 | 0.9201 | 0.0000 | 0.344 |
| 116 | 12.25 | 0.1536 | 0.4603 | 0.9371 | 0.0000 | 0.346 |
| 117 | 12.57 | 0.1185 | 0.3114 | 0.6229 | 0.0000 | 0.511 |
| 118 | 13.17 | 0.1726 | 0.4331 | 0.8589 | 0.0044 | 0.364 |
| 119 | 13.43 | 0.1641 | 0.3859 | 0.7546 | 0.0016 | 0.411 |
| 120 | 13.50 | 0.1933 | 0.5118 | 1.0264 | 0.0020 | 0.310 |
| 121 | 13.65 | 0.1752 | 0.4497 | 0.8979 | 0.0007 | 0.353 |
| 122 | 13.84 | 0.2857 | 0.6609 | 1.2959 | 0.0000 | 0.241 |
| 123 | 13.84 | 0.2435 | 0.5720 | 1.1242 | 0.0001 | 0.278 |
| 124 | 14.41 | 0.2059 | 0.4706 | 0.9186 | 0.0003 | 0.338 |
| 125 | 14.49 | 0.2066 | 0.4791 | 0.9362 | 0.0001 | 0.332 |
| 126 | 14.61 | 0.1841 | 0.4384 | 0.8631 | 0.0000 | 0.363 |
| 127 | 14.79 | 0.2201 | 0.5015 | 0.9789 | 0.0000 | 0.317 |
| 128 | 15.02 | 0.2047 | 0.4608 | 0.8951 | 0.0001 | 0.345 |
| 129 | 15.37 | 0.1953 | 0.4617 | 0.9079 | 0.0000 | 0.345 |
| 130 | 15.75 | 0.1929 | 0.4343 | 0.8423 | 0.0001 | 0.366 |
| 131 | 15.98 | 0.2311 | 0.5090 | 0.9789 | 0.0001 | 0.313 |
| 132 | 16.47 | 0.1815 | 0.3900 | 0.7470 | 0.0006 | 0.407 |
| 133 | 16.86 | 0.2243 | 0.4668 | 0.8858 | 0.0056 | 0.337 |
| 134 | 17.27 | 0.2313 | 0.4687 | 0.8831 | 0.0035 | 0.337 |
| 135 | 17.74 | 0.1049 | 0.2325 | 0.4473 | 0.0020 | 0.679 |
| 136 | 17.86 | 0.0995 | 0.2164 | 0.4145 | 0.0166 | 0.683 |
| 137 | 18.05 | 0.1069 | 0.2358 | 0.4526 | 0.0016 | 0.671 |
| 138 | 18.19 | 0.1105 | 0.2402 | 0.4594 | 0.0050 | 0.649 |
| 139 | 18.48 | 0.1146 | 0.2359 | 0.4460 | 0.0043 | 0.662 |
| 140 | 18.59 | 0.1565 | 0.3115 | 0.5845 | 0.0070 | 0.500 |
| 141 | 18.98 | 0.0930 | 0.1858 | 0.3480 | 0.0132 | 0.800 |
| 142 | 19.35 | 0.1376 | 0.2609 | 0.4827 | 0.0062 | 0.596 |
| 143 | 19.47 | 0.1620 | 0.3012 | 0.5543 | 0.0056 | 0.519 |
| 144 | 19.58 | 0.2111 | 0.3883 | 0.7132 | 0.0045 | 0.405 |
| 145 | 19.78 | 0.1417 | 0.2586 | 0.4738 | 0.0067 | 0.600 |
| 146 | 20.35 | 0.1348 | 0.2350 | 0.4253 | 0.0001 | 0.677 |
| 147 | 20.51 | 0.1293 | 0.2293 | 0.4163 | 0.0010 | 0.691 |
| 148 | 20.83 | 0.1708 | 0.3046 | 0.5533 | 0.0006 | 0.522 |
| 149 | 20.93 | 0.1514 | 0.2688 | 0.4877 | 0.0020 | 0.588 |
| 150 | 21.34 | 0.1751 | 0.3007 | 0.5411 | 0.0008 | 0.528 |

Over the whole mesh at 300 K, with the branches numbered by frequency and the means weighted by heat capacity:

| Branch | Mean THz | Heat capacity (kJ/(m³ K)) | Mean speed (km/s) | Mean width (THz) | Particle conductivity (mW/(m K)) |
| --- | --- | --- | --- | --- | --- |
| 1 | 0.99 | 19.7 | 1.417 | 0.0415 | 182.1 |
| 2 | 1.24 | 19.7 | 1.161 | 0.0346 | 131.7 |
| 3 | 1.40 | 19.6 | 1.098 | 0.0351 | 88.3 |
| 4 | 1.56 | 19.8 | 1.028 | 0.0416 | 46.0 |
| 5 | 1.68 | 19.8 | 0.967 | 0.0504 | 36.0 |
| 6 | 1.82 | 19.8 | 0.626 | 0.0596 | 10.7 |
| 7 | 1.96 | 19.7 | 0.598 | 0.0595 | 8.3 |
| 8 | 2.07 | 19.7 | 0.592 | 0.0646 | 7.6 |
| 9 | 2.17 | 19.7 | 0.526 | 0.0680 | 5.4 |
| 10 | 2.26 | 19.7 | 0.547 | 0.0702 | 5.6 |
| 11 | 2.36 | 19.7 | 0.537 | 0.0764 | 4.9 |
| 12 | 2.43 | 19.6 | 0.480 | 0.0802 | 3.9 |
| 13 | 2.50 | 19.6 | 0.482 | 0.0821 | 3.7 |
| 14 | 2.58 | 19.6 | 0.482 | 0.0821 | 3.6 |
| 15 | 2.65 | 19.6 | 0.458 | 0.0832 | 3.2 |
| 16 | 2.72 | 19.6 | 0.386 | 0.0839 | 2.2 |
| 17 | 2.79 | 19.6 | 0.450 | 0.0861 | 2.9 |
| 18 | 2.87 | 19.6 | 0.468 | 0.0895 | 3.2 |
| 19 | 2.95 | 19.5 | 0.430 | 0.0945 | 2.7 |
| 20 | 3.04 | 19.5 | 0.437 | 0.0918 | 2.6 |
| 21 | 3.12 | 19.5 | 0.439 | 0.0963 | 2.5 |
| 22 | 3.19 | 19.5 | 0.475 | 0.0986 | 2.7 |
| 23 | 3.27 | 19.4 | 0.445 | 0.0962 | 2.7 |
| 24 | 3.33 | 19.4 | 0.421 | 0.1016 | 2.1 |
| 25 | 3.41 | 19.4 | 0.435 | 0.1025 | 2.4 |
| 26 | 3.48 | 19.4 | 0.447 | 0.1069 | 2.3 |
| 27 | 3.54 | 19.4 | 0.439 | 0.1078 | 2.3 |
| 28 | 3.61 | 19.4 | 0.417 | 0.1106 | 2.1 |
| 29 | 3.69 | 19.3 | 0.484 | 0.1146 | 2.5 |
| 30 | 3.75 | 19.3 | 0.492 | 0.1141 | 2.8 |
| 31 | 3.81 | 19.3 | 0.438 | 0.1173 | 2.1 |
| 32 | 3.88 | 19.3 | 0.465 | 0.1187 | 2.4 |
| 33 | 3.95 | 19.2 | 0.411 | 0.1199 | 1.7 |
| 34 | 4.01 | 19.2 | 0.446 | 0.1234 | 2.2 |
| 35 | 4.08 | 19.2 | 0.424 | 0.1249 | 1.9 |
| 36 | 4.15 | 19.2 | 0.447 | 0.1250 | 2.0 |
| 37 | 4.23 | 19.2 | 0.370 | 0.1277 | 1.3 |
| 38 | 4.29 | 19.1 | 0.297 | 0.1302 | 0.9 |
| 39 | 4.36 | 19.1 | 0.303 | 0.1350 | 0.8 |
| 40 | 4.43 | 19.1 | 0.281 | 0.1380 | 0.7 |
| 41 | 4.51 | 19.1 | 0.345 | 0.1420 | 1.0 |
| 42 | 4.59 | 19.0 | 0.317 | 0.1517 | 0.9 |
| 43 | 4.71 | 19.0 | 0.300 | 0.1529 | 0.7 |
| 44 | 4.81 | 18.9 | 0.254 | 0.1705 | 0.5 |
| 45 | 4.89 | 18.9 | 0.266 | 0.1689 | 0.5 |
| 46 | 4.96 | 18.9 | 0.267 | 0.1772 | 0.5 |
| 47 | 5.04 | 18.9 | 0.287 | 0.1837 | 0.6 |
| 48 | 5.11 | 18.8 | 0.239 | 0.1842 | 0.4 |
| 49 | 5.18 | 18.8 | 0.270 | 0.1919 | 0.5 |
| 50 | 5.26 | 18.8 | 0.297 | 0.1944 | 0.5 |
| 51 | 5.36 | 18.7 | 0.279 | 0.1919 | 0.5 |
| 52 | 5.46 | 18.7 | 0.322 | 0.1855 | 0.7 |
| 53 | 5.56 | 18.6 | 0.218 | 0.2029 | 0.3 |
| 54 | 5.64 | 18.6 | 0.259 | 0.2062 | 0.4 |
| 55 | 5.74 | 18.6 | 0.296 | 0.2057 | 0.5 |
| 56 | 5.84 | 18.5 | 0.322 | 0.2131 | 0.6 |
| 57 | 5.97 | 18.4 | 0.235 | 0.2188 | 0.3 |
| 58 | 6.05 | 18.4 | 0.273 | 0.2090 | 0.4 |
| 59 | 6.15 | 18.4 | 0.184 | 0.2200 | 0.2 |
| 60 | 6.23 | 18.3 | 0.173 | 0.2593 | 0.2 |
| 61 | 6.38 | 18.3 | 0.263 | 0.2414 | 0.3 |
| 62 | 6.48 | 18.2 | 0.247 | 0.1995 | 0.4 |
| 63 | 6.56 | 18.2 | 0.224 | 0.2199 | 0.3 |
| 64 | 6.64 | 18.1 | 0.270 | 0.2029 | 0.5 |
| 65 | 6.71 | 18.1 | 0.281 | 0.2016 | 0.4 |
| 66 | 6.77 | 18.1 | 0.269 | 0.1945 | 0.4 |
| 67 | 6.85 | 18.0 | 0.283 | 0.1954 | 0.5 |
| 68 | 6.92 | 18.0 | 0.266 | 0.1978 | 0.5 |
| 69 | 7.00 | 17.9 | 0.244 | 0.2064 | 0.3 |
| 70 | 7.08 | 17.9 | 0.229 | 0.2114 | 0.3 |
| 71 | 7.16 | 17.9 | 0.253 | 0.2083 | 0.4 |
| 72 | 7.24 | 17.8 | 0.214 | 0.2046 | 0.3 |
| 73 | 7.34 | 17.8 | 0.205 | 0.2097 | 0.2 |
| 74 | 7.40 | 17.7 | 0.225 | 0.2176 | 0.3 |
| 75 | 7.50 | 17.7 | 0.158 | 0.2196 | 0.1 |
| 76 | 7.57 | 17.6 | 0.211 | 0.2221 | 0.2 |
| 77 | 7.65 | 17.6 | 0.219 | 0.2264 | 0.2 |
| 78 | 7.72 | 17.5 | 0.225 | 0.2076 | 0.3 |
| 79 | 7.84 | 17.5 | 0.273 | 0.2352 | 0.4 |
| 80 | 8.00 | 17.4 | 0.234 | 0.2670 | 0.2 |
| 81 | 8.12 | 17.3 | 0.278 | 0.2636 | 0.3 |
| 82 | 8.31 | 17.2 | 0.305 | 0.2523 | 0.5 |
| 83 | 8.39 | 17.2 | 0.312 | 0.2504 | 0.4 |
| 84 | 8.49 | 17.1 | 0.349 | 0.2772 | 0.5 |
| 85 | 8.73 | 17.0 | 0.183 | 0.2621 | 0.2 |
| 86 | 8.85 | 16.9 | 0.209 | 0.2436 | 0.2 |
| 87 | 9.47 | 16.5 | 0.299 | 0.1455 | 0.7 |
| 88 | 9.52 | 16.5 | 0.340 | 0.1399 | 0.9 |
| 89 | 9.67 | 16.4 | 0.332 | 0.1713 | 0.8 |
| 90 | 9.75 | 16.3 | 0.318 | 0.1507 | 0.7 |
| 91 | 9.86 | 16.2 | 0.237 | 0.1544 | 0.4 |
| 92 | 9.94 | 16.2 | 0.209 | 0.1606 | 0.3 |
| 93 | 10.01 | 16.1 | 0.143 | 0.1605 | 0.1 |
| 94 | 10.08 | 16.1 | 0.135 | 0.1726 | 0.1 |
| 95 | 10.17 | 16.0 | 0.153 | 0.1785 | 0.1 |
| 96 | 10.26 | 16.0 | 0.144 | 0.1956 | 0.1 |
| 97 | 10.35 | 15.9 | 0.244 | 0.1955 | 0.3 |
| 98 | 10.45 | 15.8 | 0.161 | 0.1997 | 0.1 |
| 99 | 10.49 | 15.8 | 0.159 | 0.2082 | 0.1 |
| 100 | 10.53 | 15.8 | 0.174 | 0.2151 | 0.2 |
| 101 | 10.58 | 15.8 | 0.198 | 0.2062 | 0.2 |
| 102 | 10.63 | 15.7 | 0.183 | 0.2062 | 0.2 |
| 103 | 10.69 | 15.7 | 0.226 | 0.2015 | 0.3 |
| 104 | 10.75 | 15.6 | 0.260 | 0.2072 | 0.4 |
| 105 | 10.84 | 15.6 | 0.271 | 0.2023 | 0.4 |
| 106 | 10.93 | 15.5 | 0.281 | 0.2251 | 0.3 |
| 107 | 11.02 | 15.5 | 0.279 | 0.2106 | 0.4 |
| 108 | 11.10 | 15.4 | 0.333 | 0.2258 | 0.5 |
| 109 | 11.19 | 15.3 | 0.231 | 0.2275 | 0.2 |
| 110 | 11.27 | 15.3 | 0.253 | 0.2384 | 0.4 |
| 111 | 11.37 | 15.2 | 0.273 | 0.2294 | 0.3 |
| 112 | 11.48 | 15.1 | 0.306 | 0.2200 | 0.5 |
| 113 | 11.61 | 15.0 | 0.232 | 0.2146 | 0.2 |
| 114 | 11.80 | 14.9 | 0.387 | 0.2668 | 0.7 |
| 115 | 12.47 | 14.4 | 0.445 | 0.4204 | 0.5 |
| 116 | 12.52 | 14.4 | 0.371 | 0.4007 | 0.4 |
| 117 | 12.93 | 14.1 | 0.663 | 0.3695 | 1.3 |
| 118 | 13.19 | 13.9 | 0.361 | 0.3808 | 0.3 |
| 119 | 13.47 | 13.7 | 0.376 | 0.4239 | 0.5 |
| 120 | 13.80 | 13.5 | 0.502 | 0.5011 | 0.6 |
| 121 | 13.93 | 13.4 | 0.469 | 0.5144 | 0.4 |
| 122 | 14.03 | 13.3 | 0.379 | 0.5469 | 0.3 |
| 123 | 14.19 | 13.2 | 0.549 | 0.4847 | 0.7 |
| 124 | 14.38 | 13.0 | 0.400 | 0.4709 | 0.3 |
| 125 | 14.51 | 12.9 | 0.407 | 0.4984 | 0.3 |
| 126 | 14.72 | 12.8 | 0.649 | 0.5079 | 0.7 |
| 127 | 14.97 | 12.6 | 0.744 | 0.5027 | 1.0 |
| 128 | 15.17 | 12.5 | 0.786 | 0.4945 | 1.0 |
| 129 | 15.41 | 12.3 | 1.116 | 0.4753 | 2.0 |
| 130 | 15.80 | 12.0 | 1.177 | 0.4557 | 2.4 |
| 131 | 16.23 | 11.7 | 0.888 | 0.4259 | 1.5 |
| 132 | 16.53 | 11.5 | 1.116 | 0.4512 | 2.1 |
| 133 | 16.86 | 11.2 | 1.289 | 0.4393 | 2.6 |
| 134 | 17.30 | 10.9 | 0.634 | 0.4555 | 0.8 |
| 135 | 17.71 | 10.6 | 0.551 | 0.2904 | 0.8 |
| 136 | 17.80 | 10.5 | 0.472 | 0.2702 | 0.6 |
| 137 | 18.17 | 10.3 | 0.620 | 0.2484 | 1.2 |
| 138 | 18.33 | 10.2 | 0.308 | 0.2593 | 0.3 |
| 139 | 18.54 | 10.0 | 0.648 | 0.2507 | 1.2 |
| 140 | 18.74 | 9.9 | 0.628 | 0.2370 | 1.2 |
| 141 | 19.10 | 9.6 | 0.822 | 0.2709 | 2.2 |
| 142 | 19.23 | 9.5 | 0.585 | 0.3067 | 0.7 |
| 143 | 19.55 | 9.3 | 0.823 | 0.2921 | 1.4 |
| 144 | 19.80 | 9.2 | 0.597 | 0.2697 | 0.8 |
| 145 | 20.02 | 9.0 | 1.119 | 0.2759 | 3.4 |
| 146 | 20.29 | 8.8 | 0.530 | 0.2857 | 0.7 |
| 147 | 20.43 | 8.7 | 0.518 | 0.2550 | 0.7 |
| 148 | 20.65 | 8.6 | 0.348 | 0.2536 | 0.3 |
| 149 | 20.82 | 8.5 | 0.460 | 0.2526 | 0.5 |
| 150 | 21.04 | 8.3 | 0.483 | 0.3284 | 0.4 |

The heat capacity comes to 2.46 MJ/(m³ K), and the last column to 0.660 W/(m K). The mean mode moves at 0.41 km/s and has a width of 0.20 THz, against a mean spacing between branches of 21.35/150 = 0.14 THz. Weighted by the particle conductivity, the median speed is 2.10 km/s, the median lifetime 6.9 ps and the median mean free path 15 nm.

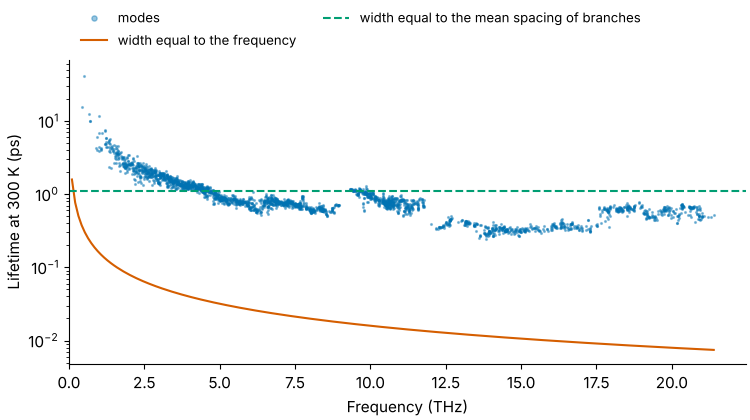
The lifetimes at 300 K of 2,500 modes of ordering F1-1, picked at random from the mesh's distinct wave vectors. Modes below the dashed line overlap their neighbours, as do some above it where branches crowd. Below the solid line a mode would hardly oscillate, and none of those drawn lies there.

#### The conductivity

Conductivities are in W/(m K). x, y and z are the Cartesian axes in which the conventional cell's unit vectors are a = (1.000, 0.000, 0.000), b = (−0.291, 0.957, 0.000), c = (−0.004, −0.096, 0.995).

| T (K) | xx | yy | zz | yz | xz | xy | Mean as particles | Mean between branches | Mean in total | Width ÷ frequency, capped at 100%, mean by heat capacity |
| --- | --- | --- | --- | --- | --- | --- | --- | --- | --- | --- |
| 50 | 7.657 | 5.302 | 5.933 | 0.481 | −0.785 | −0.802 | 6.266 | 0.032 | 6.297 | 0.3% |
| 100 | 2.971 | 1.967 | 2.136 | 0.168 | −0.238 | −0.273 | 2.219 | 0.139 | 2.358 | 0.9% |
| 150 | 2.011 | 1.341 | 1.437 | 0.113 | −0.138 | −0.165 | 1.358 | 0.239 | 1.596 | 1.4% |
| 200 | 1.638 | 1.109 | 1.185 | 0.092 | −0.098 | −0.120 | 0.993 | 0.317 | 1.311 | 1.9% |
| 300 | 1.324 | 0.926 | 0.996 | 0.072 | −0.063 | −0.080 | 0.660 | 0.423 | 1.082 | 2.8% |
| 400 | 1.180 | 0.851 | 0.918 | 0.063 | −0.047 | −0.062 | 0.498 | 0.485 | 0.983 | 3.7% |
| 500 | 1.094 | 0.810 | 0.874 | 0.057 | −0.038 | −0.051 | 0.400 | 0.526 | 0.926 | 4.7% |
| 600 | 1.037 | 0.785 | 0.846 | 0.053 | −0.032 | −0.044 | 0.335 | 0.555 | 0.889 | 5.6% |
| 750 | 0.979 | 0.762 | 0.819 | 0.049 | −0.026 | −0.038 | 0.269 | 0.585 | 0.853 | 7.0% |
| 900 | 0.940 | 0.749 | 0.802 | 0.046 | −0.022 | −0.033 | 0.224 | 0.606 | 0.830 | 8.3% |

At 300 K the principal values are 0.878, 1.01 and 1.36, and the terms between branches give 39% of the mean. From 300 to 600 K the mean goes as T to the power −0.28, where particles with a classical heat capacity would give −1. The value at 50 K hangs on few modes, and is the least sure.

With the heat capacity C, the mean conductivity gives the diffusivity κ/C, which sets how fast a change of temperature spreads, and the effusivity √(κC), which sets how much heat a surface takes up.

| T (K) | κ (W/(m K)) | C (MJ/(m³ K)) | Diffusivity (mm²/s) | Effusivity (W √s/(m² K)) |
| --- | --- | --- | --- | --- |
| 100 | 2.36 | 1.21 | 1.94 | 1690 |
| 300 | 1.08 | 2.46 | 0.439 | 1630 |
| 600 | 0.889 | 2.83 | 0.315 | 1590 |

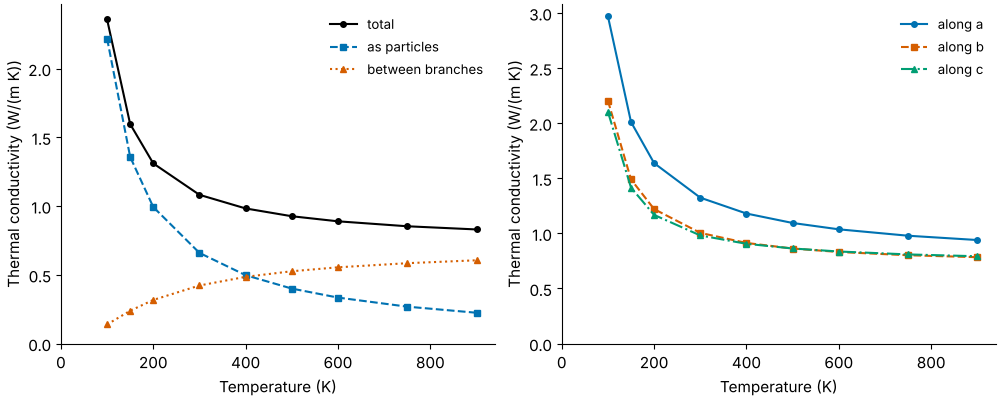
The lattice's thermal conductivity of ordering F1-1, from the first run (on a mesh, with Lorentzian lines), as the mean over directions with its two parts (left), and in total along the conventional cell's axes (right).

#### Which phonons carry it

| Frequency (THz) | Particle conductivity at 300 K (mW/(m K)) |
| --- | --- |
| 0.00 to 1.07 | 325.6 |
| 1.07 to 2.14 | 186.3 |
| 2.14 to 3.21 | 46.9 |
| 3.21 to 4.28 | 33.4 |
| 4.28 to 5.35 | 8.9 |
| 5.35 to 6.42 | 4.1 |
| 6.42 to 7.49 | 4.8 |
| 7.49 to 8.56 | 3.1 |
| 8.56 to 9.63 | 2.2 |
| 9.63 to 10.70 | 3.8 |
| 10.70 to 11.77 | 3.9 |
| 11.77 to 12.83 | 2.1 |
| 12.83 to 13.90 | 2.3 |
| 13.90 to 14.97 | 2.8 |
| 14.97 to 16.04 | 5.9 |
| 16.04 to 17.11 | 6.1 |
| 17.11 to 18.18 | 2.6 |
| 18.18 to 19.25 | 6.0 |
| 19.25 to 20.32 | 6.5 |
| 20.32 to 21.39 | 2.2 |

| Mean free path up to (nm) | Share of the particle conductivity |
| --- | --- |
| 0.12 | 0.2% |
| 0.24 | 1.9% |
| 0.48 | 6.8% |
| 0.96 | 14.5% |
| 1.9 | 22.8% |
| 3.9 | 30.1% |
| 7.7 | 37.9% |
| 15 | 51.0% |
| 31 | 72.9% |
| 62 | 84.9% |

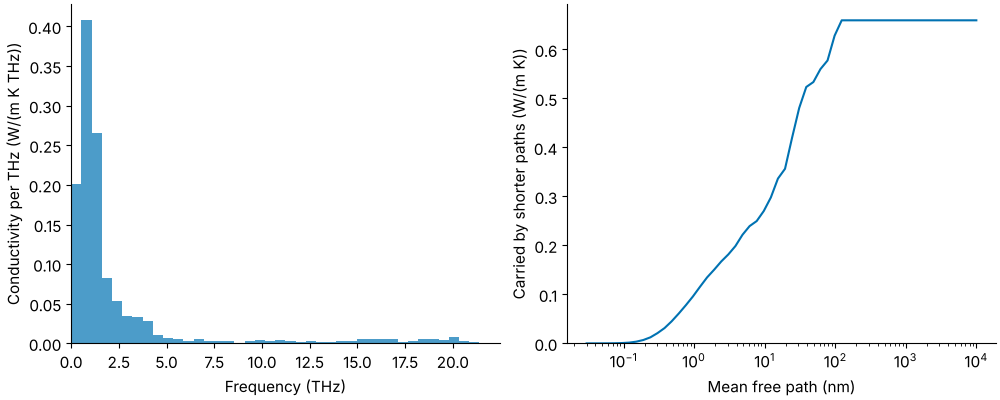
Which phonons of ordering F1-1 carry the particle part of the conductivity at 300 K, by frequency (left) and accumulated over mean free path (right). Half of it comes from under 1.1 THz, and half from paths shorter than 15 nm.

Walls a distance L apart add a rate of about v/L to each mode. This is the mean conductivity with them, taking the terms between branches as unchanged, beside that of an isotopically pure crystal.

| T (K) | Large crystal | L = 10 nm | L = 30 nm | L = 100 nm | L = 1,000 nm | No isotopes |
| --- | --- | --- | --- | --- | --- | --- |
| 100 | 2.36 | 0.668 | 1.01 | 1.47 | 2.15 | 2.37 |
| 300 | 1.08 | 0.742 | 0.859 | 0.971 | 1.07 | 1.08 |
| 600 | 0.889 | 0.761 | 0.816 | 0.858 | 0.885 | 0.890 |

#### Convergence

At 300 K, as means over directions in W/(m K):

| Run | Wave vectors | Range of the constants (Å) | As particles | Between branches | Total |
| --- | --- | --- | --- | --- | --- |
| Main | 120 | 5.03 | 0.660 | 0.423 | 1.082 |
| Coarser mesh | 36 | 5.03 | 0.459 | 0.433 | 0.892 |
| Coarser mesh and shorter range | 36 | 4.13 | 0.463 | 0.431 | 0.894 |

The runs' differences give an error bar on the mean at 300 K. Where the finer mesh gives more, what a mesh misses is taken to go as its spacing.

| Source | Arithmetic | Change (W/(m K)) |
| --- | --- | --- |
| Mesh, carried on to an endless one | (1.082 − 0.892)/(∛(120/36) − 1) | 0.385 |
| Range of the constants | 0.894 − 0.892 | 0.002 |

The root of the sum of their squares is 0.385 W/(m K).

A finite mesh misses the longest sound waves, and relaxation times treat collisions that keep the crystal momentum as if they resisted the flow. Both tend to make the value too low, and leaving out four-phonon scattering and defects makes it too high.

### Ordering F1-2

The structure (50 atoms in the primitive cell) is at rest in the potential, and its harmonic constants come from a supercell of 3100 atoms.

#### How anharmonic it is

Six supercells were drawn at each temperature from the harmonic phonons' own distribution of displacements, with zero-point motion and without modes under 0.3 THz. The measure is the rms of the force that the harmonic constants miss, over the rms of the whole force. The test's supercell is smaller than the phonons', and has harmonic constants of its own. Perturbation theory is taken here to be rough where that passes 0.4.

| T (K) | All atoms | F | Ge | La | Yb |
| --- | --- | --- | --- | --- | --- |
| 100 | 0.183 | 0.178 | 0.186 | 0.194 | 0.209 |
| 300 | 0.249 | 0.239 | 0.255 | 0.280 | 0.274 |
| 600 | 0.335 | 0.340 | 0.309 | 0.363 | 0.366 |

#### Third-order force constants

Each atom of the primitive cell was moved by ±0.03 Å along each axis, together with each atom within 5.06 Å of it, in a supercell of 250 atoms. That took 70,992 supercells. From the force F on a third atom, Φ = −[F(+,+) − F(+,−) − F(−,+) + F(−,−)]/(4h²), where h is the step. The constants were kept for the 37,040 ordered sets of three atoms, the first in the primitive cell, that all lie within that range of one another. They should not depend on the order of the three, and averaging over the orders changed them by 0.42%. They should also sum to zero over any one atom, since moving the whole crystal costs nothing. The cut-off breaks that rule slightly, and restoring it changed them by 1.01%.

#### Widths

A mode decays into two others, or merges with one, at a rate given by the golden rule, and its width is that rate over 2π. The sum runs over a mesh of 120 wave vectors, of which 61 are distinct, with tetrahedra for the conservation of energy. Natural isotopes add a width that doesn't depend on temperature. Widths here are full widths in THz, and a lifetime is τ = 1/(2π × width). These are the optical modes at Γ. The rule fails for a mode that is wider than its frequency, and overstates the isotopes' width in a flat branch. No separate long-range electric term is added to the phonons, so the splitting of longitudinal from transverse optical modes is missing at Γ and rough near it.

| Mode | THz | Width at 100 K | 300 K | 600 K | From isotopes | Lifetime at 300 K (ps) |
| --- | --- | --- | --- | --- | --- | --- |
| 4 | 1.27 | 0.0080 | 0.0303 | 0.0624 | 0.0000 | 5.25 |
| 5 | 1.30 | 0.0087 | 0.0323 | 0.0665 | 0.0000 | 4.92 |
| 6 | 1.51 | 0.0181 | 0.0654 | 0.1342 | 0.0001 | 2.43 |
| 7 | 1.69 | 0.0089 | 0.0361 | 0.0755 | 0.0001 | 4.39 |
| 8 | 1.77 | 0.0178 | 0.0653 | 0.1339 | 0.0002 | 2.43 |
| 9 | 1.91 | 0.0187 | 0.0707 | 0.1455 | 0.0002 | 2.25 |
| 10 | 2.02 | 0.0269 | 0.1016 | 0.2093 | 0.0001 | 1.57 |
| 11 | 2.14 | 0.0143 | 0.0569 | 0.1180 | 0.0002 | 2.79 |
| 12 | 2.19 | 0.0220 | 0.0827 | 0.1702 | 0.0002 | 1.92 |
| 13 | 2.33 | 0.0155 | 0.0608 | 0.1258 | 0.0002 | 2.61 |
| 14 | 2.48 | 0.0231 | 0.0895 | 0.1848 | 0.0002 | 1.78 |
| 15 | 2.55 | 0.0225 | 0.0870 | 0.1795 | 0.0001 | 1.83 |
| 16 | 2.63 | 0.0227 | 0.0874 | 0.1806 | 0.0003 | 1.81 |
| 17 | 2.71 | 0.0273 | 0.1050 | 0.2170 | 0.0002 | 1.51 |
| 18 | 2.75 | 0.0262 | 0.1013 | 0.2098 | 0.0002 | 1.57 |
| 19 | 2.84 | 0.0295 | 0.1146 | 0.2369 | 0.0001 | 1.39 |
| 20 | 2.97 | 0.0283 | 0.1095 | 0.2268 | 0.0004 | 1.45 |
| 21 | 3.06 | 0.0210 | 0.0819 | 0.1700 | 0.0003 | 1.94 |
| 22 | 3.12 | 0.0256 | 0.0952 | 0.1962 | 0.0002 | 1.67 |
| 23 | 3.16 | 0.0266 | 0.1017 | 0.2106 | 0.0009 | 1.55 |
| 24 | 3.21 | 0.0215 | 0.0847 | 0.1767 | 0.0008 | 1.86 |
| 25 | 3.28 | 0.0220 | 0.0849 | 0.1764 | 0.0007 | 1.86 |
| 26 | 3.35 | 0.0263 | 0.1051 | 0.2190 | 0.0005 | 1.51 |
| 27 | 3.42 | 0.0254 | 0.0963 | 0.1996 | 0.0003 | 1.65 |
| 28 | 3.47 | 0.0282 | 0.1100 | 0.2287 | 0.0003 | 1.44 |
| 29 | 3.54 | 0.0293 | 0.1112 | 0.2301 | 0.0004 | 1.43 |
| 30 | 3.64 | 0.0308 | 0.1119 | 0.2316 | 0.0004 | 1.42 |
| 31 | 3.74 | 0.0392 | 0.1406 | 0.2896 | 0.0002 | 1.13 |
| 32 | 3.74 | 0.0266 | 0.0991 | 0.2054 | 0.0003 | 1.60 |
| 33 | 3.89 | 0.0321 | 0.1210 | 0.2529 | 0.0004 | 1.31 |
| 34 | 3.92 | 0.0300 | 0.1115 | 0.2326 | 0.0003 | 1.42 |
| 35 | 3.99 | 0.0354 | 0.1293 | 0.2677 | 0.0004 | 1.23 |
| 36 | 4.03 | 0.0340 | 0.1276 | 0.2659 | 0.0003 | 1.24 |
| 37 | 4.09 | 0.0341 | 0.1246 | 0.2584 | 0.0003 | 1.27 |
| 38 | 4.13 | 0.0328 | 0.1203 | 0.2497 | 0.0003 | 1.32 |
| 39 | 4.32 | 0.0397 | 0.1396 | 0.2874 | 0.0002 | 1.14 |
| 40 | 4.35 | 0.0434 | 0.1493 | 0.3068 | 0.0003 | 1.06 |
| 41 | 4.44 | 0.0370 | 0.1332 | 0.2761 | 0.0003 | 1.19 |
| 42 | 4.50 | 0.0467 | 0.1600 | 0.3283 | 0.0004 | 0.992 |
| 43 | 4.58 | 0.0472 | 0.1619 | 0.3325 | 0.0004 | 0.981 |
| 44 | 4.74 | 0.0535 | 0.1820 | 0.3745 | 0.0008 | 0.871 |
| 45 | 4.85 | 0.0475 | 0.1622 | 0.3337 | 0.0006 | 0.978 |
| 46 | 4.97 | 0.0641 | 0.2194 | 0.4517 | 0.0003 | 0.724 |
| 47 | 4.98 | 0.0550 | 0.1819 | 0.3729 | 0.0003 | 0.874 |
| 48 | 5.00 | 0.0455 | 0.1571 | 0.3245 | 0.0006 | 1.01 |
| 49 | 5.19 | 0.0485 | 0.1686 | 0.3487 | 0.0005 | 0.941 |
| 50 | 5.34 | 0.0584 | 0.1994 | 0.4114 | 0.0003 | 0.797 |
| 51 | 5.37 | 0.0560 | 0.1871 | 0.3840 | 0.0004 | 0.849 |
| 52 | 5.45 | 0.0593 | 0.1942 | 0.3983 | 0.0010 | 0.815 |
| 53 | 5.48 | 0.0641 | 0.2140 | 0.4379 | 0.0002 | 0.743 |
| 54 | 5.55 | 0.0611 | 0.2039 | 0.4190 | 0.0001 | 0.780 |
| 55 | 5.57 | 0.0509 | 0.1781 | 0.3677 | 0.0003 | 0.892 |
| 56 | 5.68 | 0.0557 | 0.1840 | 0.3778 | 0.0013 | 0.859 |
| 57 | 5.88 | 0.0705 | 0.2260 | 0.4626 | 0.0005 | 0.703 |
| 58 | 5.99 | 0.0578 | 0.1890 | 0.3879 | 0.0007 | 0.839 |
| 59 | 6.21 | 0.0486 | 0.1658 | 0.3422 | 0.0008 | 0.955 |
| 60 | 6.38 | 0.0988 | 0.3061 | 0.6226 | 0.0004 | 0.519 |
| 61 | 6.41 | 0.0716 | 0.2317 | 0.4752 | 0.0013 | 0.683 |
| 62 | 6.47 | 0.0620 | 0.2071 | 0.4262 | 0.0002 | 0.768 |
| 63 | 6.59 | 0.0557 | 0.1802 | 0.3694 | 0.0002 | 0.882 |
| 64 | 6.64 | 0.0658 | 0.2038 | 0.4151 | 0.0004 | 0.779 |
| 65 | 6.81 | 0.0582 | 0.1945 | 0.4014 | 0.0002 | 0.817 |
| 66 | 6.82 | 0.0660 | 0.2158 | 0.4437 | 0.0002 | 0.737 |
| 67 | 6.93 | 0.0619 | 0.2043 | 0.4208 | 0.0000 | 0.779 |
| 68 | 6.96 | 0.0671 | 0.2214 | 0.4566 | 0.0003 | 0.718 |
| 69 | 7.02 | 0.0628 | 0.2026 | 0.4160 | 0.0002 | 0.785 |
| 70 | 7.09 | 0.0701 | 0.2330 | 0.4808 | 0.0000 | 0.683 |
| 71 | 7.12 | 0.0647 | 0.2078 | 0.4269 | 0.0001 | 0.766 |
| 72 | 7.14 | 0.0552 | 0.1830 | 0.3773 | 0.0001 | 0.869 |
| 73 | 7.39 | 0.0572 | 0.1918 | 0.3958 | 0.0000 | 0.830 |
| 74 | 7.45 | 0.0597 | 0.1891 | 0.3871 | 0.0002 | 0.841 |
| 75 | 7.49 | 0.0719 | 0.2381 | 0.4907 | 0.0000 | 0.669 |
| 76 | 7.54 | 0.0675 | 0.2185 | 0.4488 | 0.0001 | 0.728 |
| 77 | 7.60 | 0.0626 | 0.2040 | 0.4200 | 0.0001 | 0.780 |
| 78 | 7.70 | 0.0735 | 0.2375 | 0.4893 | 0.0003 | 0.669 |
| 79 | 7.77 | 0.0823 | 0.2525 | 0.5150 | 0.0002 | 0.630 |
| 80 | 8.01 | 0.0794 | 0.2472 | 0.5045 | 0.0003 | 0.643 |
| 81 | 8.23 | 0.0809 | 0.2478 | 0.5039 | 0.0000 | 0.642 |
| 82 | 8.29 | 0.0857 | 0.2577 | 0.5230 | 0.0001 | 0.617 |
| 83 | 8.34 | 0.0797 | 0.2460 | 0.5011 | 0.0014 | 0.643 |
| 84 | 8.48 | 0.0669 | 0.1983 | 0.4014 | 0.0040 | 0.787 |
| 85 | 8.95 | 0.0761 | 0.2197 | 0.4431 | 0.0012 | 0.720 |
| 86 | 9.16 | 0.0873 | 0.2549 | 0.5142 | 0.0004 | 0.623 |
| 87 | 9.60 | 0.0507 | 0.1426 | 0.2877 | 0.0000 | 1.12 |
| 88 | 9.65 | 0.0573 | 0.1596 | 0.3215 | 0.0001 | 0.997 |
| 89 | 9.79 | 0.0513 | 0.1383 | 0.2766 | 0.0018 | 1.14 |
| 90 | 9.90 | 0.0484 | 0.1453 | 0.2958 | 0.0009 | 1.09 |
| 91 | 9.98 | 0.0537 | 0.1643 | 0.3351 | 0.0030 | 0.951 |
| 92 | 10.03 | 0.0497 | 0.1496 | 0.3055 | 0.0003 | 1.06 |
| 93 | 10.10 | 0.0488 | 0.1376 | 0.2781 | 0.0005 | 1.15 |
| 94 | 10.13 | 0.0526 | 0.1484 | 0.2996 | 0.0035 | 1.05 |
| 95 | 10.22 | 0.0467 | 0.1495 | 0.3094 | 0.0094 | 1.00 |
| 96 | 10.34 | 0.0619 | 0.1812 | 0.3688 | 0.0036 | 0.861 |
| 97 | 10.38 | 0.0532 | 0.1552 | 0.3154 | 0.0056 | 0.990 |
| 98 | 10.43 | 0.0698 | 0.1960 | 0.3952 | 0.0075 | 0.782 |
| 99 | 10.47 | 0.0607 | 0.1766 | 0.3579 | 0.0162 | 0.825 |
| 100 | 10.48 | 0.0613 | 0.1764 | 0.3571 | 0.0228 | 0.799 |
| 101 | 10.53 | 0.0679 | 0.1933 | 0.3910 | 0.0033 | 0.809 |
| 102 | 10.62 | 0.0599 | 0.1585 | 0.3170 | 0.0209 | 0.887 |
| 103 | 10.68 | 0.0799 | 0.2219 | 0.4473 | 0.0012 | 0.713 |
| 104 | 10.77 | 0.0761 | 0.2035 | 0.4072 | 0.0104 | 0.744 |
| 105 | 10.88 | 0.0658 | 0.1804 | 0.3631 | 0.0043 | 0.862 |
| 106 | 10.92 | 0.0840 | 0.2304 | 0.4626 | 0.0024 | 0.684 |
| 107 | 11.00 | 0.0620 | 0.1704 | 0.3429 | 0.0209 | 0.832 |
| 108 | 11.04 | 0.0682 | 0.1841 | 0.3693 | 0.0079 | 0.829 |
| 109 | 11.30 | 0.0800 | 0.2208 | 0.4448 | 0.0045 | 0.706 |
| 110 | 11.45 | 0.1200 | 0.3043 | 0.6034 | 0.0029 | 0.518 |
| 111 | 11.52 | 0.0832 | 0.2181 | 0.4354 | 0.0124 | 0.690 |
| 112 | 11.62 | 0.0825 | 0.2213 | 0.4436 | 0.0068 | 0.698 |
| 113 | 11.67 | 0.1021 | 0.2644 | 0.5262 | 0.0025 | 0.596 |
| 114 | 11.75 | 0.0773 | 0.2060 | 0.4125 | 0.0030 | 0.762 |
| 115 | 12.12 | 0.1778 | 0.5048 | 1.0184 | 0.0000 | 0.315 |
| 116 | 12.15 | 0.1655 | 0.4397 | 0.8783 | 0.0000 | 0.362 |
| 117 | 12.54 | 0.1166 | 0.3086 | 0.6161 | 0.0000 | 0.516 |
| 118 | 13.00 | 0.1407 | 0.3470 | 0.6845 | 0.0001 | 0.458 |
| 119 | 13.05 | 0.1804 | 0.5402 | 1.1004 | 0.0021 | 0.293 |
| 120 | 13.39 | 0.2560 | 0.6382 | 1.2689 | 0.0002 | 0.249 |
| 121 | 13.69 | 0.2179 | 0.5075 | 0.9921 | 0.0003 | 0.313 |
| 122 | 13.70 | 0.3106 | 0.6949 | 1.3502 | 0.0001 | 0.229 |
| 123 | 13.83 | 0.2191 | 0.5384 | 1.0682 | 0.0003 | 0.295 |
| 124 | 14.39 | 0.2459 | 0.5491 | 1.0670 | 0.0002 | 0.290 |
| 125 | 14.46 | 0.1815 | 0.4316 | 0.8484 | 0.0002 | 0.369 |
| 126 | 14.52 | 0.2365 | 0.5393 | 1.0525 | 0.0000 | 0.295 |
| 127 | 14.96 | 0.2412 | 0.5308 | 1.0246 | 0.0000 | 0.300 |
| 128 | 15.04 | 0.2444 | 0.5321 | 1.0297 | 0.0000 | 0.299 |
| 129 | 15.36 | 0.2237 | 0.5042 | 0.9806 | 0.0000 | 0.316 |
| 130 | 15.75 | 0.2259 | 0.4958 | 0.9561 | 0.0001 | 0.321 |
| 131 | 15.91 | 0.2315 | 0.5010 | 0.9618 | 0.0002 | 0.318 |
| 132 | 16.29 | 0.1966 | 0.4267 | 0.8202 | 0.0009 | 0.372 |
| 133 | 16.61 | 0.2096 | 0.4386 | 0.8330 | 0.0063 | 0.358 |
| 134 | 17.22 | 0.2128 | 0.4305 | 0.8113 | 0.0049 | 0.365 |
| 135 | 17.77 | 0.0855 | 0.1990 | 0.3865 | 0.0069 | 0.773 |
| 136 | 17.79 | 0.0894 | 0.1981 | 0.3812 | 0.0222 | 0.723 |
| 137 | 17.93 | 0.0992 | 0.2249 | 0.4342 | 0.0016 | 0.703 |
| 138 | 18.10 | 0.1156 | 0.2528 | 0.4840 | 0.0040 | 0.620 |
| 139 | 18.54 | 0.1541 | 0.2977 | 0.5546 | 0.0053 | 0.525 |
| 140 | 18.61 | 0.0985 | 0.2293 | 0.4439 | 0.0046 | 0.681 |
| 141 | 18.90 | 0.1147 | 0.2297 | 0.4305 | 0.0010 | 0.690 |
| 142 | 19.29 | 0.1589 | 0.3018 | 0.5583 | 0.0087 | 0.513 |
| 143 | 19.35 | 0.1264 | 0.2547 | 0.4775 | 0.0056 | 0.612 |
| 144 | 19.68 | 0.1863 | 0.3327 | 0.6064 | 0.0022 | 0.475 |
| 145 | 19.81 | 0.1560 | 0.2764 | 0.5029 | 0.0106 | 0.555 |
| 146 | 20.30 | 0.0942 | 0.1676 | 0.3047 | 0.0002 | 0.949 |
| 147 | 20.43 | 0.1454 | 0.2576 | 0.4680 | 0.0026 | 0.612 |
| 148 | 20.76 | 0.2037 | 0.3636 | 0.6607 | 0.0004 | 0.437 |
| 149 | 20.80 | 0.1313 | 0.2324 | 0.4214 | 0.0017 | 0.680 |
| 150 | 21.49 | 0.1852 | 0.3118 | 0.5583 | 0.0023 | 0.507 |

Over the whole mesh at 300 K, with the branches numbered by frequency and the means weighted by heat capacity:

| Branch | Mean THz | Heat capacity (kJ/(m³ K)) | Mean speed (km/s) | Mean width (THz) | Particle conductivity (mW/(m K)) |
| --- | --- | --- | --- | --- | --- |
| 1 | 1.06 | 19.7 | 1.409 | 0.0359 | 182.5 |
| 2 | 1.24 | 19.7 | 1.229 | 0.0386 | 119.7 |
| 3 | 1.40 | 19.6 | 1.201 | 0.0392 | 77.9 |
| 4 | 1.54 | 19.8 | 1.038 | 0.0450 | 44.2 |
| 5 | 1.66 | 19.8 | 0.933 | 0.0476 | 32.6 |
| 6 | 1.80 | 19.8 | 0.707 | 0.0566 | 12.6 |
| 7 | 1.93 | 19.7 | 0.595 | 0.0584 | 7.9 |
| 8 | 2.04 | 19.7 | 0.576 | 0.0599 | 7.8 |
| 9 | 2.14 | 19.7 | 0.589 | 0.0638 | 7.0 |
| 10 | 2.23 | 19.7 | 0.524 | 0.0674 | 5.1 |
| 11 | 2.31 | 19.7 | 0.455 | 0.0681 | 4.2 |
| 12 | 2.39 | 19.7 | 0.522 | 0.0701 | 4.8 |
| 13 | 2.46 | 19.6 | 0.437 | 0.0734 | 3.5 |
| 14 | 2.55 | 19.6 | 0.385 | 0.0810 | 2.6 |
| 15 | 2.63 | 19.6 | 0.363 | 0.0797 | 2.2 |
| 16 | 2.70 | 19.6 | 0.409 | 0.0805 | 2.6 |
| 17 | 2.78 | 19.6 | 0.423 | 0.0848 | 2.7 |
| 18 | 2.87 | 19.5 | 0.406 | 0.0896 | 2.3 |
| 19 | 2.96 | 19.5 | 0.395 | 0.0948 | 2.2 |
| 20 | 3.03 | 19.5 | 0.409 | 0.0950 | 2.2 |
| 21 | 3.11 | 19.5 | 0.383 | 0.0943 | 2.0 |
| 22 | 3.17 | 19.5 | 0.378 | 0.0909 | 1.9 |
| 23 | 3.24 | 19.5 | 0.420 | 0.0968 | 2.3 |
| 24 | 3.30 | 19.4 | 0.438 | 0.1002 | 2.3 |
| 25 | 3.38 | 19.4 | 0.424 | 0.1027 | 2.3 |
| 26 | 3.46 | 19.4 | 0.457 | 0.1044 | 2.4 |
| 27 | 3.53 | 19.4 | 0.434 | 0.1077 | 2.3 |
| 28 | 3.60 | 19.3 | 0.394 | 0.1088 | 1.8 |
| 29 | 3.67 | 19.3 | 0.446 | 0.1132 | 2.3 |
| 30 | 3.74 | 19.3 | 0.488 | 0.1143 | 2.8 |
| 31 | 3.81 | 19.3 | 0.417 | 0.1149 | 1.8 |
| 32 | 3.87 | 19.3 | 0.432 | 0.1148 | 1.9 |
| 33 | 3.95 | 19.2 | 0.402 | 0.1163 | 1.7 |
| 34 | 4.01 | 19.2 | 0.389 | 0.1174 | 1.6 |
| 35 | 4.07 | 19.2 | 0.372 | 0.1256 | 1.5 |
| 36 | 4.13 | 19.2 | 0.328 | 0.1231 | 1.1 |
| 37 | 4.19 | 19.2 | 0.389 | 0.1297 | 1.5 |
| 38 | 4.27 | 19.1 | 0.354 | 0.1300 | 1.2 |
| 39 | 4.35 | 19.1 | 0.337 | 0.1358 | 1.0 |
| 40 | 4.44 | 19.1 | 0.323 | 0.1330 | 1.0 |
| 41 | 4.51 | 19.1 | 0.272 | 0.1421 | 0.7 |
| 42 | 4.58 | 19.0 | 0.337 | 0.1449 | 1.0 |
| 43 | 4.67 | 19.0 | 0.322 | 0.1503 | 0.9 |
| 44 | 4.76 | 19.0 | 0.365 | 0.1529 | 1.1 |
| 45 | 4.87 | 18.9 | 0.332 | 0.1568 | 0.9 |
| 46 | 4.95 | 18.9 | 0.312 | 0.1689 | 0.7 |
| 47 | 5.04 | 18.8 | 0.287 | 0.1774 | 0.5 |
| 48 | 5.13 | 18.8 | 0.337 | 0.1869 | 0.8 |
| 49 | 5.23 | 18.8 | 0.290 | 0.1880 | 0.6 |
| 50 | 5.31 | 18.7 | 0.279 | 0.1882 | 0.5 |
| 51 | 5.38 | 18.7 | 0.301 | 0.1868 | 0.6 |
| 52 | 5.47 | 18.7 | 0.223 | 0.1890 | 0.3 |
| 53 | 5.54 | 18.6 | 0.250 | 0.1839 | 0.5 |
| 54 | 5.62 | 18.6 | 0.271 | 0.1881 | 0.5 |
| 55 | 5.70 | 18.6 | 0.278 | 0.1958 | 0.5 |
| 56 | 5.79 | 18.5 | 0.260 | 0.2025 | 0.4 |
| 57 | 5.89 | 18.5 | 0.329 | 0.2070 | 0.6 |
| 58 | 6.03 | 18.4 | 0.270 | 0.1966 | 0.5 |
| 59 | 6.18 | 18.3 | 0.300 | 0.2159 | 0.5 |
| 60 | 6.28 | 18.3 | 0.230 | 0.2384 | 0.3 |
| 61 | 6.37 | 18.3 | 0.282 | 0.2428 | 0.4 |
| 62 | 6.47 | 18.2 | 0.231 | 0.2253 | 0.3 |
| 63 | 6.55 | 18.2 | 0.246 | 0.1959 | 0.4 |
| 64 | 6.63 | 18.1 | 0.237 | 0.1974 | 0.3 |
| 65 | 6.71 | 18.1 | 0.232 | 0.1957 | 0.3 |
| 66 | 6.78 | 18.1 | 0.259 | 0.1984 | 0.4 |
| 67 | 6.85 | 18.0 | 0.238 | 0.1966 | 0.4 |
| 68 | 6.91 | 18.0 | 0.271 | 0.1980 | 0.4 |
| 69 | 7.00 | 17.9 | 0.232 | 0.2128 | 0.3 |
| 70 | 7.09 | 17.9 | 0.246 | 0.2117 | 0.3 |
| 71 | 7.17 | 17.8 | 0.203 | 0.2086 | 0.2 |
| 72 | 7.24 | 17.8 | 0.234 | 0.2069 | 0.3 |
| 73 | 7.36 | 17.7 | 0.204 | 0.2028 | 0.2 |
| 74 | 7.42 | 17.7 | 0.207 | 0.2098 | 0.2 |
| 75 | 7.52 | 17.7 | 0.166 | 0.2119 | 0.2 |
| 76 | 7.57 | 17.6 | 0.189 | 0.2129 | 0.2 |
| 77 | 7.62 | 17.6 | 0.186 | 0.2179 | 0.2 |
| 78 | 7.69 | 17.6 | 0.232 | 0.2176 | 0.3 |
| 79 | 7.80 | 17.5 | 0.289 | 0.2337 | 0.4 |
| 80 | 7.99 | 17.4 | 0.209 | 0.2572 | 0.2 |
| 81 | 8.17 | 17.3 | 0.190 | 0.2677 | 0.2 |
| 82 | 8.33 | 17.2 | 0.249 | 0.2533 | 0.3 |
| 83 | 8.45 | 17.1 | 0.377 | 0.2612 | 0.6 |
| 84 | 8.56 | 17.1 | 0.291 | 0.2338 | 0.5 |
| 85 | 8.89 | 16.9 | 0.202 | 0.2304 | 0.2 |
| 86 | 9.15 | 16.7 | 0.129 | 0.2747 | 0.1 |
| 87 | 9.48 | 16.5 | 0.269 | 0.1434 | 0.6 |
| 88 | 9.54 | 16.4 | 0.312 | 0.1549 | 0.7 |
| 89 | 9.71 | 16.3 | 0.289 | 0.1469 | 0.7 |
| 90 | 9.78 | 16.3 | 0.225 | 0.1457 | 0.4 |
| 91 | 9.85 | 16.2 | 0.263 | 0.1508 | 0.5 |
| 92 | 9.91 | 16.2 | 0.272 | 0.1484 | 0.5 |
| 93 | 10.00 | 16.1 | 0.188 | 0.1527 | 0.2 |
| 94 | 10.10 | 16.1 | 0.165 | 0.1517 | 0.2 |
| 95 | 10.26 | 16.0 | 0.154 | 0.1681 | 0.2 |
| 96 | 10.34 | 15.9 | 0.145 | 0.1747 | 0.1 |
| 97 | 10.41 | 15.9 | 0.103 | 0.1918 | 0.1 |
| 98 | 10.46 | 15.8 | 0.139 | 0.1923 | 0.1 |
| 99 | 10.50 | 15.8 | 0.173 | 0.1933 | 0.2 |
| 100 | 10.56 | 15.8 | 0.148 | 0.1955 | 0.1 |
| 101 | 10.60 | 15.7 | 0.147 | 0.2072 | 0.1 |
| 102 | 10.66 | 15.7 | 0.163 | 0.2077 | 0.1 |
| 103 | 10.76 | 15.6 | 0.205 | 0.2067 | 0.2 |
| 104 | 10.84 | 15.6 | 0.233 | 0.1958 | 0.3 |
| 105 | 10.95 | 15.5 | 0.280 | 0.2029 | 0.4 |
| 106 | 11.02 | 15.5 | 0.287 | 0.2012 | 0.4 |
| 107 | 11.15 | 15.4 | 0.277 | 0.2217 | 0.4 |
| 108 | 11.24 | 15.3 | 0.319 | 0.2019 | 0.6 |
| 109 | 11.37 | 15.2 | 0.317 | 0.1974 | 0.5 |
| 110 | 11.48 | 15.1 | 0.176 | 0.2124 | 0.1 |
| 111 | 11.55 | 15.1 | 0.234 | 0.2124 | 0.3 |
| 112 | 11.64 | 15.0 | 0.224 | 0.2178 | 0.2 |
| 113 | 11.78 | 14.9 | 0.152 | 0.3089 | 0.1 |
| 114 | 11.93 | 14.8 | 0.347 | 0.2631 | 0.5 |
| 115 | 12.28 | 14.6 | 0.306 | 0.3872 | 0.2 |
| 116 | 12.35 | 14.5 | 0.351 | 0.3924 | 0.4 |
| 117 | 12.67 | 14.3 | 0.544 | 0.3542 | 1.0 |
| 118 | 13.09 | 14.0 | 0.353 | 0.4179 | 0.3 |
| 119 | 13.42 | 13.7 | 0.679 | 0.4173 | 1.0 |
| 120 | 13.67 | 13.6 | 0.416 | 0.5120 | 0.4 |
| 121 | 13.82 | 13.4 | 0.502 | 0.5370 | 0.5 |
| 122 | 13.96 | 13.3 | 0.525 | 0.5482 | 0.5 |
| 123 | 14.09 | 13.2 | 0.632 | 0.4751 | 0.8 |
| 124 | 14.32 | 13.1 | 0.433 | 0.4835 | 0.3 |
| 125 | 14.46 | 13.0 | 0.388 | 0.4973 | 0.3 |
| 126 | 14.67 | 12.8 | 0.597 | 0.4875 | 0.6 |
| 127 | 14.95 | 12.6 | 0.723 | 0.5153 | 0.8 |
| 128 | 15.16 | 12.5 | 0.663 | 0.5019 | 0.8 |
| 129 | 15.36 | 12.3 | 1.112 | 0.4886 | 2.0 |
| 130 | 15.73 | 12.0 | 1.202 | 0.4692 | 2.3 |
| 131 | 16.19 | 11.7 | 0.826 | 0.4530 | 1.4 |
| 132 | 16.47 | 11.5 | 1.138 | 0.4498 | 2.2 |
| 133 | 16.76 | 11.3 | 1.234 | 0.4591 | 2.4 |
| 134 | 17.19 | 11.0 | 0.787 | 0.4912 | 1.0 |
| 135 | 17.65 | 10.6 | 0.476 | 0.2634 | 0.7 |
| 136 | 17.72 | 10.6 | 0.482 | 0.2613 | 0.7 |
| 137 | 18.10 | 10.3 | 0.736 | 0.2480 | 1.6 |
| 138 | 18.33 | 10.2 | 0.496 | 0.2458 | 0.8 |
| 139 | 18.50 | 10.0 | 0.625 | 0.2554 | 1.1 |
| 140 | 18.75 | 9.9 | 0.504 | 0.2401 | 0.8 |
| 141 | 19.07 | 9.7 | 0.640 | 0.2880 | 1.1 |
| 142 | 19.24 | 9.5 | 0.677 | 0.2867 | 1.1 |
| 143 | 19.51 | 9.4 | 0.931 | 0.2852 | 2.0 |
| 144 | 19.80 | 9.2 | 0.525 | 0.2559 | 0.6 |
| 145 | 20.01 | 9.0 | 0.925 | 0.2844 | 2.4 |
| 146 | 20.23 | 8.9 | 0.482 | 0.2447 | 0.6 |
| 147 | 20.38 | 8.8 | 0.558 | 0.2533 | 0.9 |
| 148 | 20.52 | 8.7 | 0.418 | 0.3050 | 0.3 |
| 149 | 20.72 | 8.6 | 0.262 | 0.2376 | 0.2 |
| 150 | 21.23 | 8.2 | 0.418 | 0.2949 | 0.3 |

The heat capacity comes to 2.46 MJ/(m³ K), and the last column to 0.627 W/(m K). The mean mode moves at 0.40 km/s and has a width of 0.20 THz, against a mean spacing between branches of 21.53/150 = 0.14 THz. Weighted by the particle conductivity, the median speed is 2.10 km/s, the median lifetime 5.7 ps and the median mean free path 13 nm.

#### The conductivity

Conductivities are in W/(m K). x, y and z are the Cartesian axes in which the conventional cell's unit vectors are a = (1.000, 0.000, 0.000), b = (−0.296, 0.955, 0.000), c = (−0.007, −0.095, 0.995).

| T (K) | xx | yy | zz | yz | xz | xy | Mean as particles | Mean between branches | Mean in total | Width ÷ frequency, capped at 100%, mean by heat capacity |
| --- | --- | --- | --- | --- | --- | --- | --- | --- | --- | --- |
| 50 | 7.365 | 5.079 | 4.374 | 0.242 | −0.587 | −0.497 | 5.575 | 0.031 | 5.606 | 0.3% |
| 100 | 2.931 | 1.944 | 1.720 | 0.103 | −0.193 | −0.171 | 2.060 | 0.138 | 2.198 | 0.9% |
| 150 | 1.996 | 1.334 | 1.210 | 0.080 | −0.114 | −0.100 | 1.277 | 0.236 | 1.513 | 1.4% |
| 200 | 1.628 | 1.106 | 1.028 | 0.072 | −0.080 | −0.069 | 0.940 | 0.314 | 1.254 | 1.8% |
| 300 | 1.317 | 0.926 | 0.896 | 0.062 | −0.050 | −0.041 | 0.627 | 0.420 | 1.046 | 2.8% |
| 400 | 1.173 | 0.853 | 0.843 | 0.057 | −0.037 | −0.028 | 0.474 | 0.483 | 0.956 | 3.7% |
| 500 | 1.087 | 0.813 | 0.814 | 0.053 | −0.029 | −0.022 | 0.381 | 0.523 | 0.905 | 4.6% |
| 600 | 1.029 | 0.788 | 0.795 | 0.050 | −0.023 | −0.018 | 0.319 | 0.552 | 0.871 | 5.5% |
| 750 | 0.970 | 0.766 | 0.777 | 0.047 | −0.018 | −0.014 | 0.256 | 0.582 | 0.838 | 6.8% |
| 900 | 0.930 | 0.753 | 0.766 | 0.044 | −0.015 | −0.012 | 0.214 | 0.602 | 0.816 | 8.2% |

At 300 K the principal values are 0.846, 0.964 and 1.33, and the terms between branches give 40% of the mean. From 300 to 600 K the mean goes as T to the power −0.27, where particles with a classical heat capacity would give −1. The value at 50 K hangs on few modes, and is the least sure.

With the heat capacity C, the mean conductivity gives the diffusivity κ/C, which sets how fast a change of temperature spreads, and the effusivity √(κC), which sets how much heat a surface takes up.

| T (K) | κ (W/(m K)) | C (MJ/(m³ K)) | Diffusivity (mm²/s) | Effusivity (W √s/(m² K)) |
| --- | --- | --- | --- | --- |
| 100 | 2.20 | 1.21 | 1.81 | 1630 |
| 300 | 1.05 | 2.46 | 0.425 | 1610 |
| 600 | 0.871 | 2.83 | 0.308 | 1570 |

#### Which phonons carry it

| Frequency (THz) | Particle conductivity at 300 K (mW/(m K)) |
| --- | --- |
| 0.00 to 1.08 | 327.3 |
| 1.08 to 2.16 | 163.6 |
| 2.16 to 3.23 | 41.5 |
| 3.23 to 4.31 | 28.7 |
| 4.31 to 5.39 | 10.2 |
| 5.39 to 6.47 | 4.9 |
| 6.47 to 7.55 | 4.3 |
| 7.55 to 8.62 | 2.6 |
| 8.62 to 9.70 | 2.1 |
| 9.70 to 10.78 | 3.3 |
| 10.78 to 11.86 | 3.6 |
| 11.86 to 12.94 | 1.8 |
| 12.94 to 14.01 | 2.8 |
| 14.01 to 15.09 | 2.7 |
| 15.09 to 16.17 | 5.6 |
| 16.17 to 17.25 | 5.9 |
| 17.25 to 18.32 | 4.3 |
| 18.32 to 19.40 | 4.6 |
| 19.40 to 20.48 | 6.2 |
| 20.48 to 21.56 | 1.0 |

| Mean free path up to (nm) | Share of the particle conductivity |
| --- | --- |
| 0.12 | 0.3% |
| 0.24 | 2.0% |
| 0.48 | 7.2% |
| 0.96 | 15.5% |
| 1.9 | 22.6% |
| 3.9 | 31.2% |
| 7.7 | 40.4% |
| 15 | 56.1% |
| 31 | 69.4% |
| 62 | 89.7% |

Walls a distance L apart add a rate of about v/L to each mode. This is the mean conductivity with them, taking the terms between branches as unchanged, beside that of an isotopically pure crystal.

| T (K) | Large crystal | L = 10 nm | L = 30 nm | L = 100 nm | L = 1,000 nm | No isotopes |
| --- | --- | --- | --- | --- | --- | --- |
| 100 | 2.20 | 0.663 | 1.00 | 1.44 | 2.04 | 2.21 |
| 300 | 1.05 | 0.735 | 0.847 | 0.951 | 1.03 | 1.05 |
| 600 | 0.871 | 0.755 | 0.806 | 0.844 | 0.868 | 0.871 |

#### Convergence

At 300 K, as means over directions in W/(m K):

| Run | Wave vectors | Range of the constants (Å) | As particles | Between branches | Total |
| --- | --- | --- | --- | --- | --- |
| Main | 120 | 5.06 | 0.627 | 0.420 | 1.046 |
| Coarser mesh | 36 | 5.06 | 0.460 | 0.430 | 0.889 |
| Coarser mesh and shorter range | 36 | 4.15 | 0.453 | 0.430 | 0.883 |

The runs' differences give an error bar on the mean at 300 K. Where the finer mesh gives more, what a mesh misses is taken to go as its spacing.

| Source | Arithmetic | Change (W/(m K)) |
| --- | --- | --- |
| Mesh, carried on to an endless one | (1.046 − 0.889)/(∛(120/36) − 1) | 0.318 |
| Range of the constants | 0.883 − 0.889 | −0.006 |

The root of the sum of their squares is 0.318 W/(m K).

A finite mesh misses the longest sound waves, and relaxation times treat collisions that keep the crystal momentum as if they resisted the flow. Both tend to make the value too low, and leaving out four-phonon scattering and defects makes it too high.

### Ordering F1-4

The structure (50 atoms in the primitive cell) is at rest in the potential, and its harmonic constants come from a supercell of 3100 atoms.

#### How anharmonic it is

Six supercells were drawn at each temperature from the harmonic phonons' own distribution of displacements, with zero-point motion and without modes under 0.3 THz. The measure is the rms of the force that the harmonic constants miss, over the rms of the whole force. The test's supercell is smaller than the phonons', and has harmonic constants of its own. Perturbation theory is taken here to be rough where that passes 0.4.

| T (K) | All atoms | F | Ge | La | Yb |
| --- | --- | --- | --- | --- | --- |
| 100 | 0.201 | 0.189 | 0.221 | 0.159 | 0.215 |
| 300 | 0.245 | 0.240 | 0.240 | 0.228 | 0.289 |
| 600 | 0.320 | 0.330 | 0.283 | 0.352 | 0.337 |

#### Third-order force constants

Each atom of the primitive cell was moved by ±0.03 Å along each axis, together with each atom within 5.44 Å of it, in a supercell of 250 atoms. That took 89,928 supercells. From the force F on a third atom, Φ = −[F(+,+) − F(+,−) − F(−,+) + F(−,−)]/(4h²), where h is the step. The constants were kept for the 59,606 ordered sets of three atoms, the first in the primitive cell, that all lie within that range of one another. They should not depend on the order of the three, and averaging over the orders changed them by 0.46%. They should also sum to zero over any one atom, since moving the whole crystal costs nothing. The cut-off breaks that rule slightly, and restoring it changed them by 0.80%.

#### Widths

A mode decays into two others, or merges with one, at a rate given by the golden rule, and its width is that rate over 2π. The sum runs over a mesh of 96 wave vectors, of which 32 are distinct, with tetrahedra for the conservation of energy. Natural isotopes add a width that doesn't depend on temperature. Widths here are full widths in THz, and a lifetime is τ = 1/(2π × width). These are the optical modes at Γ. The rule fails for a mode that is wider than its frequency, and overstates the isotopes' width in a flat branch. No separate long-range electric term is added to the phonons, so the splitting of longitudinal from transverse optical modes is missing at Γ and rough near it.

| Mode | THz | Width at 100 K | 300 K | 600 K | From isotopes | Lifetime at 300 K (ps) |
| --- | --- | --- | --- | --- | --- | --- |
| 4 | 1.26 | 0.0069 | 0.0256 | 0.0526 | 0.0000 | 6.22 |
| 5 | 1.30 | 0.0118 | 0.0445 | 0.0914 | 0.0000 | 3.58 |
| 6 | 1.61 | 0.0208 | 0.0784 | 0.1614 | 0.0001 | 2.03 |
| 7 | 1.63 | 0.0103 | 0.0409 | 0.0850 | 0.0001 | 3.89 |
| 8 | 1.77 | 0.0278 | 0.1027 | 0.2106 | 0.0001 | 1.55 |
| 9 | 1.88 | 0.0282 | 0.1057 | 0.2173 | 0.0002 | 1.50 |
| 10 | 2.06 | 0.0134 | 0.0525 | 0.1088 | 0.0002 | 3.02 |
| 11 | 2.25 | 0.0257 | 0.0993 | 0.2053 | 0.0002 | 1.60 |
| 12 | 2.35 | 0.0257 | 0.1008 | 0.2088 | 0.0002 | 1.57 |
| 13 | 2.38 | 0.0163 | 0.0619 | 0.1280 | 0.0002 | 2.56 |
| 14 | 2.42 | 0.0270 | 0.1026 | 0.2113 | 0.0001 | 1.55 |
| 15 | 2.61 | 0.0233 | 0.0909 | 0.1879 | 0.0002 | 1.75 |
| 16 | 2.61 | 0.0246 | 0.0961 | 0.1988 | 0.0002 | 1.65 |
| 17 | 2.78 | 0.0259 | 0.1003 | 0.2071 | 0.0003 | 1.58 |
| 18 | 2.85 | 0.0248 | 0.0970 | 0.2008 | 0.0002 | 1.64 |
| 19 | 2.93 | 0.0253 | 0.0970 | 0.2005 | 0.0002 | 1.64 |
| 20 | 2.95 | 0.0235 | 0.0898 | 0.1854 | 0.0002 | 1.77 |
| 21 | 3.05 | 0.0241 | 0.0947 | 0.1967 | 0.0005 | 1.67 |
| 22 | 3.05 | 0.0280 | 0.1080 | 0.2234 | 0.0002 | 1.47 |
| 23 | 3.06 | 0.0241 | 0.0919 | 0.1898 | 0.0004 | 1.72 |
| 24 | 3.20 | 0.0215 | 0.0856 | 0.1785 | 0.0006 | 1.85 |
| 25 | 3.23 | 0.0226 | 0.0888 | 0.1849 | 0.0003 | 1.79 |
| 26 | 3.29 | 0.0268 | 0.1019 | 0.2108 | 0.0003 | 1.56 |
| 27 | 3.44 | 0.0250 | 0.0986 | 0.2057 | 0.0002 | 1.61 |
| 28 | 3.49 | 0.0269 | 0.1014 | 0.2092 | 0.0005 | 1.56 |
| 29 | 3.53 | 0.0306 | 0.1143 | 0.2361 | 0.0002 | 1.39 |
| 30 | 3.57 | 0.0276 | 0.1047 | 0.2176 | 0.0003 | 1.52 |
| 31 | 3.65 | 0.0483 | 0.1749 | 0.3610 | 0.0001 | 0.909 |
| 32 | 3.72 | 0.0395 | 0.1401 | 0.2887 | 0.0003 | 1.13 |
| 33 | 3.80 | 0.0339 | 0.1258 | 0.2619 | 0.0003 | 1.26 |
| 34 | 3.84 | 0.0340 | 0.1249 | 0.2591 | 0.0004 | 1.27 |
| 35 | 3.91 | 0.0318 | 0.1198 | 0.2494 | 0.0001 | 1.33 |
| 36 | 4.01 | 0.0442 | 0.1556 | 0.3212 | 0.0003 | 1.02 |
| 37 | 4.13 | 0.0351 | 0.1316 | 0.2746 | 0.0002 | 1.21 |
| 38 | 4.22 | 0.0376 | 0.1403 | 0.2919 | 0.0003 | 1.13 |
| 39 | 4.26 | 0.0383 | 0.1373 | 0.2836 | 0.0001 | 1.16 |
| 40 | 4.34 | 0.0382 | 0.1385 | 0.2874 | 0.0005 | 1.15 |
| 41 | 4.50 | 0.0384 | 0.1395 | 0.2893 | 0.0005 | 1.14 |
| 42 | 4.50 | 0.0591 | 0.1964 | 0.4017 | 0.0001 | 0.810 |
| 43 | 4.74 | 0.0540 | 0.1808 | 0.3709 | 0.0005 | 0.878 |
| 44 | 4.85 | 0.0700 | 0.2325 | 0.4753 | 0.0007 | 0.683 |
| 45 | 4.92 | 0.0441 | 0.1546 | 0.3189 | 0.0010 | 1.02 |
| 46 | 4.92 | 0.0430 | 0.1485 | 0.3063 | 0.0012 | 1.06 |
| 47 | 5.06 | 0.0537 | 0.1778 | 0.3648 | 0.0002 | 0.894 |
| 48 | 5.11 | 0.0572 | 0.1983 | 0.4095 | 0.0004 | 0.801 |
| 49 | 5.22 | 0.0549 | 0.1879 | 0.3860 | 0.0003 | 0.846 |
| 50 | 5.24 | 0.0509 | 0.1736 | 0.3568 | 0.0003 | 0.916 |
| 51 | 5.34 | 0.0688 | 0.2286 | 0.4684 | 0.0001 | 0.696 |
| 52 | 5.43 | 0.0720 | 0.2336 | 0.4785 | 0.0004 | 0.680 |
| 53 | 5.55 | 0.0547 | 0.1897 | 0.3930 | 0.0013 | 0.833 |
| 54 | 5.55 | 0.0543 | 0.1907 | 0.3957 | 0.0010 | 0.830 |
| 55 | 5.66 | 0.0681 | 0.2219 | 0.4562 | 0.0004 | 0.716 |
| 56 | 5.72 | 0.0585 | 0.1934 | 0.3979 | 0.0015 | 0.816 |
| 57 | 5.94 | 0.0581 | 0.1913 | 0.3921 | 0.0006 | 0.829 |
| 58 | 5.97 | 0.0609 | 0.1944 | 0.3964 | 0.0039 | 0.803 |
| 59 | 6.20 | 0.0576 | 0.1880 | 0.3851 | 0.0005 | 0.844 |
| 60 | 6.40 | 0.0694 | 0.2264 | 0.4645 | 0.0003 | 0.702 |
| 61 | 6.41 | 0.0903 | 0.2916 | 0.5976 | 0.0015 | 0.543 |
| 62 | 6.54 | 0.0654 | 0.2173 | 0.4476 | 0.0001 | 0.732 |
| 63 | 6.64 | 0.0755 | 0.2331 | 0.4745 | 0.0004 | 0.682 |
| 64 | 6.69 | 0.0580 | 0.1877 | 0.3851 | 0.0002 | 0.847 |
| 65 | 6.80 | 0.0682 | 0.2134 | 0.4352 | 0.0001 | 0.745 |
| 66 | 6.86 | 0.0737 | 0.2345 | 0.4791 | 0.0002 | 0.678 |
| 67 | 6.91 | 0.0583 | 0.2056 | 0.4275 | 0.0001 | 0.774 |
| 68 | 7.01 | 0.0620 | 0.2041 | 0.4211 | 0.0006 | 0.777 |
| 69 | 7.02 | 0.0636 | 0.2072 | 0.4261 | 0.0001 | 0.768 |
| 70 | 7.06 | 0.0591 | 0.1948 | 0.4015 | 0.0001 | 0.817 |
| 71 | 7.16 | 0.0615 | 0.2049 | 0.4239 | 0.0000 | 0.777 |
| 72 | 7.33 | 0.0607 | 0.1965 | 0.4040 | 0.0001 | 0.810 |
| 73 | 7.40 | 0.0842 | 0.2676 | 0.5483 | 0.0002 | 0.594 |
| 74 | 7.44 | 0.0822 | 0.2626 | 0.5386 | 0.0000 | 0.606 |
| 75 | 7.46 | 0.0702 | 0.2313 | 0.4761 | 0.0000 | 0.688 |
| 76 | 7.59 | 0.0765 | 0.2494 | 0.5129 | 0.0002 | 0.638 |
| 77 | 7.72 | 0.0795 | 0.2496 | 0.5088 | 0.0001 | 0.637 |
| 78 | 7.73 | 0.0799 | 0.2520 | 0.5162 | 0.0004 | 0.631 |
| 79 | 7.73 | 0.0878 | 0.2682 | 0.5447 | 0.0003 | 0.593 |
| 80 | 7.95 | 0.0703 | 0.2092 | 0.4232 | 0.0001 | 0.761 |
| 81 | 8.04 | 0.0652 | 0.2103 | 0.4310 | 0.0000 | 0.757 |
| 82 | 8.19 | 0.0811 | 0.2488 | 0.5066 | 0.0001 | 0.640 |
| 83 | 8.27 | 0.0777 | 0.2369 | 0.4816 | 0.0014 | 0.668 |
| 84 | 8.30 | 0.0735 | 0.2284 | 0.4659 | 0.0013 | 0.693 |
| 85 | 9.17 | 0.0887 | 0.2591 | 0.5226 | 0.0004 | 0.613 |
| 86 | 9.25 | 0.0991 | 0.2816 | 0.5651 | 0.0002 | 0.565 |
| 87 | 9.63 | 0.0652 | 0.1845 | 0.3716 | 0.0001 | 0.862 |
| 88 | 9.66 | 0.0536 | 0.1517 | 0.3060 | 0.0001 | 1.05 |
| 89 | 9.84 | 0.0552 | 0.1535 | 0.3086 | 0.0006 | 1.03 |
| 90 | 9.89 | 0.0541 | 0.1494 | 0.3000 | 0.0002 | 1.06 |
| 91 | 10.01 | 0.0568 | 0.1606 | 0.3244 | 0.0009 | 0.986 |
| 92 | 10.05 | 0.0617 | 0.1764 | 0.3566 | 0.0002 | 0.901 |
| 93 | 10.08 | 0.0497 | 0.1453 | 0.2947 | 0.0072 | 1.04 |
| 94 | 10.11 | 0.0451 | 0.1357 | 0.2768 | 0.0090 | 1.10 |
| 95 | 10.18 | 0.0541 | 0.1547 | 0.3131 | 0.0023 | 1.01 |
| 96 | 10.25 | 0.0532 | 0.1627 | 0.3330 | 0.0016 | 0.969 |
| 97 | 10.29 | 0.0523 | 0.1528 | 0.3106 | 0.0018 | 1.03 |
| 98 | 10.37 | 0.0576 | 0.1620 | 0.3267 | 0.0065 | 0.945 |
| 99 | 10.41 | 0.0542 | 0.1644 | 0.3358 | 0.0045 | 0.943 |
| 100 | 10.41 | 0.0532 | 0.1597 | 0.3252 | 0.0045 | 0.969 |
| 101 | 10.54 | 0.0604 | 0.1587 | 0.3171 | 0.0018 | 0.992 |
| 102 | 10.56 | 0.0548 | 0.1465 | 0.2940 | 0.0085 | 1.03 |
| 103 | 10.78 | 0.0760 | 0.2073 | 0.4157 | 0.0053 | 0.749 |
| 104 | 10.85 | 0.0819 | 0.2162 | 0.4325 | 0.0114 | 0.699 |
| 105 | 10.88 | 0.0558 | 0.1524 | 0.3065 | 0.0047 | 1.01 |
| 106 | 10.99 | 0.0599 | 0.1570 | 0.3136 | 0.0164 | 0.918 |
| 107 | 11.03 | 0.0574 | 0.1566 | 0.3148 | 0.0148 | 0.928 |
| 108 | 11.10 | 0.0977 | 0.2588 | 0.5161 | 0.0022 | 0.610 |
| 109 | 11.25 | 0.1171 | 0.3422 | 0.6956 | 0.0018 | 0.463 |
| 110 | 11.40 | 0.1145 | 0.2984 | 0.5949 | 0.0015 | 0.531 |
| 111 | 11.40 | 0.1088 | 0.2858 | 0.5706 | 0.0016 | 0.554 |
| 112 | 11.47 | 0.1062 | 0.2765 | 0.5514 | 0.0009 | 0.574 |
| 113 | 11.74 | 0.0675 | 0.1797 | 0.3595 | 0.0158 | 0.814 |
| 114 | 11.79 | 0.0632 | 0.1730 | 0.3481 | 0.0180 | 0.833 |
| 115 | 12.09 | 0.1410 | 0.3851 | 0.7736 | 0.0000 | 0.413 |
| 116 | 12.11 | 0.1299 | 0.3802 | 0.7719 | 0.0000 | 0.419 |
| 117 | 12.85 | 0.1253 | 0.3129 | 0.6188 | 0.0000 | 0.509 |
| 118 | 12.92 | 0.1345 | 0.3379 | 0.6690 | 0.0002 | 0.471 |
| 119 | 13.36 | 0.2367 | 0.5969 | 1.1890 | 0.0000 | 0.267 |
| 120 | 13.37 | 0.1972 | 0.5149 | 1.0305 | 0.0004 | 0.309 |
| 121 | 13.76 | 0.2447 | 0.5674 | 1.1099 | 0.0006 | 0.280 |
| 122 | 13.79 | 0.2186 | 0.5319 | 1.0521 | 0.0000 | 0.299 |
| 123 | 13.85 | 0.2108 | 0.5065 | 0.9972 | 0.0009 | 0.314 |
| 124 | 14.38 | 0.1896 | 0.4418 | 0.8661 | 0.0002 | 0.360 |
| 125 | 14.49 | 0.2063 | 0.4727 | 0.9224 | 0.0000 | 0.337 |
| 126 | 14.72 | 0.2292 | 0.5250 | 1.0268 | 0.0000 | 0.303 |
| 127 | 14.75 | 0.2469 | 0.5584 | 1.0904 | 0.0000 | 0.285 |
| 128 | 14.99 | 0.1953 | 0.4439 | 0.8645 | 0.0000 | 0.359 |
| 129 | 15.10 | 0.1927 | 0.4235 | 0.8177 | 0.0000 | 0.376 |
| 130 | 15.64 | 0.1789 | 0.4148 | 0.8089 | 0.0001 | 0.384 |
| 131 | 16.01 | 0.2228 | 0.4763 | 0.9130 | 0.0001 | 0.334 |
| 132 | 16.21 | 0.1853 | 0.4075 | 0.7847 | 0.0002 | 0.390 |
| 133 | 17.07 | 0.2887 | 0.5606 | 1.0469 | 0.0051 | 0.281 |
| 134 | 17.21 | 0.2540 | 0.5061 | 0.9503 | 0.0026 | 0.313 |
| 135 | 17.61 | 0.1050 | 0.2338 | 0.4504 | 0.0065 | 0.662 |
| 136 | 17.62 | 0.1013 | 0.2299 | 0.4445 | 0.0150 | 0.650 |
| 137 | 17.96 | 0.1141 | 0.2416 | 0.4594 | 0.0367 | 0.572 |
| 138 | 17.96 | 0.1017 | 0.2196 | 0.4192 | 0.0621 | 0.565 |
| 139 | 18.54 | 0.0874 | 0.2018 | 0.3904 | 0.0097 | 0.752 |
| 140 | 18.55 | 0.0825 | 0.1849 | 0.3557 | 0.0156 | 0.794 |
| 141 | 18.84 | 0.2100 | 0.3973 | 0.7349 | 0.0030 | 0.398 |
| 142 | 19.37 | 0.1581 | 0.2873 | 0.5262 | 0.0105 | 0.534 |
| 143 | 19.49 | 0.1053 | 0.2005 | 0.3714 | 0.0161 | 0.735 |
| 144 | 19.65 | 0.2135 | 0.3778 | 0.6875 | 0.0063 | 0.414 |
| 145 | 19.73 | 0.2588 | 0.4510 | 0.8175 | 0.0006 | 0.352 |
| 146 | 20.30 | 0.1410 | 0.2587 | 0.4733 | 0.0002 | 0.615 |
| 147 | 20.43 | 0.0954 | 0.1721 | 0.3139 | 0.0014 | 0.917 |
| 148 | 20.44 | 0.0869 | 0.1568 | 0.2859 | 0.0016 | 1.01 |
| 149 | 21.09 | 0.1250 | 0.2161 | 0.3896 | 0.0047 | 0.721 |
| 150 | 21.79 | 0.1591 | 0.2658 | 0.4745 | 0.0001 | 0.599 |

Over the whole mesh at 300 K, with the branches numbered by frequency and the means weighted by heat capacity:

| Branch | Mean THz | Heat capacity (kJ/(m³ K)) | Mean speed (km/s) | Mean width (THz) | Particle conductivity (mW/(m K)) |
| --- | --- | --- | --- | --- | --- |
| 1 | 1.09 | 19.5 | 1.377 | 0.0358 | 158.7 |
| 2 | 1.24 | 19.5 | 1.200 | 0.0378 | 130.8 |
| 3 | 1.42 | 19.5 | 1.440 | 0.0345 | 120.8 |
| 4 | 1.55 | 19.7 | 1.050 | 0.0391 | 45.6 |
| 5 | 1.67 | 19.7 | 1.070 | 0.0468 | 36.5 |
| 6 | 1.84 | 19.6 | 0.811 | 0.0604 | 15.3 |
| 7 | 1.95 | 19.6 | 0.706 | 0.0628 | 11.9 |
| 8 | 2.06 | 19.6 | 0.610 | 0.0689 | 7.6 |
| 9 | 2.16 | 19.6 | 0.614 | 0.0655 | 7.2 |
| 10 | 2.24 | 19.6 | 0.511 | 0.0696 | 5.3 |
| 11 | 2.34 | 19.5 | 0.423 | 0.0739 | 3.6 |
| 12 | 2.41 | 19.5 | 0.430 | 0.0779 | 3.2 |
| 13 | 2.49 | 19.5 | 0.446 | 0.0740 | 4.2 |
| 14 | 2.58 | 19.5 | 0.369 | 0.0795 | 2.5 |
| 15 | 2.64 | 19.5 | 0.352 | 0.0844 | 1.9 |
| 16 | 2.71 | 19.5 | 0.375 | 0.0865 | 2.0 |
| 17 | 2.80 | 19.4 | 0.406 | 0.0887 | 2.3 |
| 18 | 2.88 | 19.4 | 0.351 | 0.0934 | 1.7 |
| 19 | 2.95 | 19.4 | 0.369 | 0.0926 | 1.8 |
| 20 | 3.02 | 19.4 | 0.386 | 0.0918 | 2.2 |
| 21 | 3.11 | 19.4 | 0.417 | 0.0970 | 2.4 |
| 22 | 3.17 | 19.4 | 0.397 | 0.1020 | 1.9 |
| 23 | 3.24 | 19.3 | 0.491 | 0.1016 | 3.1 |
| 24 | 3.31 | 19.3 | 0.572 | 0.1000 | 4.1 |
| 25 | 3.38 | 19.3 | 0.474 | 0.1028 | 2.8 |
| 26 | 3.45 | 19.3 | 0.517 | 0.1028 | 3.5 |
| 27 | 3.54 | 19.2 | 0.531 | 0.1097 | 3.4 |
| 28 | 3.61 | 19.2 | 0.468 | 0.1142 | 2.7 |
| 29 | 3.67 | 19.2 | 0.514 | 0.1177 | 2.9 |
| 30 | 3.73 | 19.2 | 0.531 | 0.1168 | 3.2 |
| 31 | 3.82 | 19.2 | 0.372 | 0.1295 | 1.5 |
| 32 | 3.87 | 19.1 | 0.416 | 0.1263 | 1.7 |
| 33 | 3.93 | 19.1 | 0.445 | 0.1324 | 2.1 |
| 34 | 3.99 | 19.1 | 0.421 | 0.1300 | 1.8 |
| 35 | 4.07 | 19.1 | 0.450 | 0.1302 | 1.9 |
| 36 | 4.14 | 19.1 | 0.475 | 0.1336 | 2.2 |
| 37 | 4.24 | 19.0 | 0.362 | 0.1358 | 1.3 |
| 38 | 4.30 | 19.0 | 0.383 | 0.1375 | 1.3 |
| 39 | 4.39 | 19.0 | 0.369 | 0.1372 | 1.2 |
| 40 | 4.44 | 19.0 | 0.352 | 0.1410 | 1.1 |
| 41 | 4.54 | 18.9 | 0.365 | 0.1563 | 1.1 |
| 42 | 4.63 | 18.9 | 0.314 | 0.1547 | 0.8 |
| 43 | 4.75 | 18.8 | 0.286 | 0.1594 | 0.6 |
| 44 | 4.80 | 18.8 | 0.312 | 0.1618 | 0.7 |
| 45 | 4.89 | 18.8 | 0.333 | 0.1739 | 0.8 |
| 46 | 4.96 | 18.8 | 0.253 | 0.1801 | 0.5 |
| 47 | 5.05 | 18.7 | 0.263 | 0.1839 | 0.5 |
| 48 | 5.13 | 18.7 | 0.383 | 0.1832 | 1.0 |
| 49 | 5.22 | 18.7 | 0.348 | 0.1905 | 0.8 |
| 50 | 5.28 | 18.6 | 0.328 | 0.1939 | 0.7 |
| 51 | 5.40 | 18.6 | 0.311 | 0.2028 | 0.7 |
| 52 | 5.47 | 18.6 | 0.266 | 0.2074 | 0.4 |
| 53 | 5.53 | 18.5 | 0.274 | 0.2076 | 0.5 |
| 54 | 5.60 | 18.5 | 0.291 | 0.2070 | 0.5 |
| 55 | 5.68 | 18.5 | 0.293 | 0.2025 | 0.5 |
| 56 | 5.75 | 18.4 | 0.286 | 0.2027 | 0.5 |
| 57 | 5.96 | 18.3 | 0.159 | 0.1926 | 0.2 |
| 58 | 6.01 | 18.3 | 0.198 | 0.1939 | 0.3 |
| 59 | 6.15 | 18.2 | 0.331 | 0.2210 | 0.6 |
| 60 | 6.23 | 18.2 | 0.302 | 0.2408 | 0.4 |
| 61 | 6.42 | 18.1 | 0.254 | 0.2399 | 0.3 |
| 62 | 6.48 | 18.1 | 0.283 | 0.2266 | 0.4 |
| 63 | 6.59 | 18.0 | 0.213 | 0.1932 | 0.3 |
| 64 | 6.64 | 18.0 | 0.226 | 0.2068 | 0.3 |
| 65 | 6.74 | 18.0 | 0.307 | 0.2045 | 0.5 |
| 66 | 6.82 | 17.9 | 0.261 | 0.2105 | 0.4 |
| 67 | 6.90 | 17.9 | 0.209 | 0.2242 | 0.2 |
| 68 | 6.95 | 17.9 | 0.294 | 0.2260 | 0.5 |
| 69 | 7.06 | 17.8 | 0.274 | 0.2131 | 0.4 |
| 70 | 7.12 | 17.8 | 0.218 | 0.2099 | 0.3 |
| 71 | 7.20 | 17.7 | 0.256 | 0.2091 | 0.4 |
| 72 | 7.25 | 17.7 | 0.233 | 0.2153 | 0.3 |
| 73 | 7.37 | 17.6 | 0.213 | 0.2139 | 0.3 |
| 74 | 7.41 | 17.6 | 0.237 | 0.2203 | 0.3 |
| 75 | 7.50 | 17.6 | 0.253 | 0.2432 | 0.3 |
| 76 | 7.56 | 17.5 | 0.296 | 0.2390 | 0.5 |
| 77 | 7.64 | 17.5 | 0.197 | 0.2304 | 0.2 |
| 78 | 7.70 | 17.4 | 0.228 | 0.2371 | 0.2 |
| 79 | 7.82 | 17.4 | 0.285 | 0.2668 | 0.5 |
| 80 | 7.91 | 17.3 | 0.369 | 0.2645 | 0.6 |
| 81 | 8.13 | 17.2 | 0.349 | 0.2596 | 0.5 |
| 82 | 8.22 | 17.1 | 0.265 | 0.2606 | 0.3 |
| 83 | 8.33 | 17.1 | 0.377 | 0.2519 | 0.6 |
| 84 | 8.43 | 17.0 | 0.309 | 0.2537 | 0.5 |
| 85 | 9.19 | 16.6 | 0.117 | 0.2779 | 0.1 |
| 86 | 9.22 | 16.5 | 0.129 | 0.2820 | 0.1 |
| 87 | 9.52 | 16.4 | 0.269 | 0.1683 | 0.5 |
| 88 | 9.55 | 16.3 | 0.259 | 0.1685 | 0.4 |
| 89 | 9.74 | 16.2 | 0.246 | 0.1524 | 0.4 |
| 90 | 9.79 | 16.2 | 0.218 | 0.1564 | 0.3 |
| 91 | 9.86 | 16.1 | 0.238 | 0.1485 | 0.4 |
| 92 | 9.92 | 16.1 | 0.209 | 0.1587 | 0.3 |
| 93 | 10.04 | 16.0 | 0.178 | 0.1576 | 0.2 |
| 94 | 10.08 | 16.0 | 0.148 | 0.1480 | 0.2 |
| 95 | 10.20 | 15.9 | 0.121 | 0.1889 | 0.1 |
| 96 | 10.24 | 15.9 | 0.132 | 0.1765 | 0.1 |
| 97 | 10.35 | 15.8 | 0.211 | 0.1705 | 0.3 |
| 98 | 10.40 | 15.8 | 0.191 | 0.1789 | 0.2 |
| 99 | 10.47 | 15.7 | 0.146 | 0.1886 | 0.1 |
| 100 | 10.50 | 15.7 | 0.182 | 0.1791 | 0.2 |
| 101 | 10.59 | 15.7 | 0.140 | 0.1989 | 0.1 |
| 102 | 10.62 | 15.6 | 0.136 | 0.1985 | 0.1 |
| 103 | 10.80 | 15.5 | 0.111 | 0.2176 | 0.1 |
| 104 | 10.86 | 15.5 | 0.170 | 0.2083 | 0.1 |
| 105 | 10.98 | 15.4 | 0.299 | 0.2015 | 0.5 |
| 106 | 11.04 | 15.3 | 0.248 | 0.1935 | 0.4 |
| 107 | 11.21 | 15.2 | 0.276 | 0.2159 | 0.5 |
| 108 | 11.27 | 15.2 | 0.232 | 0.2238 | 0.3 |
| 109 | 11.39 | 15.1 | 0.280 | 0.2778 | 0.3 |
| 110 | 11.43 | 15.1 | 0.239 | 0.2680 | 0.3 |
| 111 | 11.58 | 15.0 | 0.198 | 0.2505 | 0.2 |
| 112 | 11.63 | 14.9 | 0.222 | 0.2503 | 0.2 |
| 113 | 11.76 | 14.8 | 0.163 | 0.2728 | 0.1 |
| 114 | 11.82 | 14.8 | 0.198 | 0.2539 | 0.2 |
| 115 | 12.29 | 14.5 | 0.343 | 0.3538 | 0.4 |
| 116 | 12.34 | 14.4 | 0.360 | 0.3559 | 0.5 |
| 117 | 13.04 | 13.9 | 0.474 | 0.3991 | 0.6 |
| 118 | 13.09 | 13.9 | 0.476 | 0.4151 | 0.6 |
| 119 | 13.61 | 13.5 | 0.371 | 0.4792 | 0.3 |
| 120 | 13.69 | 13.5 | 0.424 | 0.4811 | 0.4 |
| 121 | 13.88 | 13.3 | 0.397 | 0.5424 | 0.3 |
| 122 | 13.97 | 13.3 | 0.455 | 0.5183 | 0.4 |
| 123 | 14.08 | 13.2 | 0.562 | 0.5019 | 0.7 |
| 124 | 14.24 | 13.1 | 0.745 | 0.5091 | 0.9 |
| 125 | 14.45 | 12.9 | 0.511 | 0.5005 | 0.5 |
| 126 | 14.60 | 12.8 | 0.639 | 0.4774 | 0.7 |
| 127 | 14.94 | 12.5 | 0.816 | 0.4817 | 1.2 |
| 128 | 15.12 | 12.4 | 0.740 | 0.4824 | 1.1 |
| 129 | 15.37 | 12.2 | 1.341 | 0.4532 | 3.0 |
| 130 | 15.71 | 12.0 | 1.451 | 0.4255 | 3.8 |
| 131 | 16.19 | 11.6 | 1.210 | 0.4244 | 2.7 |
| 132 | 16.49 | 11.4 | 1.661 | 0.4470 | 4.5 |
| 133 | 17.01 | 11.0 | 0.561 | 0.5761 | 0.4 |
| 134 | 17.13 | 10.9 | 0.707 | 0.5355 | 0.8 |
| 135 | 17.57 | 10.6 | 0.451 | 0.2676 | 0.6 |
| 136 | 17.67 | 10.6 | 0.680 | 0.2931 | 1.1 |
| 137 | 17.98 | 10.3 | 0.293 | 0.2768 | 0.2 |
| 138 | 18.07 | 10.3 | 0.411 | 0.2773 | 0.4 |
| 139 | 18.61 | 9.9 | 0.686 | 0.2347 | 1.5 |
| 140 | 18.69 | 9.9 | 0.864 | 0.2576 | 2.2 |
| 141 | 19.16 | 9.5 | 0.930 | 0.2907 | 2.8 |
| 142 | 19.31 | 9.4 | 0.566 | 0.2885 | 0.7 |
| 143 | 19.48 | 9.3 | 0.512 | 0.3102 | 0.5 |
| 144 | 19.64 | 9.2 | 0.489 | 0.3637 | 0.4 |
| 145 | 19.95 | 9.0 | 0.836 | 0.2783 | 1.8 |
| 146 | 20.11 | 8.9 | 0.487 | 0.2704 | 0.6 |
| 147 | 20.42 | 8.7 | 0.235 | 0.1610 | 0.2 |
| 148 | 20.47 | 8.7 | 0.430 | 0.1704 | 0.9 |
| 149 | 21.13 | 8.2 | 0.856 | 0.2380 | 2.0 |
| 150 | 21.41 | 8.1 | 0.764 | 0.2685 | 1.1 |

The heat capacity comes to 2.45 MJ/(m³ K), and the last column to 0.681 W/(m K). The mean mode moves at 0.41 km/s and has a width of 0.20 THz, against a mean spacing between branches of 21.77/150 = 0.15 THz. Weighted by the particle conductivity, the median speed is 2.01 km/s, the median lifetime 5.8 ps and the median mean free path 11 nm.

#### The conductivity

Conductivities are in W/(m K). x, y and z are the Cartesian axes in which the conventional cell's unit vectors are a = (1.000, 0.000, 0.000), b = (−0.295, 0.955, 0.000), c = (0.000, −0.106, 0.994).

| T (K) | xx | yy | zz | yz | xz | xy | Mean as particles | Mean between branches | Mean in total | Width ÷ frequency, capped at 100%, mean by heat capacity |
| --- | --- | --- | --- | --- | --- | --- | --- | --- | --- | --- |
| 50 | 8.366 | 4.807 | 6.376 | 0.794 | 0.000 | 0.000 | 6.481 | 0.035 | 6.516 | 0.3% |
| 100 | 3.144 | 1.782 | 2.326 | 0.289 | 0.000 | 0.000 | 2.271 | 0.147 | 2.417 | 0.9% |
| 150 | 2.102 | 1.230 | 1.574 | 0.195 | 0.000 | 0.000 | 1.392 | 0.244 | 1.635 | 1.4% |
| 200 | 1.695 | 1.028 | 1.293 | 0.158 | 0.000 | 0.000 | 1.021 | 0.318 | 1.339 | 1.9% |
| 300 | 1.353 | 0.871 | 1.068 | 0.123 | 0.000 | 0.000 | 0.681 | 0.417 | 1.097 | 2.8% |
| 400 | 1.196 | 0.808 | 0.968 | 0.105 | 0.000 | 0.000 | 0.515 | 0.476 | 0.991 | 3.8% |
| 500 | 1.103 | 0.775 | 0.911 | 0.094 | 0.000 | 0.000 | 0.414 | 0.515 | 0.930 | 4.7% |
| 600 | 1.042 | 0.755 | 0.873 | 0.086 | 0.000 | 0.000 | 0.347 | 0.543 | 0.890 | 5.6% |
| 750 | 0.979 | 0.738 | 0.836 | 0.078 | 0.000 | 0.000 | 0.279 | 0.572 | 0.851 | 7.0% |
| 900 | 0.938 | 0.728 | 0.813 | 0.072 | 0.000 | 0.000 | 0.233 | 0.593 | 0.826 | 8.4% |

At 300 K the principal values are 0.812, 1.13 and 1.35, and the terms between branches give 38% of the mean. From 300 to 600 K the mean goes as T to the power −0.30, where particles with a classical heat capacity would give −1. The value at 50 K hangs on few modes, and is the least sure.

With the heat capacity C, the mean conductivity gives the diffusivity κ/C, which sets how fast a change of temperature spreads, and the effusivity √(κC), which sets how much heat a surface takes up.

| T (K) | κ (W/(m K)) | C (MJ/(m³ K)) | Diffusivity (mm²/s) | Effusivity (W √s/(m² K)) |
| --- | --- | --- | --- | --- |
| 100 | 2.42 | 1.20 | 2.01 | 1710 |
| 300 | 1.10 | 2.45 | 0.448 | 1640 |
| 600 | 0.890 | 2.81 | 0.317 | 1580 |

#### Which phonons carry it

| Frequency (THz) | Particle conductivity at 300 K (mW/(m K)) |
| --- | --- |
| 0.00 to 1.09 | 333.7 |
| 1.09 to 2.18 | 200.5 |
| 2.18 to 3.27 | 39.2 |
| 3.27 to 4.36 | 35.7 |
| 4.36 to 5.45 | 10.3 |
| 5.45 to 6.54 | 4.6 |
| 6.54 to 7.63 | 4.8 |
| 7.63 to 8.72 | 3.5 |
| 8.72 to 9.81 | 1.6 |
| 9.81 to 10.90 | 2.7 |
| 10.90 to 11.99 | 2.8 |
| 11.99 to 13.08 | 1.4 |
| 13.08 to 14.17 | 2.7 |
| 14.17 to 15.26 | 5.4 |
| 15.26 to 16.34 | 8.9 |
| 16.34 to 17.43 | 5.3 |
| 17.43 to 18.52 | 2.8 |
| 18.52 to 19.61 | 7.4 |
| 19.61 to 20.70 | 3.7 |
| 20.70 to 21.79 | 3.1 |

| Mean free path up to (nm) | Share of the particle conductivity |
| --- | --- |
| 0.12 | 0.2% |
| 0.24 | 1.7% |
| 0.48 | 6.5% |
| 0.96 | 14.6% |
| 1.9 | 22.5% |
| 3.9 | 29.8% |
| 7.7 | 39.8% |
| 15 | 54.1% |
| 31 | 78.1% |
| 62 | 92.1% |

Walls a distance L apart add a rate of about v/L to each mode. This is the mean conductivity with them, taking the terms between branches as unchanged, beside that of an isotopically pure crystal.

| T (K) | Large crystal | L = 10 nm | L = 30 nm | L = 100 nm | L = 1,000 nm | No isotopes |
| --- | --- | --- | --- | --- | --- | --- |
| 100 | 2.42 | 0.715 | 1.10 | 1.59 | 2.25 | 2.43 |
| 300 | 1.10 | 0.764 | 0.889 | 1.000 | 1.08 | 1.10 |
| 600 | 0.890 | 0.768 | 0.824 | 0.863 | 0.887 | 0.890 |

#### Convergence

At 300 K, as means over directions in W/(m K):

| Run | Wave vectors | Range of the constants (Å) | As particles | Between branches | Total |
| --- | --- | --- | --- | --- | --- |
| Main | 96 | 5.44 | 0.681 | 0.417 | 1.097 |
| Coarser mesh | 40 | 5.44 | 0.504 | 0.507 | 1.011 |
| Coarser mesh and shorter range | 40 | 4.46 | 0.508 | 0.506 | 1.013 |

The runs' differences give an error bar on the mean at 300 K. Where the finer mesh gives more, what a mesh misses is taken to go as its spacing.

| Source | Arithmetic | Change (W/(m K)) |
| --- | --- | --- |
| Mesh, carried on to an endless one | (1.097 − 1.011)/(∛(96/40) − 1) | 0.254 |
| Range of the constants | 1.013 − 1.011 | 0.002 |

The root of the sum of their squares is 0.254 W/(m K).

A finite mesh misses the longest sound waves, and relaxation times treat collisions that keep the crystal momentum as if they resisted the flow. Both tend to make the value too low, and leaving out four-phonon scattering and defects makes it too high.

### The polymorph's values

| T (K) | Mean over directions (W/(m K)) | Share from coherence between branches | Spread among orderings |
| --- | --- | --- | --- |
| 100 | 2.33 | 6% | 0.071 |
| 200 | 1.30 | 24% | 0.026 |
| 300 | 1.08 | 39% | 0.016 |
| 600 | 0.885 | 62% | 0.0077 |
| 900 | 0.827 | 73% | 0.0056 |

At 300 K the mean is 1.1 ± 0.4 W/(m K). That bar is the mean's alone, and covers the mesh and the range of the third-order constants, but those constants weren't tested against DFT for ordering F1-1, ordering F1-2 or ordering F1-4. It doesn't cover the harmonic supercell's size, four-phonon scattering, the shift of frequencies with temperature or defects, which may matter more.

At 300 K ordering F1-1 conducts 1.32, 1.00 and 0.982 W/(m K) along its conventional axes a, b and c. Half of its particle part comes from mean free paths under 15 nm, and grains of 30 nm would bring the average over the orderings down to 0.859 W/(m K).

The error bar is the weighted mean of the orderings' own, which are 0.385 for ordering F1-1, 0.318 for ordering F1-2 and 0.254 for ordering F1-4. In ordering F1-1 a coarser mesh changes the value at 300 K by −18%, so it isn't converged to better than that. In ordering F1-2 a coarser mesh changes the value at 300 K by −15%, so it isn't converged to better than that. With the force constants interpolated between the supercell's own wave vectors, ordering F1-1 has imaginary modes down to 0.16i THz, which are left out of any sum that meets them. At q = (−1/22, 1/22, −3/22) in the conventional cell's reciprocal axes, interpolation gives 0.16i THz, and a supercell that holds that wave vector gives 0.28 THz. So that mode is an artefact of the interpolation. The potential has no spins, so magnetic order, its heat capacity and its coupling to the lattice are left out. With the force constants interpolated between the supercell's own wave vectors, ordering F1-2 has imaginary modes down to 0.14i THz, which are left out of any sum that meets them. At q = (−1/22, 1/22, −3/22) in the conventional cell's reciprocal axes, interpolation gives 0.14i THz, and a supercell that holds that wave vector gives 0.27 THz. So that mode is an artefact of the interpolation. With the force constants interpolated between the supercell's own wave vectors, ordering F1-4 has imaginary modes down to 0.18i THz, which are left out of any sum that meets them. At q = (−1/21, 1/21, −1/7) in the conventional cell's reciprocal axes, interpolation gives 0.18i THz, and a supercell that holds that wave vector gives 0.29 THz. So that mode is an artefact of the interpolation. For La in ordering F1-1 40% of the rms force isn't harmonic at 600 K, so that element's motion is rough from there. No separate long-range electric term is added to the phonons, so the splitting of longitudinal from transverse optical modes is missing at Γ and rough near it. The values are for a perfect crystal, and assume that the phase survives at each temperature.



## Inelastic neutron scattering of polymorph F1

The phonons here are calculated in the learned interatomic potential that was used for the structure search.

A neutron that creates a phonon loses that phonon's energy, so the scattering at each momentum transfer Q maps the spectrum. For one mode of angular frequency ω and eigenvector e, the strength is |Σ b·exp(−Q·U·Q/2)·(Q·e)/√m|²·(n + 1)·ħ/(2ω). Σ runs over the primitive cell's N atoms, b is the natural element's coherent scattering length in pymatgen's table, U the atom's mean square displacement, m its mass and n the mode's occupation. The dynamical matrix is taken at Q with the atoms' positions in its phases, so e already holds the phase factor through which the atoms interfere. S(Q, E) is the sum of the strengths in an energy bin, averaged over the directions of Q, and divided by N and by the bin's width. Modes under 0.1 THz are left out.

Polymorph F1 is an ensemble of orderings. This covers ordering F1-1 (P1, 50 atoms), ordering F1-2 (P1, 50 atoms) and ordering F1-4 (P1, 50 atoms), which stand for 69%, 21% and 9% of its weight at 300 K, each for itself and for any uncalculated orderings that are assigned to it.

### Ordering F1-1

The phonons are the learned potential's, from a supercell of 3100 atoms. In each of 40 shells of Q, 0.25 1/Å thick, 100 vectors were drawn at random. The table gives S(Q, E) in thousandths of fm² per meV and atom, averaged over ranges of Q in 1/Å. Empty rows are skipped. Below the optical modes the scattering comes from few of the vectors, and is the least sure. Warming fills the low modes, but its thermal factor also weakens every one-phonon line, so the warm spectrum can lie under the cold one at high energies.

| Energy (meV) | 20 K, Q 0 to 2 | 20 K, Q 2 to 4 | 20 K, Q 4 to 6 | 20 K, Q 6 to 8 | 20 K, Q 8 to 10 | 300 K, Q 2 to 10 |
| --- | --- | --- | --- | --- | --- | --- |
| 0.0 to 2.3 | 0.4 | 7.2 | 23.7 | 62.2 | 60.5 | 280.2 |
| 2.3 to 4.6 | 2.0 | 19.9 | 42.8 | 97.2 | 137.3 | 323.5 |
| 4.6 to 6.9 | 3.4 | 37.8 | 83.0 | 141.4 | 231.3 | 380.6 |
| 6.9 to 9.2 | 3.8 | 44.0 | 101.7 | 187.4 | 277.8 | 349.2 |
| 9.2 to 11.5 | 3.9 | 49.6 | 124.0 | 220.2 | 324.1 | 324.2 |
| 11.5 to 13.8 | 3.4 | 43.7 | 107.0 | 185.5 | 276.5 | 233.1 |
| 13.8 to 16.1 | 3.5 | 43.4 | 105.1 | 182.8 | 260.2 | 199.7 |
| 16.1 to 18.4 | 3.5 | 38.3 | 97.2 | 162.1 | 233.5 | 164.5 |
| 18.4 to 20.7 | 2.5 | 26.0 | 64.7 | 108.0 | 157.5 | 100.8 |
| 20.7 to 23.0 | 2.3 | 24.9 | 61.8 | 104.0 | 150.1 | 89.4 |
| 23.0 to 25.2 | 1.9 | 18.3 | 46.6 | 82.1 | 114.0 | 63.4 |
| 25.2 to 27.5 | 1.8 | 17.9 | 47.5 | 80.3 | 114.4 | 58.8 |
| 27.5 to 29.8 | 2.3 | 21.3 | 55.8 | 96.6 | 141.4 | 67.6 |
| 29.8 to 32.1 | 2.5 | 19.5 | 48.6 | 85.8 | 124.6 | 58.1 |
| 32.1 to 34.4 | 1.4 | 8.9 | 23.8 | 42.9 | 59.1 | 26.2 |
| 34.4 to 36.7 | 1.7 | 8.9 | 23.0 | 39.1 | 55.4 | 23.6 |
| 36.7 to 39.0 | 0.5 | 2.3 | 6.4 | 10.9 | 15.3 | 6.7 |
| 39.0 to 41.3 | 2.6 | 10.4 | 28.6 | 54.1 | 75.7 | 30.9 |
| 41.3 to 43.6 | 3.4 | 13.8 | 37.3 | 73.1 | 103.0 | 42.2 |
| 43.6 to 45.9 | 2.7 | 13.4 | 33.5 | 64.1 | 94.8 | 38.7 |
| 45.9 to 48.2 | 1.5 | 8.3 | 22.5 | 43.6 | 61.8 | 25.1 |
| 48.2 to 50.5 | 0.4 | 1.9 | 5.3 | 10.7 | 14.5 | 5.9 |
| 50.5 to 52.8 | 0.6 | 3.6 | 10.0 | 17.4 | 26.7 | 10.6 |
| 52.8 to 55.1 | 0.5 | 2.8 | 7.6 | 12.3 | 19.3 | 7.4 |
| 55.1 to 57.4 | 0.4 | 3.1 | 8.2 | 14.7 | 23.2 | 8.6 |
| 57.4 to 59.7 | 0.6 | 6.0 | 15.6 | 26.3 | 37.2 | 15.2 |
| 59.7 to 62.0 | 0.4 | 4.4 | 11.1 | 18.7 | 28.6 | 11.4 |
| 62.0 to 64.3 | 0.4 | 3.6 | 8.9 | 14.5 | 22.7 | 8.9 |
| 64.3 to 66.6 | 0.3 | 1.7 | 4.3 | 7.2 | 10.7 | 4.2 |
| 66.6 to 68.9 | 0.5 | 2.4 | 6.4 | 10.6 | 16.5 | 6.0 |
| 68.9 to 71.2 | 0.4 | 1.7 | 4.7 | 7.5 | 11.8 | 4.3 |
| 71.2 to 73.5 | 0.4 | 1.8 | 4.6 | 7.5 | 13.1 | 4.6 |
| 73.5 to 75.7 | 0.6 | 3.1 | 6.8 | 13.0 | 20.4 | 7.7 |
| 75.7 to 78.0 | 0.6 | 2.8 | 7.3 | 13.0 | 19.9 | 7.7 |
| 78.0 to 80.3 | 0.5 | 2.5 | 5.9 | 10.8 | 16.0 | 6.2 |
| 80.3 to 82.6 | 0.6 | 2.4 | 6.2 | 11.5 | 17.3 | 6.5 |
| 82.6 to 84.9 | 0.7 | 2.1 | 6.0 | 12.0 | 17.6 | 6.6 |
| 84.9 to 87.2 | 1.0 | 2.5 | 6.9 | 13.8 | 20.6 | 7.4 |
| 87.2 to 89.5 | 0.1 | 0.3 | 0.9 | 1.8 | 2.8 | 0.9 |

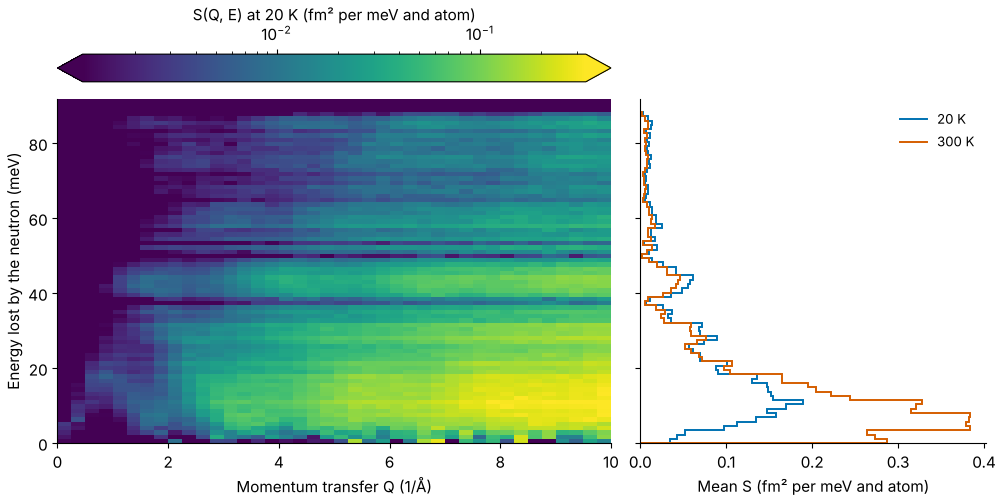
The coherent one-phonon scattering by a powder of ordering F1-1 at 20 K (left, on a logarithmic scale), and its mean over Q from 2 to 10 1/Å at two temperatures (right). The speckle comes from sampling 100 vectors in each shell of Q.

These are the peaks of the mean spectrum at 20 K. A peak is a bin, 1.15 meV wide, that stands over three combined standard errors above the dip between it and any higher one. The search starts after the first bin that lies wholly above 0.1 THz, and at most the ten highest are listed.

| Energy (meV) | THz | S (fm² per meV and atom) | Standard error of S over ten batches of directions |
| --- | --- | --- | --- |
| 10.9 | 2.64 | 0.1897 | ±0.0026 |
| 21.2 | 5.13 | 0.1004 | ±0.0014 |
| 28.1 | 6.80 | 0.0887 | ±0.0010 |
| 35.0 | 8.46 | 0.0372 | ±0.0003 |
| 44.2 | 10.68 | 0.0612 | ±0.0007 |
| 52.2 | 12.63 | 0.0190 | ±0.0003 |
| 54.5 | 13.18 | 0.0173 | ±0.0003 |
| 58.0 | 14.01 | 0.0247 | ±0.0005 |
| 76.3 | 18.45 | 0.0126 | ±0.0002 |
| 85.5 | 20.67 | 0.0132 | ±0.0001 |

### Ordering F1-2

The phonons are the learned potential's, from a supercell of 3100 atoms. In each of 40 shells of Q, 0.25 1/Å thick, 100 vectors were drawn at random. The table gives S(Q, E) in thousandths of fm² per meV and atom, averaged over ranges of Q in 1/Å. Empty rows are skipped. Below the optical modes the scattering comes from few of the vectors, and is the least sure. Warming fills the low modes, but its thermal factor also weakens every one-phonon line, so the warm spectrum can lie under the cold one at high energies.

| Energy (meV) | 20 K, Q 0 to 2 | 20 K, Q 2 to 4 | 20 K, Q 4 to 6 | 20 K, Q 6 to 8 | 20 K, Q 8 to 10 | 300 K, Q 2 to 10 |
| --- | --- | --- | --- | --- | --- | --- |
| 0.0 to 2.3 | 0.5 | 7.7 | 25.9 | 53.0 | 102.6 | 324.1 |
| 2.3 to 4.6 | 1.9 | 18.8 | 41.8 | 93.6 | 113.0 | 297.3 |
| 4.6 to 6.9 | 3.7 | 38.9 | 89.7 | 157.2 | 249.6 | 410.7 |
| 6.9 to 9.3 | 4.1 | 47.1 | 106.9 | 205.7 | 291.7 | 368.8 |
| 9.3 to 11.6 | 3.9 | 47.9 | 119.5 | 209.7 | 317.7 | 312.5 |
| 11.6 to 13.9 | 3.5 | 45.0 | 112.1 | 193.1 | 280.3 | 236.0 |
| 13.9 to 16.2 | 3.2 | 40.5 | 98.8 | 173.3 | 251.9 | 188.4 |
| 16.2 to 18.5 | 3.5 | 38.2 | 92.3 | 156.3 | 227.9 | 157.4 |
| 18.5 to 20.8 | 2.5 | 26.1 | 65.9 | 109.8 | 160.9 | 101.1 |
| 20.8 to 23.2 | 2.3 | 25.2 | 63.8 | 106.5 | 149.4 | 89.3 |
| 23.2 to 25.5 | 1.6 | 17.3 | 42.7 | 77.4 | 104.8 | 58.9 |
| 25.5 to 27.8 | 1.9 | 19.1 | 50.2 | 86.1 | 125.3 | 62.3 |
| 27.8 to 30.1 | 2.3 | 20.3 | 54.9 | 91.7 | 133.2 | 63.8 |
| 30.1 to 32.4 | 2.4 | 19.0 | 47.0 | 81.9 | 119.0 | 55.2 |
| 32.4 to 34.7 | 1.3 | 8.2 | 21.3 | 36.7 | 51.2 | 23.1 |
| 34.7 to 37.1 | 1.2 | 5.9 | 15.7 | 28.0 | 38.7 | 15.9 |
| 37.1 to 39.4 | 1.0 | 4.6 | 12.5 | 21.4 | 30.7 | 12.9 |
| 39.4 to 41.7 | 3.1 | 12.0 | 32.1 | 61.5 | 86.6 | 34.8 |
| 41.7 to 44.0 | 3.3 | 13.6 | 36.9 | 72.2 | 104.1 | 41.9 |
| 44.0 to 46.3 | 1.7 | 9.9 | 24.5 | 47.5 | 68.6 | 28.1 |
| 46.3 to 48.6 | 1.4 | 8.0 | 22.0 | 43.4 | 60.7 | 24.6 |
| 48.6 to 50.9 | 0.8 | 4.1 | 11.8 | 21.2 | 32.2 | 12.9 |
| 50.9 to 53.3 | 0.7 | 3.3 | 9.0 | 14.3 | 22.4 | 8.8 |
| 53.3 to 55.6 | 0.5 | 2.7 | 6.8 | 12.1 | 18.4 | 7.0 |
| 55.6 to 57.9 | 0.5 | 5.0 | 12.6 | 21.6 | 33.4 | 12.7 |
| 57.9 to 60.2 | 0.6 | 5.1 | 13.6 | 22.6 | 33.3 | 13.3 |
| 60.2 to 62.5 | 0.4 | 3.8 | 9.8 | 16.3 | 24.3 | 9.7 |
| 62.5 to 64.8 | 0.3 | 2.6 | 6.9 | 11.7 | 18.0 | 6.9 |
| 64.8 to 67.2 | 0.3 | 1.9 | 4.3 | 7.2 | 11.7 | 4.3 |
| 67.2 to 69.5 | 0.5 | 2.5 | 6.7 | 10.8 | 16.5 | 6.0 |
| 69.5 to 71.8 | 0.4 | 1.5 | 4.3 | 7.0 | 10.7 | 3.9 |
| 71.8 to 74.1 | 0.6 | 2.6 | 6.5 | 11.5 | 18.9 | 6.9 |
| 74.1 to 76.4 | 0.5 | 2.6 | 6.3 | 11.5 | 17.8 | 6.8 |
| 76.4 to 78.7 | 0.4 | 2.5 | 6.1 | 10.5 | 16.7 | 6.3 |
| 78.7 to 81.1 | 0.6 | 2.5 | 6.1 | 11.4 | 16.5 | 6.4 |
| 81.1 to 83.4 | 0.6 | 2.3 | 5.9 | 11.8 | 17.9 | 6.6 |
| 83.4 to 85.7 | 1.1 | 2.9 | 8.2 | 16.6 | 24.0 | 8.8 |
| 85.7 to 88.0 | 0.4 | 0.9 | 2.9 | 5.3 | 8.6 | 3.0 |
| 88.0 to 90.3 | 0.1 | 0.3 | 0.8 | 1.7 | 2.3 | 0.9 |

These are the peaks of the mean spectrum at 20 K. A peak is a bin, 1.16 meV wide, that stands over three combined standard errors above the dip between it and any higher one. The search starts after the first bin that lies wholly above 0.1 THz, and at most the ten highest are listed.

| Energy (meV) | THz | S (fm² per meV and atom) | Standard error of S over ten batches of directions |
| --- | --- | --- | --- |
| 9.8 | 2.38 | 0.1777 | ±0.0029 |
| 13.3 | 3.22 | 0.1649 | ±0.0018 |
| 16.8 | 4.06 | 0.1497 | ±0.0014 |
| 22.6 | 5.46 | 0.0908 | ±0.0013 |
| 28.4 | 6.86 | 0.0791 | ±0.0007 |
| 34.2 | 8.26 | 0.0377 | ±0.0008 |
| 41.1 | 9.94 | 0.0514 | ±0.0003 |
| 43.4 | 10.50 | 0.0757 | ±0.0008 |
| 48.1 | 11.62 | 0.0358 | ±0.0005 |
| 57.3 | 13.86 | 0.0223 | ±0.0003 |

### Ordering F1-4

The phonons are the learned potential's, from a supercell of 3100 atoms. In each of 40 shells of Q, 0.25 1/Å thick, 100 vectors were drawn at random. The table gives S(Q, E) in thousandths of fm² per meV and atom, averaged over ranges of Q in 1/Å. Empty rows are skipped. Below the optical modes the scattering comes from few of the vectors, and is the least sure. Warming fills the low modes, but its thermal factor also weakens every one-phonon line, so the warm spectrum can lie under the cold one at high energies.

| Energy (meV) | 20 K, Q 0 to 2 | 20 K, Q 2 to 4 | 20 K, Q 4 to 6 | 20 K, Q 6 to 8 | 20 K, Q 8 to 10 | 300 K, Q 2 to 10 |
| --- | --- | --- | --- | --- | --- | --- |
| 0.0 to 2.3 | 0.5 | 6.5 | 21.4 | 40.4 | 61.0 | 224.6 |
| 2.3 to 4.7 | 1.8 | 17.0 | 37.9 | 90.8 | 110.3 | 283.5 |
| 4.7 to 7.0 | 3.7 | 41.1 | 89.9 | 154.6 | 259.3 | 414.5 |
| 7.0 to 9.4 | 3.7 | 43.5 | 102.3 | 193.3 | 291.1 | 356.3 |
| 9.4 to 11.7 | 4.0 | 50.6 | 124.7 | 217.1 | 325.7 | 324.4 |
| 11.7 to 14.0 | 3.5 | 45.3 | 111.2 | 200.2 | 284.2 | 242.5 |
| 14.0 to 16.4 | 3.4 | 41.3 | 100.3 | 173.7 | 254.4 | 188.5 |
| 16.4 to 18.7 | 3.2 | 34.9 | 85.9 | 140.6 | 204.6 | 140.6 |
| 18.7 to 21.1 | 2.5 | 27.6 | 68.4 | 113.6 | 165.7 | 103.0 |
| 21.1 to 23.4 | 2.4 | 25.8 | 64.6 | 108.8 | 157.7 | 91.1 |
| 23.4 to 25.8 | 1.8 | 15.9 | 42.0 | 75.6 | 99.3 | 56.9 |
| 25.8 to 28.1 | 1.6 | 16.8 | 44.8 | 75.9 | 112.1 | 54.7 |
| 28.1 to 30.4 | 2.4 | 20.7 | 54.4 | 93.8 | 133.9 | 64.5 |
| 30.4 to 32.8 | 2.6 | 19.2 | 48.0 | 83.6 | 119.7 | 55.1 |
| 32.8 to 35.1 | 1.7 | 10.0 | 26.3 | 46.8 | 66.4 | 29.1 |
| 35.1 to 37.5 | 0.0 | 0.1 | 0.4 | 1.0 | 1.5 | 0.5 |
| 37.5 to 39.8 | 1.6 | 7.7 | 20.6 | 35.3 | 50.6 | 21.3 |
| 39.8 to 42.1 | 3.3 | 12.3 | 33.5 | 64.4 | 92.0 | 37.0 |
| 42.1 to 44.5 | 3.0 | 13.1 | 34.7 | 67.8 | 96.9 | 39.6 |
| 44.5 to 46.8 | 1.8 | 10.2 | 26.1 | 50.5 | 72.1 | 29.8 |
| 46.8 to 49.2 | 1.7 | 8.8 | 24.5 | 46.6 | 66.3 | 27.1 |
| 49.2 to 51.5 | 0.7 | 3.2 | 8.9 | 15.5 | 23.5 | 9.2 |
| 51.5 to 53.9 | 0.2 | 1.2 | 3.2 | 5.3 | 7.9 | 3.2 |
| 53.9 to 56.2 | 0.5 | 2.8 | 7.0 | 12.0 | 17.6 | 6.9 |
| 56.2 to 58.5 | 0.7 | 7.1 | 18.0 | 32.1 | 46.7 | 18.3 |
| 58.5 to 60.9 | 0.5 | 4.5 | 11.6 | 19.5 | 30.3 | 11.7 |
| 60.9 to 63.2 | 0.3 | 3.2 | 8.4 | 14.1 | 21.5 | 8.4 |
| 63.2 to 65.6 | 0.3 | 2.3 | 5.6 | 8.5 | 13.4 | 5.3 |
| 65.6 to 67.9 | 0.4 | 2.3 | 5.6 | 9.8 | 15.3 | 5.7 |
| 67.9 to 70.2 | 0.4 | 1.8 | 5.4 | 7.6 | 12.1 | 4.5 |
| 70.2 to 72.6 | 0.5 | 2.1 | 5.4 | 9.0 | 14.4 | 5.2 |
| 72.6 to 74.9 | 0.8 | 3.6 | 9.0 | 16.9 | 27.0 | 10.0 |
| 74.9 to 77.3 | 0.3 | 1.6 | 3.5 | 6.4 | 9.2 | 3.7 |
| 77.3 to 79.6 | 0.5 | 2.3 | 5.5 | 9.9 | 15.8 | 5.9 |
| 79.6 to 81.9 | 0.8 | 3.0 | 7.6 | 14.4 | 21.6 | 8.2 |
| 81.9 to 84.3 | 0.8 | 2.2 | 6.1 | 12.2 | 17.4 | 6.6 |
| 84.3 to 86.6 | 0.5 | 1.2 | 3.6 | 7.4 | 10.6 | 3.9 |
| 86.6 to 89.0 | 0.5 | 1.5 | 4.0 | 7.7 | 12.2 | 4.1 |
| 89.0 to 91.3 | 0.1 | 0.2 | 0.6 | 1.4 | 1.8 | 0.7 |

These are the peaks of the mean spectrum at 20 K. A peak is a bin, 1.17 meV wide, that stands over three combined standard errors above the dip between it and any higher one. The search starts after the first bin that lies wholly above 0.1 THz, and at most the ten highest are listed.

| Energy (meV) | THz | S (fm² per meV and atom) | Standard error of S over ten batches of directions |
| --- | --- | --- | --- |
| 10.0 | 2.41 | 0.1826 | ±0.0017 |
| 15.8 | 3.82 | 0.1533 | ±0.0015 |
| 20.5 | 4.95 | 0.0974 | ±0.0016 |
| 22.8 | 5.52 | 0.0963 | ±0.0009 |
| 25.2 | 6.09 | 0.0688 | ±0.0010 |
| 31.0 | 7.50 | 0.0812 | ±0.0007 |
| 34.5 | 8.35 | 0.0438 | ±0.0007 |
| 40.4 | 9.77 | 0.0531 | ±0.0007 |
| 42.7 | 10.33 | 0.0606 | ±0.0009 |
| 48.6 | 11.75 | 0.0393 | ±0.0006 |

### Limits

As a test, six supercells were drawn from the harmonic phonons' own distribution of displacements, with zero-point motion. This is the rms force that the harmonic constants miss in them, as a share of the whole, at the first of 100, 300 and 600 K where it passes 40%. The test's supercell is smaller than the phonons', and has harmonic constants of its own. A large share need not shift an element's mean frequency much.

| T (K) | All atoms of ordering F1-1 | F | Ge | La | Yb |
| --- | --- | --- | --- | --- | --- |
| 600 | 33% | 34% | 29% | 40% | 35% |

The bars cover the sampling alone. Incoherent scattering, absorption, scattering by several phonons and the modes' widths are left out, as is which Q and E an instrument can reach. With the force constants interpolated between the supercell's own wave vectors, ordering F1-1 has imaginary modes down to 0.16i THz, which are left out of any sum that meets them. At q = (−1/22, 1/22, −3/22) in the conventional cell's reciprocal axes, interpolation gives 0.16i THz, and a supercell that holds that wave vector gives 0.28 THz. So that mode is an artefact of the interpolation. With the force constants interpolated between the supercell's own wave vectors, ordering F1-2 has imaginary modes down to 0.14i THz, which are left out of any sum that meets them. At q = (−1/22, 1/22, −3/22) in the conventional cell's reciprocal axes, interpolation gives 0.14i THz, and a supercell that holds that wave vector gives 0.27 THz. So that mode is an artefact of the interpolation. With the force constants interpolated between the supercell's own wave vectors, ordering F1-4 has imaginary modes down to 0.18i THz, which are left out of any sum that meets them. At q = (−1/21, 1/21, −1/7) in the conventional cell's reciprocal axes, interpolation gives 0.18i THz, and a supercell that holds that wave vector gives 0.29 THz. So that mode is an artefact of the interpolation. For La in ordering F1-1 40% of the rms force isn't harmonic at 600 K, so that element's motion is rough from there. No separate long-range electric term is added to the phonons, so the splitting of longitudinal from transverse optical modes is missing at Γ and rough near it. The potential has no spins, and magnetic scattering is left out.

## Powder patterns and thermal motion of polymorph F1

DFT here is VASP in r²SCAN+rVV10.

The phonons here are calculated in the learned interatomic potential that was used for the structure search.

A powder pattern is how a laboratory would recognise the phase. The lines' places follow from the cell by Bragg's law, λ = 2d sin θ, and their strengths from the structure factor F = Σ f·exp(−2π² g·U·g)·exp(2πi g·r), summed over the atoms. Here g is the reciprocal vector of length 1/d, r an atom's place, U its tensor of mean square displacements, and f its scattering strength. For X-rays f starts at the atomic number and falls with sin θ/λ, and for neutrons it's a fixed length, which doesn't grow with the atomic number. Both come from standard tables for neutral, natural atoms. The wavelength is set to λ = 1.5406 Å (copper Kα₁) throughout.

Polymorph F1 is an ensemble of orderings. Patterns were simulated for ordering F1-1 (P1, 50 atoms), ordering F1-2 (P1, 50 atoms) and ordering F1-4 (P1, 50 atoms), which stand for 69%, 21% and 9% of its weight at 300 K, each for itself and for any uncalculated orderings that are assigned to it. The drawn pattern is their sum with those weights. Each is a periodic ordering, so disorder within a crystal isn't included.

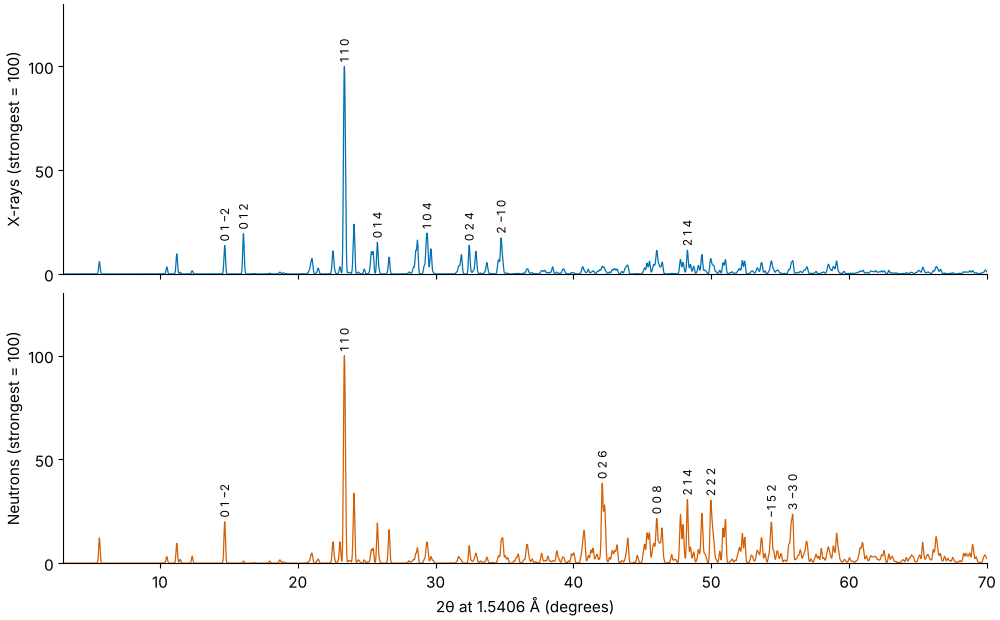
The calculated powder pattern of ordering F1-1, ordering F1-2 and ordering F1-4, added by their weights as separate crystallites, for X-rays (top) and neutrons (bottom). Lines are given a full width of 0.12°, and some strong peaks are labelled, in the conventional cell of ordering F1-1, by the reflection that adds the most at their top.

### Ordering F1-1

DFT's static cell, in P1, has a = 5.117, b = 8.783 and c = 15.723 Å, with α = 94.8°, β = 90.3° and γ = 106.7°. The thermal strain comes from the learned potential's phonons in twelve strained cells. To first order it is the elastic compliance times Σ E·γ/V, where E is a mode's energy with its zero-point part, γ its Grüneisen tensor and V the volume. At 300 K that gives 0.82%, 0.46% and 0.53% along a, b and c. The cell then has a = 5.160, b = 8.823 and c = 15.807 Å, with α = 94.7°, β = 90.3° and γ = 106.8°, which is 1.8% larger in volume. The fractional coordinates are left as DFT's.

#### Thermal motion

An atom of mass m has U = Σ E·e·e*/(m·ω²), averaged over the mesh's wave vectors and summed over the branches, where E is a mode's energy with its zero-point part and e the atom's part of its eigenvector. These come from the learned potential's harmonic phonons, on a mesh of 12×8×4. A finite mesh misses a little of the longest waves' motion. At 300 K the distinct sites have the following, in Å², with B = 8π²U for the mean.

| Element and Wyckoff letter | x | y | z | Least U | Middle | Greatest | Mean U | B |
| --- | --- | --- | --- | --- | --- | --- | --- | --- |
| F a | 0.0822 | 0.9977 | 0.2082 | 0.0071 | 0.0164 | 0.0271 | 0.0169 | 1.33 |
| F a | 0.0554 | 0.7465 | 0.2770 | 0.0067 | 0.0124 | 0.0196 | 0.0129 | 1.02 |
| F a | 0.5383 | 0.5261 | 0.2265 | 0.0067 | 0.0146 | 0.0169 | 0.0127 | 1.00 |
| F a | 0.7703 | 0.1376 | 0.3191 | 0.0068 | 0.0159 | 0.0223 | 0.0150 | 1.18 |
| F a | 0.5950 | 0.5263 | 0.0227 | 0.0108 | 0.0213 | 0.0349 | 0.0223 | 1.76 |
| F a | 0.7502 | 0.4510 | 0.3691 | 0.0073 | 0.0172 | 0.0246 | 0.0164 | 1.29 |
| F a | 0.0350 | 0.4572 | 0.2273 | 0.0065 | 0.0125 | 0.0199 | 0.0130 | 1.03 |
| F a | 0.3030 | 0.2029 | 0.3308 | 0.0071 | 0.0159 | 0.0214 | 0.0148 | 1.17 |
| F a | 0.0402 | 0.4592 | 0.9896 | 0.0116 | 0.0173 | 0.0283 | 0.0191 | 1.51 |
| F a | 0.0766 | 0.1242 | 0.4876 | 0.0073 | 0.0132 | 0.0173 | 0.0126 | 1.00 |
| F a | 0.3292 | 0.9196 | 0.4107 | 0.0072 | 0.0121 | 0.0155 | 0.0116 | 0.92 |
| F a | 0.2801 | 0.6788 | 0.1417 | 0.0060 | 0.0171 | 0.0203 | 0.0145 | 1.14 |
| F a | 0.3071 | 0.6028 | 0.3616 | 0.0061 | 0.0119 | 0.0167 | 0.0116 | 0.92 |
| F a | 0.2916 | 0.9635 | 0.0678 | 0.0070 | 0.0140 | 0.0240 | 0.0150 | 1.18 |
| F a | 0.7689 | 0.8875 | 0.0800 | 0.0080 | 0.0156 | 0.0220 | 0.0152 | 1.20 |
| F a | 0.5858 | 0.8223 | 0.2691 | 0.0070 | 0.0134 | 0.0160 | 0.0121 | 0.96 |
| F a | 0.7706 | 0.8051 | 0.4306 | 0.0069 | 0.0117 | 0.0157 | 0.0114 | 0.90 |
| F a | 0.3273 | 0.2398 | 0.1392 | 0.0070 | 0.0144 | 0.0149 | 0.0121 | 0.96 |
| F a | 0.8102 | 0.1701 | 0.1435 | 0.0070 | 0.0136 | 0.0206 | 0.0138 | 1.09 |
| F a | 0.9275 | 0.0035 | 0.6985 | 0.0063 | 0.0165 | 0.0238 | 0.0155 | 1.22 |
| F a | 0.2404 | 0.8230 | 0.7593 | 0.0067 | 0.0167 | 0.0189 | 0.0141 | 1.11 |
| F a | 0.4229 | 0.4597 | 0.7104 | 0.0066 | 0.0124 | 0.0200 | 0.0130 | 1.03 |
| F a | 0.9458 | 0.2343 | 0.8204 | 0.0080 | 0.0167 | 0.0231 | 0.0159 | 1.26 |
| F a | 0.4638 | 0.5099 | 0.5000 | 0.0095 | 0.0155 | 0.0249 | 0.0166 | 1.31 |
| F a | 0.6793 | 0.4465 | 0.8624 | 0.0091 | 0.0136 | 0.0254 | 0.0161 | 1.27 |
| F a | 0.9882 | 0.5355 | 0.7056 | 0.0071 | 0.0148 | 0.0174 | 0.0131 | 1.03 |
| F a | 0.4083 | 0.1393 | 0.8027 | 0.0078 | 0.0176 | 0.0318 | 0.0191 | 1.51 |
| F a | 0.9866 | 0.5792 | 0.5134 | 0.0085 | 0.0174 | 0.0313 | 0.0191 | 1.50 |
| F a | 0.0351 | 0.1275 | 0.9996 | 0.0073 | 0.0146 | 0.0188 | 0.0136 | 1.07 |
| F a | 0.5448 | 0.9290 | 0.9075 | 0.0093 | 0.0157 | 0.0197 | 0.0149 | 1.18 |
| F a | 0.4208 | 0.6983 | 0.6315 | 0.0063 | 0.0161 | 0.0196 | 0.0140 | 1.10 |
| F a | 0.2642 | 0.5908 | 0.8444 | 0.0066 | 0.0147 | 0.0202 | 0.0139 | 1.09 |
| F a | 0.1233 | 0.8880 | 0.5696 | 0.0075 | 0.0132 | 0.0167 | 0.0124 | 0.98 |
| F a | 0.6688 | 0.9684 | 0.5631 | 0.0069 | 0.0114 | 0.0207 | 0.0130 | 1.03 |
| F a | 0.6840 | 0.7401 | 0.7729 | 0.0070 | 0.0147 | 0.0199 | 0.0139 | 1.09 |
| F a | 0.9679 | 0.7751 | 0.9379 | 0.0091 | 0.0149 | 0.0226 | 0.0155 | 1.23 |
| F a | 0.3676 | 0.1728 | 0.6312 | 0.0075 | 0.0132 | 0.0192 | 0.0133 | 1.05 |
| F a | 0.9251 | 0.2447 | 0.6292 | 0.0070 | 0.0144 | 0.0149 | 0.0121 | 0.96 |
| Ge a | 0.7064 | 0.3900 | 0.4811 | 0.0083 | 0.0110 | 0.0141 | 0.0111 | 0.88 |
| Ge a | 0.3064 | 0.6444 | 0.2518 | 0.0050 | 0.0056 | 0.0064 | 0.0056 | 0.45 |
| Ge a | 0.0473 | 0.0629 | 0.1046 | 0.0046 | 0.0069 | 0.0089 | 0.0068 | 0.54 |
| Ge a | 0.6756 | 0.3487 | 0.9666 | 0.0102 | 0.0126 | 0.0142 | 0.0123 | 0.97 |
| Ge a | 0.3383 | 0.6454 | 0.7376 | 0.0050 | 0.0061 | 0.0070 | 0.0060 | 0.47 |
| Ge a | 0.0220 | 0.0647 | 0.5940 | 0.0045 | 0.0066 | 0.0080 | 0.0064 | 0.50 |
| La a | 0.3686 | 0.7205 | 0.9922 | 0.0053 | 0.0073 | 0.0129 | 0.0085 | 0.67 |
| La a | 0.9968 | 0.9804 | 0.8498 | 0.0052 | 0.0065 | 0.0103 | 0.0074 | 0.58 |
| Yb a | 0.3859 | 0.7480 | 0.4934 | 0.0051 | 0.0066 | 0.0080 | 0.0066 | 0.52 |
| Yb a | 0.9956 | 0.9725 | 0.3470 | 0.0052 | 0.0063 | 0.0083 | 0.0066 | 0.52 |
| Yb a | 0.6301 | 0.2982 | 0.2508 | 0.0057 | 0.0059 | 0.0068 | 0.0061 | 0.48 |
| Yb a | 0.6850 | 0.3096 | 0.7381 | 0.0064 | 0.0068 | 0.0075 | 0.0069 | 0.54 |

| T (K) | Mean U of F | Mean U of Ge | Mean U of La | Mean U of Yb |
| --- | --- | --- | --- | --- |
| 0 | 0.0041 | 0.0015 | 0.0012 | 0.0010 |
| 100 | 0.0063 | 0.0031 | 0.0029 | 0.0024 |
| 200 | 0.0102 | 0.0055 | 0.0054 | 0.0044 |
| 300 | 0.0145 | 0.0080 | 0.0079 | 0.0065 |
| 400 | 0.0190 | 0.0106 | 0.0105 | 0.0087 |
| 600 | 0.0280 | 0.0158 | 0.0157 | 0.0130 |
| 900 | 0.0418 | 0.0237 | 0.0235 | 0.0194 |

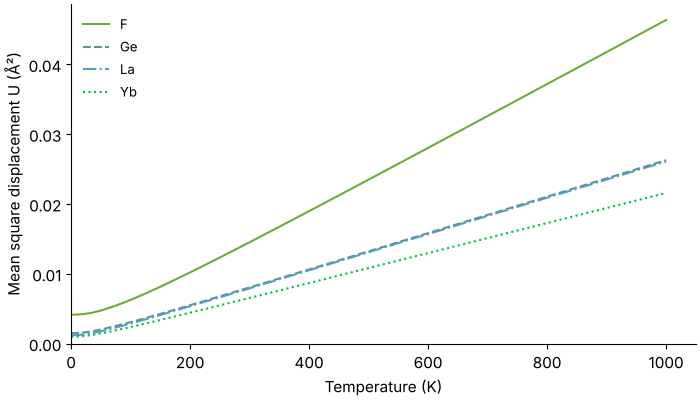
The harmonic mean square displacement along one direction in ordering F1-1, averaged over directions and over each element's atoms. What remains at 0 K is zero-point motion.

#### The strongest X-ray line, worked through

For 1 1 0, d = 3.8043 Å, so 2θ = 23.36° and sin θ/λ = 0.1314 per Å. Each element's sum is over its atoms in the calculated cell of 50, and holds their phases and thermal factors.

| Element | f (electrons) | Sum, real part | Imaginary part |
| --- | --- | --- | --- |
| F | 7.86 | 2.273 | 2.035 |
| Ge | 28.26 | 5.323 | 1.452 |
| La | 49.77 | 1.814 | 0.382 |
| Yb | 63.89 | 3.514 | 0.075 |

Adding f times each sum gives |F| = 489.8 electrons. The line's strength is |F|² times the number of equivalent reflections, 2, times the Lorentz and polarisation factor (1 + cos²2θ)/(sin²θ·cos θ) = 45.9. Neutrons have the same form without the factor 1 + cos²2θ.

#### Lines

From 2θ = 3.1° to 70°, 358 distinct reflections reach 1% of the strongest for X-rays or for neutrons. These are the 150 strongest. Reflections that overlap are listed apart.

| h k l | d (Å) | 2θ (°) | Equivalents | X-ray F (electrons) | X-ray strength (strongest = 100) | Neutron F (fm) | Neutron strength (strongest = 100) |
| --- | --- | --- | --- | --- | --- | --- | --- |
| 0 0 1 | 15.7466 | 5.61 | 2 | 39.5 | 11.8 | 14.2 | 24.0 |
| 0 1 0 | 8.4155 | 10.50 | 2 | 49.8 | 5.3 | 11.6 | 4.7 |
| 0 0 2 | 7.8733 | 11.23 | 2 | 91.6 | 15.7 | 22.4 | 15.2 |
| 0 1 1 | 7.1675 | 12.34 | 2 | 46.3 | 3.3 | 16.6 | 6.9 |
| 0 1 −2 | 6.0164 | 14.71 | 2 | 135.4 | 19.8 | 39.9 | 28.1 |
| 0 1 2 | 5.5151 | 16.06 | 2 | 179.3 | 29.1 | 9.7 | 1.4 |
| 1 0 −2 | 4.2397 | 20.94 | 2 | 117.8 | 7.3 | 22.9 | 4.6 |
| 1 −1 2 | 4.2183 | 21.04 | 2 | 133.0 | 9.2 | 26.0 | 5.9 |
| 0 0 4 | 3.9366 | 22.57 | 2 | 208.2 | 19.4 | 47.8 | 17.5 |
| 0 2 −2 | 3.8529 | 23.07 | 2 | 114.1 | 5.6 | 46.8 | 16.0 |
| 1 1 0 | 3.8043 | 23.36 | 2 | 489.8 | 100.0 | 118.3 | 100.0 |
| 1 −2 0 | 3.7911 | 23.45 | 2 | 491.4 | 99.9 | 116.9 | 96.9 |
| 0 1 −4 | 3.6911 | 24.09 | 2 | 319.8 | 40.0 | 90.4 | 55.1 |
| 1 1 −2 | 3.5117 | 25.34 | 2 | 218.8 | 16.8 | 40.8 | 10.2 |
| 1 −2 2 | 3.4927 | 25.48 | 2 | 216.9 | 16.3 | 42.5 | 10.9 |
| 0 1 4 | 3.4524 | 25.78 | 2 | 274.2 | 25.5 | 73.2 | 31.7 |
| 1 1 2 | 3.3451 | 26.63 | 2 | 144.2 | 6.6 | 47.4 | 12.5 |
| −1 2 2 | 3.3437 | 26.64 | 2 | 143.0 | 6.5 | 48.0 | 12.8 |
| 1 0 −4 | 3.1233 | 28.56 | 2 | 283.2 | 21.9 | 42.9 | 8.9 |
| 1 −1 4 | 3.1086 | 28.69 | 2 | 289.3 | 22.6 | 46.9 | 10.6 |
| −1 1 4 | 3.0440 | 29.32 | 2 | 308.7 | 24.6 | 50.2 | 11.7 |
| 1 0 4 | 3.0349 | 29.41 | 2 | 309.7 | 24.6 | 49.2 | 11.1 |
| 0 2 −4 | 3.0082 | 29.67 | 2 | 282.8 | 20.1 | 32.6 | 4.8 |
| 1 1 −4 | 2.8245 | 31.65 | 2 | 134.6 | 4.0 | 28.5 | 3.3 |
| 1 −2 4 | 2.8101 | 31.82 | 2 | 137.0 | 4.1 | 21.6 | 1.9 |
| 0 3 0 | 2.8052 | 31.88 | 2 | 250.2 | 13.5 | 14.2 | 0.8 |
| 0 2 4 | 2.7576 | 32.44 | 2 | 323.2 | 21.7 | 58.1 | 12.9 |
| 0 3 −2 | 2.7183 | 32.92 | 2 | 278.3 | 15.6 | 39.3 | 5.8 |
| −1 2 4 | 2.6577 | 33.70 | 2 | 161.9 | 5.0 | 24.9 | 2.2 |
| 1 1 4 | 2.6546 | 33.74 | 2 | 169.5 | 5.5 | 30.5 | 3.3 |
| 2 −1 0 | 2.5797 | 34.75 | 2 | 407.9 | 29.7 | 63.0 | 13.4 |
| 0 3 2 | 2.5727 | 34.84 | 2 | 221.7 | 8.7 | 47.1 | 7.4 |
| 0 1 −6 | 2.5698 | 34.89 | 2 | 122.5 | 2.7 | 57.5 | 11.1 |
| 1 −3 3 | 2.5568 | 35.07 | 2 | 60.8 | 0.6 | 39.9 | 5.3 |
| 1 1 −5 | 2.5034 | 35.84 | 2 | 54.1 | 0.5 | 40.4 | 5.2 |
| 1 −2 5 | 2.4917 | 36.02 | 2 | 59.0 | 0.6 | 45.1 | 6.4 |
| −2 1 2 | 2.4545 | 36.58 | 2 | 114.0 | 2.1 | 51.3 | 8.1 |
| 2 0 −1 | 2.4501 | 36.65 | 2 | 38.9 | 0.2 | 39.1 | 4.7 |
| 2 −1 2 | 2.4485 | 36.67 | 2 | 100.4 | 1.6 | 44.9 | 6.2 |
| 2 −2 1 | 2.4424 | 36.77 | 2 | 54.2 | 0.5 | 40.3 | 4.9 |
| 0 3 −4 | 2.3846 | 37.69 | 2 | 70.8 | 0.7 | 47.2 | 6.5 |
| −1 2 5 | 2.3587 | 38.12 | 2 | 76.6 | 0.9 | 36.7 | 3.8 |
| 0 2 −6 | 2.3192 | 38.80 | 2 | 110.7 | 1.7 | 49.9 | 6.9 |
| −1 1 6 | 2.2960 | 39.21 | 2 | 165.7 | 3.8 | 43.1 | 5.0 |
| 2 0 −3 | 2.2598 | 39.86 | 2 | 104.1 | 1.4 | 57.3 | 8.6 |
| 2 −2 3 | 2.2492 | 40.06 | 2 | 66.5 | 0.6 | 52.8 | 7.2 |
| −1 3 4 | 2.2169 | 40.66 | 2 | 142.3 | 2.6 | 51.7 | 6.8 |
| −2 2 3 | 2.2122 | 40.75 | 2 | 104.4 | 1.4 | 72.5 | 13.3 |
| 2 0 3 | 2.2091 | 40.81 | 2 | 104.5 | 1.4 | 81.5 | 16.7 |
| 0 3 4 | 2.1960 | 41.07 | 2 | 142.0 | 2.5 | 39.9 | 4.0 |
| 1 3 −1 | 2.1858 | 41.27 | 2 | 76.9 | 0.7 | 57.3 | 8.1 |
| 1 −4 1 | 2.1789 | 41.41 | 2 | 80.2 | 0.8 | 53.7 | 7.1 |
| 1 −3 5 | 2.1763 | 41.46 | 2 | 54.3 | 0.4 | 40.1 | 3.9 |
| −2 3 1 | 2.1625 | 41.74 | 2 | 74.7 | 0.7 | 50.8 | 6.3 |
| 1 3 −2 | 2.1481 | 42.03 | 2 | 90.2 | 1.0 | 44.8 | 4.8 |
| 0 2 6 | 2.1446 | 42.10 | 2 | 202.4 | 4.8 | 153.4 | 56.1 |
| 2 −3 2 | 2.1385 | 42.23 | 2 | 125.5 | 1.8 | 41.6 | 4.1 |
| 1 3 1 | 2.1383 | 42.23 | 2 | 162.8 | 3.1 | 112.0 | 29.8 |
| −1 4 1 | 2.1338 | 42.32 | 2 | 88.6 | 0.9 | 89.5 | 18.9 |
| 2 0 −4 | 2.1198 | 42.62 | 2 | 130.3 | 1.9 | 48.9 | 5.6 |
| 2 −2 4 | 2.1092 | 42.84 | 2 | 168.8 | 3.2 | 63.1 | 9.2 |
| 0 4 0 | 2.1039 | 42.95 | 2 | 135.1 | 2.0 | 44.3 | 4.5 |
| 1 1 6 | 2.1003 | 43.03 | 2 | 126.4 | 1.8 | 43.2 | 4.3 |
| 2 1 2 | 2.0948 | 43.15 | 2 | 143.2 | 2.3 | 65.8 | 9.9 |
| −2 3 2 | 2.0926 | 43.20 | 2 | 126.2 | 1.8 | 52.2 | 6.2 |
| 1 3 2 | 2.0607 | 43.90 | 2 | 177.3 | 3.3 | 58.3 | 7.5 |
| −1 4 2 | 2.0575 | 43.97 | 2 | 192.6 | 3.9 | 75.8 | 12.7 |
| 0 3 −6 | 2.0055 | 45.18 | 2 | 179.6 | 3.2 | 77.1 | 12.5 |
| −2 1 5 | 1.9997 | 45.31 | 2 | 132.8 | 1.7 | 67.1 | 9.4 |
| 1 2 −6 | 1.9988 | 45.34 | 2 | 266.5 | 7.0 | 65.0 | 8.8 |
| −2 3 3 | 1.9962 | 45.40 | 2 | 58.2 | 0.3 | 54.3 | 6.2 |
| 2 −1 5 | 1.9917 | 45.51 | 2 | 85.6 | 0.7 | 61.6 | 7.9 |
| 1 1 −7 | 1.9912 | 45.52 | 2 | 96.2 | 0.9 | 50.8 | 5.4 |
| 1 −3 6 | 1.9908 | 45.53 | 2 | 278.1 | 7.6 | 68.3 | 9.7 |
| 1 3 −4 | 1.9775 | 45.85 | 2 | 283.5 | 7.8 | 86.6 | 15.4 |
| 1 −4 4 | 1.9701 | 46.03 | 2 | 293.0 | 8.2 | 89.9 | 16.5 |
| 0 0 8 | 1.9683 | 46.08 | 2 | 386.7 | 14.3 | 112.4 | 25.7 |
| 2 1 −4 | 1.9637 | 46.19 | 2 | 308.3 | 9.0 | 89.8 | 16.4 |
| 0 1 −8 | 1.9547 | 46.42 | 2 | 139.6 | 1.8 | 92.9 | 17.4 |
| 2 −3 4 | 1.9528 | 46.46 | 2 | 315.3 | 9.3 | 89.8 | 16.2 |
| 0 4 −4 | 1.9265 | 47.14 | 2 | 74.5 | 0.5 | 58.3 | 6.6 |
| 2 2 0 | 1.9022 | 47.78 | 2 | 329.6 | 9.6 | 128.9 | 31.8 |
| 2 −4 0 | 1.8956 | 47.95 | 2 | 341.6 | 10.2 | 129.2 | 31.7 |
| −2 3 4 | 1.8844 | 48.26 | 2 | 345.9 | 10.3 | 120.4 | 27.3 |
| 2 1 4 | 1.8833 | 48.29 | 2 | 344.0 | 10.2 | 117.7 | 26.0 |
| 2 2 −2 | 1.8757 | 48.49 | 2 | 285.2 | 6.9 | 77.1 | 11.1 |
| 2 −4 2 | 1.8667 | 48.74 | 2 | 278.2 | 6.5 | 68.8 | 8.8 |
| −1 3 6 | 1.8554 | 49.06 | 2 | 214.5 | 3.8 | 55.4 | 5.6 |
| 1 2 6 | 1.8541 | 49.10 | 2 | 208.7 | 3.6 | 46.0 | 3.9 |
| 1 0 −8 | 1.8472 | 49.29 | 2 | 159.1 | 2.1 | 72.5 | 9.5 |
| 1 3 4 | 1.8465 | 49.31 | 2 | 251.6 | 5.2 | 57.2 | 5.9 |
| 0 2 −8 | 1.8456 | 49.34 | 2 | 155.9 | 2.0 | 90.8 | 15.0 |
| −1 4 4 | 1.8455 | 49.34 | 2 | 268.2 | 5.9 | 75.5 | 10.3 |
| 1 −1 8 | 1.8416 | 49.45 | 2 | 146.5 | 1.7 | 61.5 | 6.8 |
| 2 0 −6 | 1.8252 | 49.93 | 2 | 237.8 | 4.5 | 78.9 | 11.1 |
| 2 2 2 | 1.8233 | 49.98 | 2 | 275.2 | 6.0 | 126.9 | 28.6 |
| −2 4 2 | 1.8199 | 50.08 | 2 | 268.5 | 5.7 | 124.2 | 27.3 |
| 2 −2 6 | 1.8160 | 50.20 | 2 | 260.4 | 5.3 | 90.9 | 14.5 |
| 1 1 −8 | 1.7942 | 50.85 | 2 | 364.8 | 10.2 | 135.0 | 31.4 |
| 1 −2 8 | 1.7882 | 51.03 | 2 | 374.9 | 10.6 | 137.2 | 32.3 |
| 1 4 0 | 1.7602 | 51.91 | 2 | 157.1 | 1.8 | 51.3 | 4.4 |
| 1 −5 0 | 1.7562 | 52.03 | 2 | 171.2 | 2.1 | 61.5 | 6.3 |
| 1 4 −2 | 1.7490 | 52.26 | 2 | 312.9 | 7.0 | 82.6 | 11.2 |
| 1 3 −6 | 1.7488 | 52.27 | 2 | 211.3 | 3.2 | 80.3 | 10.6 |
| 1 −5 2 | 1.7441 | 52.42 | 2 | 317.6 | 7.2 | 81.9 | 11.0 |
| 1 −4 6 | 1.7425 | 52.47 | 2 | 194.5 | 2.7 | 65.1 | 6.9 |
| 0 2 8 | 1.7262 | 53.01 | 2 | 194.8 | 2.6 | 56.4 | 5.1 |
| 0 4 −6 | 1.7160 | 53.35 | 2 | 256.7 | 4.5 | 74.8 | 8.9 |
| 1 4 −3 | 1.7124 | 53.47 | 2 | 133.5 | 1.2 | 61.9 | 6.1 |
| −1 2 8 | 1.7084 | 53.60 | 2 | 316.0 | 6.8 | 91.6 | 13.3 |
| 1 1 8 | 1.7056 | 53.70 | 2 | 318.4 | 6.8 | 89.9 | 12.8 |
| 1 4 2 | 1.6881 | 54.30 | 2 | 299.0 | 5.9 | 110.2 | 18.8 |
| −1 5 2 | 1.6856 | 54.39 | 2 | 303.2 | 6.0 | 113.7 | 20.0 |
| 0 3 −8 | 1.6815 | 54.53 | 2 | 222.7 | 3.2 | 59.9 | 5.5 |
| 2 2 −5 | 1.6748 | 54.77 | 2 | 80.8 | 0.4 | 68.1 | 7.1 |
| 2 −4 5 | 1.6656 | 55.09 | 2 | 59.6 | 0.2 | 67.7 | 6.9 |
| 3 0 0 | 1.6459 | 55.81 | 2 | 391.6 | 9.5 | 150.9 | 33.8 |
| 3 −3 0 | 1.6427 | 55.93 | 2 | 402.9 | 10.0 | 154.6 | 35.3 |
| 3 0 −2 | 1.6207 | 56.76 | 2 | 186.4 | 2.1 | 57.3 | 4.7 |
| 0 5 2 | 1.6174 | 56.88 | 2 | 218.5 | 2.8 | 93.8 | 12.7 |
| 3 −3 2 | 1.6150 | 56.97 | 2 | 178.3 | 1.9 | 59.2 | 5.0 |
| 0 5 −4 | 1.5987 | 57.61 | 2 | 173.0 | 1.7 | 55.7 | 4.4 |
| 1 4 −5 | 1.5940 | 57.79 | 2 | 11.6 | 0.0 | 61.4 | 5.3 |
| 1 −5 5 | 1.5891 | 57.99 | 2 | 100.4 | 0.6 | 88.1 | 10.8 |
| 2 −4 6 | 1.5790 | 58.40 | 2 | 146.7 | 1.2 | 60.6 | 5.1 |
| −2 1 8 | 1.5679 | 58.85 | 2 | 325.7 | 5.8 | 100.7 | 13.8 |
| −3 2 4 | 1.5659 | 58.93 | 2 | 255.9 | 3.6 | 68.5 | 6.4 |
| 3 −1 4 | 1.5622 | 59.09 | 2 | 262.7 | 3.7 | 68.7 | 6.4 |
| 2 −1 8 | 1.5618 | 59.11 | 2 | 348.2 | 6.6 | 111.7 | 16.9 |
| 1 4 4 | 1.5592 | 59.21 | 2 | 59.6 | 0.2 | 56.9 | 4.4 |
| −1 5 4 | 1.5580 | 59.26 | 2 | 86.8 | 0.4 | 58.2 | 4.6 |
| 1 4 −6 | 1.5216 | 60.83 | 2 | 178.1 | 1.6 | 74.9 | 7.3 |
| 0 2 −10 | 1.5188 | 60.95 | 2 | 80.5 | 0.3 | 83.2 | 9.0 |
| 1 −5 6 | 1.5169 | 61.03 | 2 | 173.9 | 1.5 | 58.7 | 4.4 |
| 1 1 −10 | 1.4879 | 62.36 | 2 | 206.7 | 2.1 | 70.9 | 6.3 |
| 1 −2 10 | 1.4838 | 62.55 | 2 | 216.3 | 2.2 | 77.0 | 7.4 |
| 0 5 −6 | 1.4763 | 62.90 | 2 | 238.5 | 2.7 | 74.3 | 6.8 |
| 1 2 9 | 1.4396 | 64.70 | 2 | 53.9 | 0.1 | 56.7 | 3.8 |
| 0 3 −10 | 1.4271 | 65.33 | 2 | 313.2 | 4.3 | 117.2 | 16.1 |
| −1 6 2 | 1.4200 | 65.70 | 2 | 138.3 | 0.8 | 56.9 | 3.8 |
| −2 2 9 | 1.4123 | 66.11 | 2 | 92.0 | 0.4 | 65.9 | 5.0 |
| 2 2 −8 | 1.4123 | 66.11 | 2 | 203.6 | 1.8 | 67.1 | 5.2 |
| −3 4 4 | 1.4086 | 66.30 | 2 | 123.0 | 0.6 | 59.8 | 4.1 |
| 3 1 4 | 1.4086 | 66.30 | 2 | 132.1 | 0.7 | 63.6 | 4.6 |
| 2 0 9 | 1.4081 | 66.33 | 2 | 69.6 | 0.2 | 63.2 | 4.6 |
| −1 4 8 | 1.4070 | 66.39 | 2 | 191.6 | 1.5 | 60.0 | 4.1 |
| 2 −4 8 | 1.4051 | 66.49 | 2 | 208.8 | 1.8 | 57.1 | 3.7 |
| 2 4 2 | 1.3719 | 68.32 | 2 | 184.9 | 1.4 | 75.4 | 6.3 |
| −2 6 2 | 1.3688 | 68.49 | 2 | 179.5 | 1.3 | 71.8 | 5.7 |
| 0 6 2 | 1.3606 | 68.97 | 2 | 280.3 | 3.0 | 122.1 | 16.2 |

### Ordering F1-2

DFT's static cell, in P1, has a = 5.134, b = 8.778 and c = 15.737 Å, with α = 94.8°, β = 90.6° and γ = 106.8°. The thermal strain comes from the learned potential's phonons in twelve strained cells. To first order it is the elastic compliance times Σ E·γ/V, where E is a mode's energy with its zero-point part, γ its Grüneisen tensor and V the volume. At 300 K that gives 0.90%, 0.47% and 0.72% along a, b and c. The cell then has a = 5.180, b = 8.819 and c = 15.850 Å, with α = 94.7°, β = 90.5° and γ = 106.9°, which is 2.1% larger in volume. The fractional coordinates are left as DFT's.

#### Thermal motion

An atom of mass m has U = Σ E·e·e*/(m·ω²), averaged over the mesh's wave vectors and summed over the branches, where E is a mode's energy with its zero-point part and e the atom's part of its eigenvector. These come from the learned potential's harmonic phonons, on a mesh of 12×8×4. A finite mesh misses a little of the longest waves' motion. At 300 K the distinct sites have the following, in Å², with B = 8π²U for the mean.

| Element and Wyckoff letter | x | y | z | Least U | Middle | Greatest | Mean U | B |
| --- | --- | --- | --- | --- | --- | --- | --- | --- |
| F a | 0.0890 | 0.9814 | 0.7982 | 0.0070 | 0.0185 | 0.0310 | 0.0188 | 1.49 |
| F a | 0.2995 | 0.2560 | 0.7275 | 0.0072 | 0.0137 | 0.0209 | 0.0140 | 1.10 |
| F a | 0.0042 | 0.4643 | 0.7773 | 0.0072 | 0.0145 | 0.0180 | 0.0133 | 1.05 |
| F a | 0.5754 | 0.8629 | 0.6898 | 0.0078 | 0.0203 | 0.0314 | 0.0198 | 1.57 |
| F a | 0.0789 | 0.4520 | 0.9769 | 0.0103 | 0.0205 | 0.0408 | 0.0239 | 1.88 |
| F a | 0.3035 | 0.5486 | 0.6348 | 0.0082 | 0.0150 | 0.0248 | 0.0160 | 1.26 |
| F a | 0.5762 | 0.5434 | 0.7768 | 0.0069 | 0.0125 | 0.0210 | 0.0135 | 1.06 |
| F a | 0.0345 | 0.7571 | 0.6746 | 0.0083 | 0.0176 | 0.0242 | 0.0167 | 1.32 |
| F a | 0.5952 | 0.5366 | 0.0076 | 0.0114 | 0.0186 | 0.0290 | 0.0197 | 1.55 |
| F a | 0.9642 | 0.8659 | 0.5005 | 0.0073 | 0.0131 | 0.0180 | 0.0128 | 1.01 |
| F a | 0.4372 | 0.0807 | 0.5850 | 0.0081 | 0.0142 | 0.0184 | 0.0136 | 1.07 |
| F a | 0.5955 | 0.3197 | 0.8617 | 0.0064 | 0.0182 | 0.0212 | 0.0153 | 1.21 |
| F a | 0.6941 | 0.3929 | 0.6412 | 0.0068 | 0.0129 | 0.0183 | 0.0126 | 1.00 |
| F a | 0.3376 | 0.0243 | 0.9368 | 0.0076 | 0.0131 | 0.0243 | 0.0150 | 1.19 |
| F a | 0.8983 | 0.1098 | 0.9230 | 0.0086 | 0.0153 | 0.0200 | 0.0146 | 1.15 |
| F a | 0.7448 | 0.1739 | 0.7352 | 0.0071 | 0.0153 | 0.0178 | 0.0134 | 1.06 |
| F a | 0.9851 | 0.2146 | 0.5631 | 0.0080 | 0.0140 | 0.0156 | 0.0125 | 0.99 |
| F a | 0.0787 | 0.7447 | 0.8725 | 0.0076 | 0.0145 | 0.0172 | 0.0131 | 1.03 |
| F a | 0.6414 | 0.8243 | 0.8644 | 0.0084 | 0.0137 | 0.0228 | 0.0150 | 1.18 |
| F a | 0.9375 | 0.0162 | 0.2968 | 0.0071 | 0.0155 | 0.0235 | 0.0153 | 1.21 |
| F a | 0.4142 | 0.1799 | 0.2331 | 0.0067 | 0.0152 | 0.0160 | 0.0126 | 1.00 |
| F a | 0.9668 | 0.5421 | 0.2861 | 0.0064 | 0.0123 | 0.0188 | 0.0125 | 0.99 |
| F a | 0.6959 | 0.8021 | 0.1759 | 0.0069 | 0.0154 | 0.0201 | 0.0141 | 1.12 |
| F a | 0.9593 | 0.4970 | 0.5009 | 0.0098 | 0.0143 | 0.0227 | 0.0156 | 1.23 |
| F a | 0.2488 | 0.5539 | 0.1325 | 0.0083 | 0.0142 | 0.0240 | 0.0155 | 1.22 |
| F a | 0.4571 | 0.4733 | 0.2856 | 0.0066 | 0.0144 | 0.0164 | 0.0125 | 0.99 |
| F a | 0.2220 | 0.8598 | 0.1846 | 0.0068 | 0.0152 | 0.0212 | 0.0144 | 1.14 |
| F a | 0.4200 | 0.4361 | 0.4862 | 0.0085 | 0.0176 | 0.0255 | 0.0172 | 1.36 |
| F a | 0.9228 | 0.8757 | 0.0111 | 0.0085 | 0.0154 | 0.0207 | 0.0149 | 1.17 |
| F a | 0.6615 | 0.0693 | 0.0951 | 0.0080 | 0.0145 | 0.0162 | 0.0129 | 1.02 |
| F a | 0.7126 | 0.3068 | 0.3647 | 0.0063 | 0.0155 | 0.0185 | 0.0134 | 1.06 |
| F a | 0.6867 | 0.4152 | 0.1511 | 0.0064 | 0.0136 | 0.0186 | 0.0129 | 1.01 |
| F a | 0.2390 | 0.1173 | 0.4292 | 0.0072 | 0.0139 | 0.0176 | 0.0129 | 1.02 |
| F a | 0.7092 | 0.0358 | 0.4343 | 0.0066 | 0.0128 | 0.0216 | 0.0137 | 1.08 |
| F a | 0.9410 | 0.2595 | 0.2249 | 0.0066 | 0.0139 | 0.0188 | 0.0131 | 1.03 |
| F a | 0.2112 | 0.2007 | 0.0716 | 0.0076 | 0.0139 | 0.0185 | 0.0133 | 1.05 |
| F a | 0.2046 | 0.8391 | 0.3584 | 0.0067 | 0.0133 | 0.0191 | 0.0130 | 1.03 |
| F a | 0.6867 | 0.7654 | 0.3590 | 0.0067 | 0.0138 | 0.0144 | 0.0116 | 0.92 |
| Ge a | 0.3174 | 0.6180 | 0.5252 | 0.0087 | 0.0111 | 0.0144 | 0.0114 | 0.90 |
| Ge a | 0.6515 | 0.3543 | 0.7515 | 0.0053 | 0.0062 | 0.0072 | 0.0062 | 0.49 |
| Ge a | 0.9874 | 0.9281 | 0.9041 | 0.0052 | 0.0073 | 0.0092 | 0.0072 | 0.57 |
| Ge a | 0.3316 | 0.6429 | 0.0251 | 0.0099 | 0.0124 | 0.0129 | 0.0117 | 0.93 |
| Ge a | 0.6911 | 0.3580 | 0.2577 | 0.0050 | 0.0056 | 0.0063 | 0.0056 | 0.45 |
| Ge a | 0.9631 | 0.9418 | 0.3982 | 0.0046 | 0.0064 | 0.0080 | 0.0063 | 0.50 |
| La a | 0.0017 | 0.0158 | 0.6487 | 0.0054 | 0.0068 | 0.0097 | 0.0073 | 0.57 |
| La a | 0.6473 | 0.2693 | 0.0086 | 0.0053 | 0.0077 | 0.0100 | 0.0077 | 0.61 |
| Yb a | 0.6410 | 0.2609 | 0.5044 | 0.0056 | 0.0071 | 0.0080 | 0.0069 | 0.54 |
| Yb a | 0.3088 | 0.6931 | 0.7573 | 0.0064 | 0.0069 | 0.0079 | 0.0071 | 0.56 |
| Yb a | 0.0076 | 0.0299 | 0.1569 | 0.0054 | 0.0068 | 0.0092 | 0.0071 | 0.56 |
| Yb a | 0.3656 | 0.7002 | 0.2528 | 0.0057 | 0.0060 | 0.0067 | 0.0061 | 0.48 |

| T (K) | Mean U of F | Mean U of Ge | Mean U of La | Mean U of Yb |
| --- | --- | --- | --- | --- |
| 0 | 0.0041 | 0.0015 | 0.0012 | 0.0010 |
| 100 | 0.0063 | 0.0031 | 0.0027 | 0.0025 |
| 200 | 0.0103 | 0.0055 | 0.0051 | 0.0046 |
| 300 | 0.0146 | 0.0081 | 0.0075 | 0.0068 |
| 400 | 0.0191 | 0.0107 | 0.0099 | 0.0090 |
| 600 | 0.0282 | 0.0159 | 0.0148 | 0.0135 |
| 900 | 0.0420 | 0.0238 | 0.0222 | 0.0202 |

#### The strongest X-ray line, worked through

For 1 1 0, d = 3.8089 Å, so 2θ = 23.34° and sin θ/λ = 0.1313 per Å. Each element's sum is over its atoms in the calculated cell of 50, and holds their phases and thermal factors.

| Element | f (electrons) | Sum, real part | Imaginary part |
| --- | --- | --- | --- |
| F | 7.86 | 2.007 | −1.865 |
| Ge | 28.27 | 5.486 | −1.269 |
| La | 49.78 | 1.841 | −0.385 |
| Yb | 63.90 | 3.669 | 0.070 |

Adding f times each sum gives |F| = 501.2 electrons. The line's strength is |F|² times the number of equivalent reflections, 2, times the Lorentz and polarisation factor (1 + cos²2θ)/(sin²θ·cos θ) = 46.0. Neutrons have the same form without the factor 1 + cos²2θ.

#### Lines

From 2θ = 3.1° to 70°, 336 distinct reflections reach 1% of the strongest for X-rays or for neutrons. These are the 150 strongest. Reflections that overlap are listed apart.

| h k l | d (Å) | 2θ (°) | Equivalents | X-ray F (electrons) | X-ray strength (strongest = 100) | Neutron F (fm) | Neutron strength (strongest = 100) |
| --- | --- | --- | --- | --- | --- | --- | --- |
| 0 0 1 | 15.7876 | 5.59 | 2 | 18.2 | 2.4 | 5.8 | 3.9 |
| 0 1 0 | 8.4062 | 10.52 | 2 | 47.9 | 4.7 | 10.7 | 3.8 |
| 0 0 2 | 7.8938 | 11.20 | 2 | 92.2 | 15.2 | 22.8 | 15.4 |
| 0 1 −1 | 7.7079 | 11.47 | 2 | 48.0 | 3.9 | 18.1 | 9.2 |
| 0 1 −2 | 6.0262 | 14.69 | 2 | 134.7 | 18.8 | 39.7 | 27.4 |
| 0 1 2 | 5.5163 | 16.05 | 2 | 177.7 | 27.2 | 9.4 | 1.3 |
| 1 0 −2 | 4.2618 | 20.83 | 2 | 129.2 | 8.4 | 21.4 | 4.0 |
| 1 −1 2 | 4.2255 | 21.01 | 2 | 121.7 | 7.3 | 26.9 | 6.2 |
| 0 0 4 | 3.9469 | 22.51 | 2 | 218.3 | 20.5 | 50.6 | 19.3 |
| 0 2 −2 | 3.8539 | 23.06 | 2 | 114.0 | 5.3 | 47.5 | 16.2 |
| 1 1 0 | 3.8089 | 23.34 | 2 | 501.2 | 100.0 | 119.3 | 100.0 |
| 1 −2 0 | 3.7985 | 23.40 | 2 | 476.0 | 89.7 | 112.9 | 89.0 |
| 0 1 −4 | 3.7007 | 24.03 | 2 | 320.8 | 38.5 | 90.8 | 54.7 |
| 1 1 −2 | 3.5230 | 25.26 | 2 | 197.6 | 13.2 | 37.6 | 8.5 |
| 1 −2 2 | 3.4970 | 25.45 | 2 | 241.2 | 19.3 | 46.4 | 12.8 |
| 0 1 4 | 3.4571 | 25.75 | 2 | 273.6 | 24.2 | 73.3 | 31.2 |
| −1 2 2 | 3.3532 | 26.56 | 2 | 167.3 | 8.5 | 53.8 | 15.8 |
| 1 1 2 | 3.3448 | 26.63 | 2 | 121.1 | 4.4 | 40.5 | 8.9 |
| 1 0 −4 | 3.1395 | 28.41 | 2 | 282.6 | 21.0 | 47.6 | 10.9 |
| 1 −1 4 | 3.1124 | 28.66 | 2 | 290.7 | 21.8 | 44.3 | 9.3 |
| −1 1 4 | 3.0584 | 29.18 | 2 | 315.8 | 24.8 | 50.9 | 11.9 |
| 1 0 4 | 3.0368 | 29.39 | 2 | 301.3 | 22.2 | 48.7 | 10.7 |
| 0 2 −4 | 3.0131 | 29.62 | 2 | 283.4 | 19.3 | 32.1 | 4.6 |
| 1 1 −4 | 2.8363 | 31.52 | 2 | 153.3 | 4.9 | 29.7 | 3.5 |
| 0 3 0 | 2.8021 | 31.91 | 2 | 252.0 | 13.0 | 14.7 | 0.8 |
| 0 2 4 | 2.7581 | 32.43 | 2 | 323.4 | 20.7 | 58.9 | 13.0 |
| 0 3 −2 | 2.7174 | 32.93 | 2 | 282.7 | 15.3 | 38.2 | 5.3 |
| −1 2 4 | 2.6663 | 33.58 | 2 | 176.5 | 5.7 | 32.5 | 3.7 |
| 1 1 4 | 2.6543 | 33.74 | 2 | 168.4 | 5.1 | 24.3 | 2.1 |
| −1 3 2 | 2.5965 | 34.52 | 2 | 151.3 | 4.0 | 22.7 | 1.7 |
| 2 −1 0 | 2.5897 | 34.61 | 2 | 409.5 | 28.8 | 66.1 | 14.5 |
| 0 1 −6 | 2.5769 | 34.79 | 2 | 117.9 | 2.4 | 59.0 | 11.5 |
| 1 2 −3 | 2.5742 | 34.82 | 2 | 44.5 | 0.3 | 34.2 | 3.8 |
| 0 3 2 | 2.5700 | 34.88 | 2 | 224.8 | 8.5 | 48.5 | 7.7 |
| 1 1 −5 | 2.5141 | 35.68 | 2 | 72.3 | 0.8 | 46.6 | 6.8 |
| 1 −2 5 | 2.4949 | 35.97 | 2 | 33.1 | 0.2 | 46.2 | 6.6 |
| −2 1 2 | 2.4668 | 36.39 | 2 | 70.9 | 0.8 | 45.7 | 6.4 |
| 2 0 −1 | 2.4598 | 36.50 | 2 | 40.8 | 0.3 | 41.2 | 5.1 |
| 2 −1 2 | 2.4545 | 36.58 | 2 | 139.1 | 2.9 | 47.9 | 6.9 |
| 2 −2 1 | 2.4499 | 36.65 | 2 | 63.6 | 0.6 | 40.6 | 4.9 |
| 0 3 −4 | 2.3865 | 37.66 | 2 | 63.4 | 0.6 | 42.3 | 5.1 |
| −2 1 3 | 2.3314 | 38.59 | 2 | 18.2 | 0.0 | 43.6 | 5.2 |
| 0 2 −6 | 2.3246 | 38.70 | 2 | 106.8 | 1.5 | 48.7 | 6.4 |
| 1 0 6 | 2.2916 | 39.28 | 2 | 174.0 | 3.9 | 44.1 | 5.1 |
| 2 0 −3 | 2.2711 | 39.65 | 2 | 74.1 | 0.7 | 51.9 | 7.0 |
| 2 −2 3 | 2.2538 | 39.97 | 2 | 104.0 | 1.4 | 64.2 | 10.6 |
| −2 2 3 | 2.2229 | 40.55 | 2 | 87.1 | 0.9 | 76.3 | 14.5 |
| −1 3 4 | 2.2210 | 40.59 | 2 | 133.7 | 2.2 | 44.7 | 5.0 |
| 1 2 4 | 2.2154 | 40.69 | 2 | 143.5 | 2.5 | 46.2 | 5.3 |
| 2 0 3 | 2.2121 | 40.76 | 2 | 130.9 | 2.1 | 79.2 | 15.5 |
| 0 3 4 | 2.1951 | 41.09 | 2 | 149.7 | 2.6 | 39.6 | 3.8 |
| 1 3 −1 | 2.1856 | 41.27 | 2 | 70.8 | 0.6 | 54.5 | 7.2 |
| 1 −4 1 | 2.1789 | 41.41 | 2 | 68.8 | 0.5 | 52.3 | 6.6 |
| −2 3 1 | 2.1694 | 41.60 | 2 | 59.8 | 0.4 | 49.5 | 5.9 |
| 2 1 −2 | 2.1561 | 41.86 | 2 | 125.4 | 1.8 | 40.1 | 3.8 |
| 1 3 −2 | 2.1491 | 42.01 | 2 | 77.5 | 0.7 | 49.8 | 5.8 |
| 0 2 6 | 2.1466 | 42.06 | 2 | 188.3 | 4.0 | 149.6 | 52.4 |
| 1 3 1 | 2.1365 | 42.27 | 2 | 96.9 | 1.0 | 88.6 | 18.2 |
| −1 4 1 | 2.1342 | 42.31 | 2 | 153.3 | 2.6 | 118.2 | 32.4 |
| 2 −2 4 | 2.1127 | 42.77 | 2 | 120.2 | 1.6 | 61.7 | 8.6 |
| 0 4 0 | 2.1015 | 43.00 | 2 | 132.9 | 1.9 | 40.3 | 3.7 |
| −2 3 2 | 2.0999 | 43.04 | 2 | 152.4 | 2.5 | 63.0 | 8.9 |
| 2 1 2 | 2.0970 | 43.10 | 2 | 118.1 | 1.5 | 47.5 | 5.1 |
| 2 0 4 | 2.0665 | 43.77 | 2 | 191.0 | 3.7 | 33.7 | 2.5 |
| 1 3 2 | 2.0586 | 43.95 | 2 | 189.7 | 3.6 | 73.0 | 11.5 |
| −1 4 2 | 2.0583 | 43.95 | 2 | 204.2 | 4.2 | 75.2 | 12.3 |
| 1 2 5 | 2.0270 | 44.67 | 2 | 57.6 | 0.3 | 48.6 | 5.0 |
| −2 1 5 | 2.0107 | 45.05 | 2 | 105.4 | 1.1 | 67.3 | 9.4 |
| 0 3 −6 | 2.0087 | 45.10 | 2 | 177.4 | 3.0 | 75.9 | 11.9 |
| 1 2 −6 | 2.0055 | 45.17 | 2 | 285.3 | 7.7 | 78.1 | 12.6 |
| 2 1 3 | 1.9978 | 45.36 | 2 | 86.1 | 0.7 | 70.9 | 10.3 |
| 2 −1 5 | 1.9941 | 45.45 | 2 | 102.4 | 1.0 | 65.7 | 8.8 |
| 1 −3 6 | 1.9931 | 45.47 | 2 | 269.7 | 6.8 | 55.9 | 6.4 |
| 1 3 −4 | 1.9806 | 45.77 | 2 | 313.2 | 9.1 | 103.4 | 21.6 |
| 0 0 8 | 1.9734 | 45.95 | 2 | 386.5 | 13.7 | 112.4 | 25.3 |
| 2 1 −4 | 1.9722 | 45.98 | 2 | 294.5 | 7.9 | 74.3 | 11.1 |
| 1 −4 4 | 1.9709 | 46.01 | 2 | 281.8 | 7.2 | 82.0 | 13.4 |
| 0 1 −8 | 1.9601 | 46.28 | 2 | 164.7 | 2.4 | 104.4 | 21.6 |
| 2 −3 4 | 1.9559 | 46.39 | 2 | 327.7 | 9.6 | 104.7 | 21.6 |
| −2 2 5 | 1.9302 | 47.04 | 2 | 84.7 | 0.6 | 43.2 | 3.6 |
| 0 4 −4 | 1.9270 | 47.12 | 2 | 66.6 | 0.4 | 55.3 | 5.9 |
| 2 2 0 | 1.9044 | 47.72 | 2 | 364.2 | 11.1 | 132.8 | 33.2 |
| 2 −4 0 | 1.8992 | 47.86 | 2 | 295.4 | 7.3 | 113.5 | 24.1 |
| −2 3 4 | 1.8918 | 48.06 | 2 | 335.7 | 9.3 | 113.2 | 23.8 |
| 2 1 4 | 1.8841 | 48.26 | 2 | 346.6 | 9.8 | 121.7 | 27.3 |
| 2 2 −2 | 1.8800 | 48.38 | 2 | 253.0 | 5.2 | 59.5 | 6.5 |
| 2 −4 2 | 1.8695 | 48.66 | 2 | 316.5 | 8.0 | 85.4 | 13.3 |
| −1 3 6 | 1.8595 | 48.94 | 2 | 215.8 | 3.7 | 52.8 | 5.0 |
| 1 0 −8 | 1.8552 | 49.07 | 2 | 163.5 | 2.1 | 71.8 | 9.2 |
| 1 2 6 | 1.8536 | 49.11 | 2 | 210.8 | 3.5 | 51.0 | 4.7 |
| 0 2 −8 | 1.8504 | 49.20 | 2 | 172.3 | 2.3 | 95.4 | 16.3 |
| −1 4 4 | 1.8472 | 49.29 | 2 | 251.1 | 4.9 | 63.9 | 7.3 |
| 1 3 4 | 1.8447 | 49.36 | 2 | 272.3 | 5.8 | 74.0 | 9.7 |
| 1 −1 8 | 1.8444 | 49.37 | 2 | 156.7 | 1.9 | 64.5 | 7.4 |
| 2 0 −6 | 1.8350 | 49.64 | 2 | 218.7 | 3.7 | 73.1 | 9.4 |
| −2 4 2 | 1.8244 | 49.95 | 2 | 290.0 | 6.4 | 123.0 | 26.3 |
| 2 2 2 | 1.8240 | 49.96 | 2 | 244.1 | 4.5 | 119.2 | 24.7 |
| 2 −2 6 | 1.8184 | 50.13 | 2 | 264.5 | 5.3 | 85.0 | 12.5 |
| 1 1 −8 | 1.8017 | 50.62 | 2 | 387.2 | 11.0 | 147.3 | 36.9 |
| 1 −2 8 | 1.7910 | 50.95 | 2 | 353.6 | 9.0 | 126.0 | 26.8 |
| 1 4 0 | 1.7588 | 51.95 | 2 | 198.8 | 2.7 | 82.0 | 11.0 |
| 1 3 −6 | 1.7530 | 52.13 | 2 | 193.3 | 2.6 | 71.6 | 8.3 |
| 1 4 −2 | 1.7489 | 52.26 | 2 | 326.5 | 7.3 | 87.5 | 12.4 |
| 1 −4 6 | 1.7440 | 52.42 | 2 | 213.4 | 3.1 | 73.3 | 8.6 |
| 1 −5 2 | 1.7437 | 52.43 | 2 | 333.0 | 7.5 | 86.0 | 11.9 |
| 0 2 8 | 1.7285 | 52.93 | 2 | 211.1 | 3.0 | 60.6 | 5.8 |
| 0 4 −6 | 1.7178 | 53.29 | 2 | 271.3 | 4.8 | 81.4 | 10.4 |
| −1 2 8 | 1.7140 | 53.41 | 2 | 306.6 | 6.1 | 84.5 | 11.1 |
| 1 1 8 | 1.7066 | 53.66 | 2 | 329.0 | 7.0 | 97.4 | 14.7 |
| 1 4 2 | 1.6862 | 54.37 | 2 | 293.5 | 5.4 | 107.7 | 17.6 |
| −1 5 2 | 1.6854 | 54.39 | 2 | 306.0 | 5.8 | 108.4 | 17.8 |
| 0 3 −8 | 1.6851 | 54.40 | 2 | 224.8 | 3.1 | 58.4 | 5.2 |
| 2 2 −5 | 1.6808 | 54.55 | 2 | 117.3 | 0.9 | 90.1 | 12.2 |
| −2 3 6 | 1.6571 | 55.40 | 2 | 86.8 | 0.5 | 52.8 | 4.1 |
| 3 0 0 | 1.6512 | 55.62 | 2 | 424.6 | 10.7 | 166.1 | 40.3 |
| 3 −3 0 | 1.6487 | 55.71 | 2 | 367.2 | 8.0 | 144.8 | 30.6 |
| 3 −3 2 | 1.6197 | 56.80 | 2 | 245.3 | 3.4 | 88.8 | 11.1 |
| 0 5 2 | 1.6155 | 56.95 | 2 | 229.5 | 3.0 | 96.4 | 13.1 |
| −3 3 2 | 1.6081 | 57.24 | 2 | 142.6 | 1.1 | 53.2 | 3.9 |
| 0 5 −4 | 1.5985 | 57.62 | 2 | 183.6 | 1.8 | 59.2 | 4.9 |
| 1 4 −5 | 1.5960 | 57.72 | 2 | 67.4 | 0.2 | 75.0 | 7.8 |
| 1 −5 5 | 1.5895 | 57.97 | 2 | 74.3 | 0.3 | 82.9 | 9.4 |
| 2 −4 6 | 1.5808 | 58.32 | 2 | 150.7 | 1.2 | 53.8 | 3.9 |
| −2 1 8 | 1.5761 | 58.52 | 2 | 338.9 | 6.1 | 110.1 | 16.4 |
| −3 2 4 | 1.5741 | 58.60 | 2 | 269.1 | 3.8 | 69.0 | 6.4 |
| 3 −1 4 | 1.5652 | 58.96 | 2 | 242.2 | 3.0 | 68.3 | 6.2 |
| 2 −1 8 | 1.5633 | 59.04 | 2 | 332.0 | 5.7 | 104.9 | 14.7 |
| −1 5 4 | 1.5584 | 59.25 | 2 | 76.0 | 0.3 | 62.4 | 5.2 |
| 1 4 4 | 1.5574 | 59.29 | 2 | 90.9 | 0.4 | 53.7 | 3.8 |
| 1 4 −6 | 1.5241 | 60.72 | 2 | 171.5 | 1.4 | 65.8 | 5.5 |
| 0 2 −10 | 1.5229 | 60.77 | 2 | 77.2 | 0.3 | 84.0 | 9.0 |
| −3 4 1 | 1.5221 | 60.80 | 2 | 74.1 | 0.3 | 53.3 | 3.6 |
| 1 −5 6 | 1.5177 | 61.00 | 2 | 177.4 | 1.5 | 60.9 | 4.7 |
| 1 1 −10 | 1.4939 | 62.08 | 2 | 197.2 | 1.8 | 74.0 | 6.8 |
| 1 −2 10 | 1.4864 | 62.43 | 2 | 228.6 | 2.4 | 77.8 | 7.4 |
| 0 5 −6 | 1.4772 | 62.86 | 2 | 249.1 | 2.8 | 78.3 | 7.4 |
| 0 3 −10 | 1.4306 | 65.16 | 2 | 325.9 | 4.4 | 125.7 | 18.2 |
| 1 5 2 | 1.4202 | 65.69 | 2 | 141.1 | 0.8 | 65.1 | 4.8 |
| −2 2 9 | 1.4188 | 65.76 | 2 | 107.9 | 0.5 | 67.4 | 5.2 |
| 2 2 −8 | 1.4182 | 65.80 | 2 | 232.5 | 2.2 | 68.3 | 5.3 |
| −3 4 4 | 1.4143 | 66.00 | 2 | 105.3 | 0.4 | 58.8 | 3.9 |
| 3 1 4 | 1.4100 | 66.23 | 2 | 149.1 | 0.9 | 66.1 | 4.9 |
| 2 −4 8 | 1.4067 | 66.40 | 2 | 188.4 | 1.4 | 65.9 | 4.9 |
| 1 3 8 | 1.4059 | 66.44 | 2 | 208.0 | 1.7 | 67.3 | 5.1 |
| 3 −5 2 | 1.3892 | 67.35 | 2 | 118.2 | 0.5 | 58.0 | 3.7 |
| 2 4 2 | 1.3712 | 68.35 | 2 | 185.1 | 1.3 | 76.8 | 6.4 |
| −2 6 2 | 1.3701 | 68.42 | 2 | 197.9 | 1.5 | 74.3 | 5.9 |
| 0 5 6 | 1.3631 | 68.82 | 2 | 202.1 | 1.5 | 58.3 | 3.6 |
| 0 6 2 | 1.3590 | 69.06 | 2 | 284.2 | 3.0 | 120.7 | 15.5 |
| 2 −1 10 | 1.3430 | 70.00 | 2 | 124.9 | 0.6 | 63.1 | 4.2 |

### Ordering F1-4

DFT's static cell, in P1, has a = 5.101, b = 8.844 and c = 15.656 Å, with α = 95.2°, β = 90.0° and γ = 106.7°. The thermal strain comes from the learned potential's phonons in twelve strained cells. To first order it is the elastic compliance times Σ E·γ/V, where E is a mode's energy with its zero-point part, γ its Grüneisen tensor and V the volume. At 300 K that gives 1.04%, 0.36% and 0.54% along a, b and c. The cell then has a = 5.154, b = 8.876 and c = 15.741 Å, with α = 95.0°, β = 90.0° and γ = 106.9°, which is 1.9% larger in volume. The fractional coordinates are left as DFT's.

#### Thermal motion

An atom of mass m has U = Σ E·e·e*/(m·ω²), averaged over the mesh's wave vectors and summed over the branches, where E is a mode's energy with its zero-point part and e the atom's part of its eigenvector. These come from the learned potential's harmonic phonons, on a mesh of 12×8×4. A finite mesh misses a little of the longest waves' motion. At 300 K the distinct sites have the following, in Å², with B = 8π²U for the mean.

| Element and Wyckoff letter | x | y | z | Least U | Middle | Greatest | Mean U | B |
| --- | --- | --- | --- | --- | --- | --- | --- | --- |
| F a | 0.0745 | 0.9962 | 0.2016 | 0.0064 | 0.0173 | 0.0279 | 0.0172 | 1.36 |
| F a | 0.0359 | 0.7384 | 0.2718 | 0.0069 | 0.0137 | 0.0200 | 0.0135 | 1.07 |
| F a | 0.5301 | 0.5310 | 0.2158 | 0.0070 | 0.0149 | 0.0179 | 0.0133 | 1.05 |
| F a | 0.7141 | 0.1387 | 0.3141 | 0.0076 | 0.0189 | 0.0333 | 0.0199 | 1.57 |
| F a | 0.5913 | 0.5694 | 0.0150 | 0.0086 | 0.0181 | 0.0253 | 0.0173 | 1.37 |
| F a | 0.7544 | 0.4518 | 0.3648 | 0.0077 | 0.0153 | 0.0241 | 0.0157 | 1.24 |
| F a | 0.0245 | 0.4572 | 0.2170 | 0.0067 | 0.0126 | 0.0204 | 0.0132 | 1.05 |
| F a | 0.2706 | 0.2327 | 0.3221 | 0.0079 | 0.0175 | 0.0261 | 0.0172 | 1.36 |
| F a | 0.0448 | 0.4938 | 0.9957 | 0.0101 | 0.0140 | 0.0226 | 0.0156 | 1.23 |
| F a | 0.1125 | 0.1328 | 0.4967 | 0.0066 | 0.0134 | 0.0193 | 0.0131 | 1.03 |
| F a | 0.3586 | 0.9123 | 0.4130 | 0.0079 | 0.0141 | 0.0191 | 0.0137 | 1.08 |
| F a | 0.2671 | 0.6858 | 0.1339 | 0.0066 | 0.0155 | 0.0183 | 0.0134 | 1.06 |
| F a | 0.3040 | 0.6021 | 0.3546 | 0.0071 | 0.0136 | 0.0180 | 0.0129 | 1.02 |
| F a | 0.2775 | 0.9630 | 0.0603 | 0.0070 | 0.0132 | 0.0230 | 0.0144 | 1.13 |
| F a | 0.7495 | 0.8877 | 0.0724 | 0.0079 | 0.0141 | 0.0179 | 0.0133 | 1.05 |
| F a | 0.5649 | 0.8215 | 0.2620 | 0.0069 | 0.0145 | 0.0186 | 0.0133 | 1.05 |
| F a | 0.7729 | 0.7753 | 0.4364 | 0.0080 | 0.0142 | 0.0154 | 0.0125 | 0.99 |
| F a | 0.3112 | 0.2385 | 0.1333 | 0.0069 | 0.0147 | 0.0152 | 0.0122 | 0.97 |
| F a | 0.7931 | 0.1664 | 0.1413 | 0.0070 | 0.0139 | 0.0204 | 0.0138 | 1.09 |
| F a | 0.9182 | 0.9946 | 0.7013 | 0.0064 | 0.0174 | 0.0278 | 0.0172 | 1.36 |
| F a | 0.2560 | 0.8210 | 0.7620 | 0.0067 | 0.0145 | 0.0187 | 0.0133 | 1.05 |
| F a | 0.4314 | 0.4563 | 0.7166 | 0.0065 | 0.0127 | 0.0205 | 0.0132 | 1.04 |
| F a | 0.9611 | 0.2317 | 0.8221 | 0.0077 | 0.0175 | 0.0263 | 0.0172 | 1.36 |
| F a | 0.4509 | 0.4947 | 0.4959 | 0.0100 | 0.0141 | 0.0227 | 0.0156 | 1.23 |
| F a | 0.6959 | 0.4510 | 0.8648 | 0.0077 | 0.0151 | 0.0243 | 0.0157 | 1.24 |
| F a | 0.9996 | 0.5305 | 0.7154 | 0.0072 | 0.0147 | 0.0179 | 0.0133 | 1.05 |
| F a | 0.4234 | 0.1375 | 0.8140 | 0.0078 | 0.0189 | 0.0330 | 0.0199 | 1.57 |
| F a | 0.9799 | 0.5702 | 0.5149 | 0.0088 | 0.0181 | 0.0251 | 0.0173 | 1.37 |
| F a | 0.0211 | 0.1321 | 0.9963 | 0.0066 | 0.0134 | 0.0193 | 0.0131 | 1.03 |
| F a | 0.5533 | 0.9110 | 0.9131 | 0.0080 | 0.0142 | 0.0189 | 0.0137 | 1.08 |
| F a | 0.4191 | 0.6864 | 0.6339 | 0.0066 | 0.0154 | 0.0183 | 0.0134 | 1.06 |
| F a | 0.2957 | 0.6006 | 0.8543 | 0.0071 | 0.0134 | 0.0180 | 0.0129 | 1.02 |
| F a | 0.1371 | 0.8874 | 0.5723 | 0.0077 | 0.0142 | 0.0180 | 0.0133 | 1.05 |
| F a | 0.6853 | 0.9643 | 0.5597 | 0.0071 | 0.0130 | 0.0229 | 0.0144 | 1.13 |
| F a | 0.7013 | 0.7367 | 0.7722 | 0.0070 | 0.0136 | 0.0198 | 0.0135 | 1.06 |
| F a | 0.0023 | 0.7744 | 0.9364 | 0.0079 | 0.0142 | 0.0155 | 0.0125 | 0.99 |
| F a | 0.3725 | 0.1650 | 0.6419 | 0.0071 | 0.0138 | 0.0203 | 0.0137 | 1.09 |
| F a | 0.9275 | 0.2384 | 0.6336 | 0.0068 | 0.0147 | 0.0152 | 0.0123 | 0.97 |
| Ge a | 0.7066 | 0.3837 | 0.4754 | 0.0089 | 0.0117 | 0.0139 | 0.0115 | 0.91 |
| Ge a | 0.2913 | 0.6431 | 0.2442 | 0.0053 | 0.0059 | 0.0068 | 0.0060 | 0.48 |
| Ge a | 0.0301 | 0.0613 | 0.0995 | 0.0042 | 0.0069 | 0.0085 | 0.0065 | 0.52 |
| Ge a | 0.6780 | 0.3829 | 0.9754 | 0.0090 | 0.0115 | 0.0139 | 0.0115 | 0.91 |
| Ge a | 0.3506 | 0.6423 | 0.7440 | 0.0053 | 0.0059 | 0.0068 | 0.0060 | 0.47 |
| Ge a | 0.0307 | 0.0611 | 0.5997 | 0.0042 | 0.0070 | 0.0084 | 0.0065 | 0.52 |
| La a | 0.9769 | 0.9771 | 0.3523 | 0.0051 | 0.0066 | 0.0093 | 0.0070 | 0.55 |
| La a | 0.9991 | 0.9759 | 0.8521 | 0.0051 | 0.0066 | 0.0092 | 0.0070 | 0.55 |
| Yb a | 0.3841 | 0.7353 | 0.4954 | 0.0059 | 0.0074 | 0.0082 | 0.0072 | 0.57 |
| Yb a | 0.6141 | 0.3062 | 0.2441 | 0.0060 | 0.0065 | 0.0072 | 0.0066 | 0.52 |
| Yb a | 0.3506 | 0.7342 | 0.9956 | 0.0059 | 0.0072 | 0.0083 | 0.0072 | 0.56 |
| Yb a | 0.6911 | 0.3055 | 0.7442 | 0.0059 | 0.0066 | 0.0072 | 0.0066 | 0.52 |

| T (K) | Mean U of F | Mean U of Ge | Mean U of La | Mean U of Yb |
| --- | --- | --- | --- | --- |
| 0 | 0.0041 | 0.0015 | 0.0011 | 0.0010 |
| 100 | 0.0063 | 0.0031 | 0.0026 | 0.0025 |
| 200 | 0.0102 | 0.0055 | 0.0047 | 0.0046 |
| 300 | 0.0145 | 0.0080 | 0.0070 | 0.0069 |
| 400 | 0.0189 | 0.0106 | 0.0092 | 0.0091 |
| 600 | 0.0280 | 0.0158 | 0.0138 | 0.0136 |
| 900 | 0.0417 | 0.0236 | 0.0207 | 0.0204 |

#### The strongest X-ray line, worked through

For 1 −2 0, d = 3.8037 Å, so 2θ = 23.37° and sin θ/λ = 0.1314 per Å. Each element's sum is over its atoms in the calculated cell of 50, and holds their phases and thermal factors.

| Element | f (electrons) | Sum, real part | Imaginary part |
| --- | --- | --- | --- |
| F | 7.86 | 1.508 | −2.057 |
| Ge | 28.26 | 5.312 | −1.534 |
| La | 49.77 | 1.925 | 0.430 |
| Yb | 63.89 | 3.438 | −0.690 |

Adding f times each sum gives |F| = 484.4 electrons. The line's strength is |F|² times the number of equivalent reflections, 2, times the Lorentz and polarisation factor (1 + cos²2θ)/(sin²θ·cos θ) = 45.9. Neutrons have the same form without the factor 1 + cos²2θ.

#### Lines

From 2θ = 3.1° to 70°, 345 distinct reflections reach 1% of the strongest for X-rays or for neutrons. These are the 150 strongest. Reflections that overlap are listed apart.

| h k l | d (Å) | 2θ (°) | Equivalents | X-ray F (electrons) | X-ray strength (strongest = 100) | Neutron F (fm) | Neutron strength (strongest = 100) |
| --- | --- | --- | --- | --- | --- | --- | --- |
| 0 1 0 | 8.4582 | 10.45 | 2 | 40.5 | 3.6 | 16.3 | 9.9 |
| 0 0 2 | 7.8370 | 11.28 | 2 | 61.4 | 7.1 | 14.2 | 6.4 |
| 0 1 −2 | 6.0317 | 14.67 | 2 | 171.8 | 32.8 | 52.7 | 52.6 |
| 0 1 2 | 5.5021 | 16.10 | 2 | 186.4 | 32.0 | 11.9 | 2.2 |
| 1 0 −2 | 4.2250 | 21.01 | 2 | 123.6 | 8.1 | 23.9 | 5.4 |
| 1 −1 2 | 4.2240 | 21.01 | 2 | 123.7 | 8.1 | 23.8 | 5.3 |
| 0 0 4 | 3.9185 | 22.67 | 2 | 235.1 | 25.1 | 58.3 | 27.5 |
| 0 2 −2 | 3.8735 | 22.94 | 2 | 108.7 | 5.2 | 44.7 | 15.9 |
| 1 1 0 | 3.8050 | 23.36 | 2 | 484.0 | 99.9 | 114.3 | 99.8 |
| 1 −2 0 | 3.8037 | 23.37 | 2 | 484.4 | 100.0 | 114.4 | 100.0 |
| 0 1 −4 | 3.6871 | 24.12 | 2 | 323.3 | 41.7 | 90.9 | 59.3 |
| 1 1 −2 | 3.5096 | 25.36 | 2 | 207.1 | 15.4 | 37.8 | 9.3 |
| 1 −2 2 | 3.5083 | 25.37 | 2 | 206.3 | 15.3 | 37.6 | 9.2 |
| 0 1 4 | 3.4370 | 25.90 | 2 | 266.2 | 24.3 | 72.1 | 32.6 |
| 1 1 2 | 3.3423 | 26.65 | 2 | 147.4 | 7.0 | 52.0 | 16.0 |
| −1 2 2 | 3.3417 | 26.65 | 2 | 146.2 | 6.9 | 51.7 | 15.9 |
| 1 0 −4 | 3.1088 | 28.69 | 2 | 270.8 | 20.3 | 40.6 | 8.5 |
| 1 −1 4 | 3.1082 | 28.70 | 2 | 271.1 | 20.3 | 40.8 | 8.6 |
| −1 1 4 | 3.0285 | 29.47 | 2 | 314.7 | 25.8 | 52.0 | 13.2 |
| 1 0 4 | 3.0283 | 29.47 | 2 | 314.7 | 25.8 | 52.1 | 13.3 |
| 0 2 −4 | 3.0158 | 29.60 | 2 | 271.0 | 19.0 | 27.4 | 3.7 |
| 0 3 0 | 2.8194 | 31.71 | 2 | 252.5 | 14.2 | 15.9 | 1.1 |
| 1 1 −4 | 2.8187 | 31.72 | 2 | 157.0 | 5.5 | 30.2 | 3.9 |
| 1 −2 4 | 2.8179 | 31.73 | 2 | 157.7 | 5.5 | 30.5 | 4.0 |
| 0 2 4 | 2.7510 | 32.52 | 2 | 329.5 | 22.9 | 60.6 | 15.0 |
| 0 3 −2 | 2.7342 | 32.73 | 2 | 281.8 | 16.5 | 40.5 | 6.6 |
| 1 2 −2 | 2.7286 | 32.80 | 2 | 147.8 | 4.5 | 33.0 | 4.4 |
| 1 −3 2 | 2.7277 | 32.81 | 2 | 147.6 | 4.5 | 32.8 | 4.3 |
| 1 1 4 | 2.6488 | 33.81 | 2 | 177.9 | 6.1 | 30.8 | 3.6 |
| −1 2 4 | 2.6486 | 33.82 | 2 | 177.9 | 6.1 | 30.9 | 3.6 |
| 0 3 2 | 2.5785 | 34.76 | 2 | 236.4 | 10.2 | 51.3 | 9.5 |
| 2 −1 0 | 2.5771 | 34.78 | 2 | 402.4 | 29.5 | 66.2 | 15.8 |
| 0 1 −6 | 2.5633 | 34.98 | 2 | 132.7 | 3.2 | 59.1 | 12.5 |
| 1 1 −5 | 2.4967 | 35.94 | 2 | 47.8 | 0.4 | 50.6 | 8.7 |
| 1 −2 5 | 2.4961 | 35.95 | 2 | 48.2 | 0.4 | 50.6 | 8.7 |
| −2 1 2 | 2.4482 | 36.68 | 2 | 103.3 | 1.7 | 52.3 | 8.9 |
| 2 −1 2 | 2.4480 | 36.68 | 2 | 101.1 | 1.7 | 51.6 | 8.7 |
| 2 0 −1 | 2.4456 | 36.72 | 2 | 39.3 | 0.3 | 43.4 | 6.1 |
| 2 −2 1 | 2.4450 | 36.73 | 2 | 40.3 | 0.3 | 43.8 | 6.2 |
| 0 3 −4 | 2.3953 | 37.52 | 2 | 88.8 | 1.2 | 41.0 | 5.3 |
| 0 2 −6 | 2.3199 | 38.79 | 2 | 82.0 | 1.0 | 43.9 | 5.7 |
| 2 0 −3 | 2.2532 | 39.98 | 2 | 118.2 | 1.9 | 61.7 | 10.6 |
| 2 −2 3 | 2.2526 | 39.99 | 2 | 117.1 | 1.8 | 61.0 | 10.4 |
| 2 0 3 | 2.2068 | 40.86 | 2 | 119.0 | 1.8 | 78.2 | 16.4 |
| −2 2 3 | 2.2067 | 40.86 | 2 | 119.5 | 1.8 | 77.8 | 16.3 |
| 0 3 4 | 2.1949 | 41.09 | 2 | 158.8 | 3.2 | 46.6 | 5.8 |
| 1 3 −1 | 2.1925 | 41.14 | 2 | 74.6 | 0.7 | 54.2 | 7.8 |
| 1 −4 1 | 2.1919 | 41.15 | 2 | 75.5 | 0.7 | 53.3 | 7.5 |
| 2 1 1 | 2.1653 | 41.68 | 2 | 24.7 | 0.1 | 42.0 | 4.6 |
| −2 3 1 | 2.1648 | 41.69 | 2 | 26.6 | 0.1 | 42.6 | 4.7 |
| 1 3 −2 | 2.1547 | 41.89 | 2 | 75.3 | 0.7 | 43.6 | 4.9 |
| 1 −4 2 | 2.1541 | 41.91 | 2 | 73.6 | 0.7 | 43.8 | 4.9 |
| 1 3 1 | 2.1430 | 42.13 | 2 | 138.2 | 2.3 | 109.0 | 30.2 |
| −1 4 1 | 2.1425 | 42.14 | 2 | 134.6 | 2.2 | 107.9 | 29.6 |
| 0 2 6 | 2.1365 | 42.27 | 2 | 189.4 | 4.3 | 153.2 | 59.4 |
| 0 4 0 | 2.1145 | 42.73 | 2 | 131.2 | 2.0 | 45.0 | 5.0 |
| 2 0 −4 | 2.1125 | 42.77 | 2 | 140.5 | 2.3 | 50.2 | 6.2 |
| 2 −2 4 | 2.1120 | 42.78 | 2 | 141.6 | 2.3 | 49.3 | 6.0 |
| 1 1 6 | 2.0938 | 43.17 | 2 | 138.9 | 2.2 | 43.2 | 4.5 |
| −1 2 6 | 2.0938 | 43.17 | 2 | 137.9 | 2.2 | 42.9 | 4.5 |
| 2 1 2 | 2.0930 | 43.19 | 2 | 129.6 | 1.9 | 54.3 | 7.2 |
| −2 3 2 | 2.0926 | 43.20 | 2 | 129.6 | 1.9 | 53.7 | 7.0 |
| 1 3 2 | 2.0637 | 43.83 | 2 | 184.2 | 3.7 | 67.9 | 10.9 |
| −1 4 2 | 2.0633 | 43.84 | 2 | 186.0 | 3.8 | 69.3 | 11.4 |
| 0 3 −6 | 2.0106 | 45.06 | 2 | 209.5 | 4.5 | 86.0 | 16.7 |
| 1 2 −6 | 1.9973 | 45.37 | 2 | 296.8 | 8.9 | 79.7 | 14.2 |
| 1 −3 6 | 1.9968 | 45.38 | 2 | 296.9 | 8.9 | 80.0 | 14.3 |
| −2 3 3 | 1.9941 | 45.45 | 2 | 38.3 | 0.1 | 43.6 | 4.2 |
| −2 1 5 | 1.9909 | 45.53 | 2 | 118.6 | 1.4 | 71.7 | 11.4 |
| 2 −1 5 | 1.9906 | 45.53 | 2 | 120.0 | 1.4 | 72.7 | 11.8 |
| 1 1 −7 | 1.9844 | 45.68 | 2 | 76.1 | 0.6 | 45.6 | 4.6 |
| 1 −2 7 | 1.9841 | 45.69 | 2 | 74.7 | 0.6 | 44.7 | 4.4 |
| 1 3 −4 | 1.9821 | 45.74 | 2 | 287.3 | 8.2 | 90.1 | 17.9 |
| 1 −4 4 | 1.9816 | 45.75 | 2 | 287.4 | 8.2 | 90.0 | 17.8 |
| 2 1 −4 | 1.9595 | 46.30 | 2 | 287.4 | 8.0 | 79.0 | 13.5 |
| 0 0 8 | 1.9592 | 46.30 | 2 | 406.5 | 16.0 | 117.9 | 30.0 |
| 2 −3 4 | 1.9589 | 46.31 | 2 | 287.7 | 8.0 | 79.0 | 13.5 |
| 0 1 −8 | 1.9485 | 46.57 | 2 | 139.0 | 1.8 | 98.1 | 20.6 |
| 0 4 −4 | 1.9368 | 46.87 | 2 | 54.2 | 0.3 | 54.7 | 6.3 |
| 2 2 0 | 1.9025 | 47.77 | 2 | 320.8 | 9.3 | 120.3 | 29.6 |
| 2 −4 0 | 1.9019 | 47.79 | 2 | 322.4 | 9.3 | 121.2 | 30.0 |
| 2 1 4 | 1.8809 | 48.35 | 2 | 351.9 | 10.8 | 128.0 | 32.8 |
| −2 3 4 | 1.8807 | 48.36 | 2 | 352.5 | 10.9 | 128.1 | 32.9 |
| 2 2 −2 | 1.8757 | 48.49 | 2 | 273.4 | 6.5 | 67.9 | 9.2 |
| 2 −4 2 | 1.8750 | 48.51 | 2 | 271.5 | 6.4 | 66.7 | 8.9 |
| 1 2 6 | 1.8496 | 49.22 | 2 | 205.4 | 3.5 | 52.0 | 5.3 |
| −1 3 6 | 1.8495 | 49.23 | 2 | 205.5 | 3.5 | 52.1 | 5.3 |
| 1 3 4 | 1.8462 | 49.32 | 2 | 268.2 | 6.0 | 72.3 | 10.1 |
| −1 4 4 | 1.8460 | 49.33 | 2 | 268.8 | 6.0 | 72.6 | 10.2 |
| 0 2 −8 | 1.8435 | 49.40 | 2 | 162.5 | 2.2 | 98.3 | 18.7 |
| 1 0 −8 | 1.8378 | 49.56 | 2 | 142.3 | 1.7 | 63.7 | 7.8 |
| 1 −1 8 | 1.8376 | 49.57 | 2 | 142.2 | 1.7 | 63.3 | 7.7 |
| 0 3 6 | 1.8340 | 49.67 | 2 | 187.5 | 2.9 | 46.9 | 4.2 |
| 2 2 2 | 1.8230 | 49.99 | 2 | 277.0 | 6.2 | 128.2 | 31.2 |
| −2 4 2 | 1.8225 | 50.00 | 2 | 274.9 | 6.1 | 127.5 | 30.8 |
| 2 0 −6 | 1.8176 | 50.15 | 2 | 236.4 | 4.5 | 73.3 | 10.1 |
| 2 −2 6 | 1.8172 | 50.16 | 2 | 235.2 | 4.5 | 73.2 | 10.1 |
| 1 1 −8 | 1.7877 | 51.05 | 2 | 385.6 | 11.5 | 142.3 | 37.1 |
| 1 −2 8 | 1.7874 | 51.06 | 2 | 385.8 | 11.5 | 142.2 | 37.0 |
| 1 4 0 | 1.7660 | 51.72 | 2 | 157.3 | 1.9 | 60.3 | 6.5 |
| 1 −5 0 | 1.7657 | 51.73 | 2 | 158.3 | 1.9 | 61.0 | 6.7 |
| 1 4 −2 | 1.7557 | 52.05 | 2 | 330.8 | 8.1 | 88.5 | 13.9 |
| 1 −5 2 | 1.7553 | 52.06 | 2 | 331.0 | 8.1 | 88.9 | 14.0 |
| 1 3 −6 | 1.7508 | 52.20 | 2 | 166.4 | 2.0 | 61.2 | 6.6 |
| 1 −4 6 | 1.7504 | 52.22 | 2 | 165.7 | 2.0 | 60.2 | 6.4 |
| 0 4 −6 | 1.7228 | 53.12 | 2 | 275.9 | 5.4 | 74.2 | 9.5 |
| 0 2 8 | 1.7185 | 53.26 | 2 | 199.4 | 2.8 | 56.9 | 5.5 |
| −1 2 8 | 1.6995 | 53.91 | 2 | 337.3 | 7.8 | 99.1 | 16.4 |
| 1 1 8 | 1.6995 | 53.91 | 2 | 337.1 | 7.8 | 98.9 | 16.4 |
| 1 4 2 | 1.6918 | 54.17 | 2 | 321.2 | 7.0 | 115.5 | 22.2 |
| −1 5 2 | 1.6915 | 54.18 | 2 | 321.3 | 7.0 | 116.3 | 22.5 |
| 0 3 −8 | 1.6830 | 54.48 | 2 | 229.0 | 3.5 | 57.5 | 5.4 |
| 2 2 −5 | 1.6731 | 54.82 | 2 | 70.1 | 0.3 | 69.4 | 7.9 |
| 2 −4 5 | 1.6726 | 54.85 | 2 | 71.3 | 0.3 | 70.2 | 8.0 |
| 3 0 0 | 1.6436 | 55.90 | 2 | 376.0 | 8.9 | 147.9 | 34.6 |
| 3 −3 0 | 1.6433 | 55.91 | 2 | 377.3 | 9.0 | 148.8 | 35.0 |
| 3 0 1 | 1.6301 | 56.40 | 2 | 151.5 | 1.4 | 61.3 | 5.9 |
| −3 3 1 | 1.6298 | 56.41 | 2 | 151.4 | 1.4 | 61.2 | 5.8 |
| 2 3 −2 | 1.6238 | 56.64 | 2 | 158.4 | 1.5 | 52.2 | 4.2 |
| 0 5 2 | 1.6231 | 56.67 | 2 | 219.8 | 2.9 | 91.0 | 12.8 |
| 3 0 −2 | 1.6174 | 56.88 | 2 | 171.5 | 1.8 | 57.4 | 5.1 |
| 3 −3 2 | 1.6170 | 56.90 | 2 | 169.5 | 1.7 | 56.6 | 4.9 |
| 0 5 −4 | 1.6078 | 57.25 | 2 | 173.1 | 1.8 | 56.6 | 4.9 |
| 1 4 −5 | 1.5989 | 57.60 | 2 | 51.6 | 0.2 | 76.6 | 8.8 |
| 1 −5 5 | 1.5985 | 57.62 | 2 | 55.5 | 0.2 | 77.5 | 9.1 |
| 3 0 −3 | 1.5801 | 58.35 | 2 | 135.8 | 1.1 | 53.7 | 4.3 |
| 3 −3 3 | 1.5797 | 58.37 | 2 | 135.4 | 1.0 | 54.1 | 4.3 |
| −3 2 4 | 1.5614 | 59.12 | 2 | 251.7 | 3.5 | 67.7 | 6.6 |
| 3 −1 4 | 1.5613 | 59.12 | 2 | 251.7 | 3.5 | 67.9 | 6.7 |
| −2 1 8 | 1.5598 | 59.19 | 2 | 342.8 | 6.5 | 107.9 | 16.8 |
| 2 −1 8 | 1.5596 | 59.20 | 2 | 343.5 | 6.5 | 108.2 | 17.0 |
| 1 4 −6 | 1.5255 | 60.66 | 2 | 223.9 | 2.6 | 85.6 | 10.2 |
| 1 −5 6 | 1.5252 | 60.67 | 2 | 223.1 | 2.6 | 85.3 | 10.1 |
| 0 2 −10 | 1.5158 | 61.09 | 2 | 125.3 | 0.8 | 94.9 | 12.4 |
| 3 −4 2 | 1.5151 | 61.12 | 2 | 133.0 | 0.9 | 55.1 | 4.2 |
| 0 5 4 | 1.5036 | 61.63 | 2 | 171.0 | 1.5 | 64.9 | 5.7 |
| 0 5 −6 | 1.4835 | 62.56 | 2 | 217.3 | 2.3 | 73.3 | 7.2 |
| 1 1 −10 | 1.4820 | 62.63 | 2 | 202.8 | 2.0 | 73.5 | 7.2 |
| 1 −2 10 | 1.4819 | 62.64 | 2 | 202.0 | 2.0 | 73.1 | 7.1 |
| 0 3 −10 | 1.4267 | 65.35 | 2 | 313.0 | 4.4 | 116.4 | 16.9 |
| 1 5 2 | 1.4258 | 65.40 | 2 | 139.8 | 0.9 | 63.5 | 5.0 |
| −1 6 2 | 1.4255 | 65.42 | 2 | 139.1 | 0.9 | 63.3 | 5.0 |
| 2 2 −8 | 1.4093 | 66.26 | 2 | 215.0 | 2.0 | 70.2 | 6.0 |
| 2 −4 8 | 1.4089 | 66.29 | 2 | 216.7 | 2.0 | 70.9 | 6.2 |
| −2 2 9 | 1.4048 | 66.50 | 2 | 74.1 | 0.2 | 59.7 | 4.3 |
| 2 0 9 | 1.4047 | 66.51 | 2 | 74.5 | 0.2 | 59.0 | 4.3 |
| 2 4 2 | 1.3736 | 68.22 | 2 | 177.6 | 1.3 | 65.2 | 5.0 |
| −2 6 2 | 1.3732 | 68.24 | 2 | 178.2 | 1.3 | 65.1 | 5.0 |
| 0 6 2 | 1.3657 | 68.67 | 2 | 318.2 | 4.1 | 135.9 | 21.6 |
| 0 5 6 | 1.3639 | 68.77 | 2 | 203.5 | 1.7 | 60.3 | 4.2 |

### Limits

As a test, six supercells were drawn from the harmonic phonons' own distribution of displacements, with zero-point motion. This is the rms force that the harmonic constants miss in them, as a share of the whole, at the first of 100, 300 and 600 K where it passes 40%. The test's supercell is smaller than the phonons', and has harmonic constants of its own. A large share need not shift an element's mean frequency much.

| T (K) | All atoms of ordering F1-1 | F | Ge | La | Yb |
| --- | --- | --- | --- | --- | --- |
| 600 | 33% | 34% | 29% | 40% | 35% |

Texture, absorption, anomalous scattering and diffuse scattering are left out. Each ordering is periodic, so lines that come only from its order would be weaker, broader or absent in a disordered sample. The neutron pattern is the nuclei's alone, with no magnetic lines. With the force constants interpolated between the supercell's own wave vectors, ordering F1-1 has imaginary modes down to 0.16i THz, which are left out of any sum that meets them. At q = (−1/22, 1/22, −3/22) in the conventional cell's reciprocal axes, interpolation gives 0.16i THz, and a supercell that holds that wave vector gives 0.28 THz. So that mode is an artefact of the interpolation. With the force constants interpolated between the supercell's own wave vectors, ordering F1-2 has imaginary modes down to 0.14i THz, which are left out of any sum that meets them. At q = (−1/22, 1/22, −3/22) in the conventional cell's reciprocal axes, interpolation gives 0.14i THz, and a supercell that holds that wave vector gives 0.27 THz. So that mode is an artefact of the interpolation. With the force constants interpolated between the supercell's own wave vectors, ordering F1-4 has imaginary modes down to 0.18i THz, which are left out of any sum that meets them. At q = (−1/21, 1/21, −1/7) in the conventional cell's reciprocal axes, interpolation gives 0.18i THz, and a supercell that holds that wave vector gives 0.29 THz. So that mode is an artefact of the interpolation. For La in ordering F1-1 40% of the rms force isn't harmonic at 600 K, so that element's motion is rough from there. No separate long-range electric term is added to the phonons, so the splitting of longitudinal from transverse optical modes is missing at Γ and rough near it.

DFT did not finish relaxing ordering F1-1, so its peaks' angles, and their shifts in the learned potential's cell, are for a cell that isn't at DFT's minimum.

## Local structure and the atoms' vibrations of polymorph F1

The phonons here are calculated in the learned interatomic potential that was used for the structure search.

Total scattering and X-ray absorption fine structure see distances between atoms, blurred by vibration. Neighbours tend to move together, so the blur is less than their separate motions would give. For two atoms joined by the unit vector d, the mean square relative displacement is σ² = d·U₁·d + d·U₂·d − 2⟨(d·u₁)(d·u₂)⟩, where U is an atom's own mean square displacement and the last term is summed over all the phonons with their phases.

Polymorph F1 is an ensemble of orderings. This covers ordering F1-1 (P1, 50 atoms), ordering F1-2 (P1, 50 atoms) and ordering F1-4 (P1, 50 atoms), which stand for 69%, 21% and 9% of its weight at 300 K, each for itself and for any uncalculated orderings that are assigned to it.

### Ordering F1-1

The phonons are the learned potential's, from a supercell of 3100 atoms and a mesh of 12×8×4 wave vectors. Distances are those of its static structure, with no thermal expansion.

#### Near contacts

Each row is a set of contacts that symmetry makes equal, in the first shell of its two elements. Two elements are listed if their shortest distance is within 1.25 times the larger of their nearest-neighbour distances. A shell ends at the widest gap in their distances that begins within 1.35 times the shortest. σ² is in Å². The last column is the share of the two atoms' separate motion at 300 K that their moving together removes.

| Pair | Length (Å) | In the primitive cell | σ² at 20 K | σ² at 100 K | σ² at 200 K | σ² at 300 K | σ² at 450 K | σ² at 600 K | Correlation |
| --- | --- | --- | --- | --- | --- | --- | --- | --- | --- |
| Ge–F | 1.765 | 1 | 0.0018 | 0.0018 | 0.0019 | 0.0021 | 0.0025 | 0.0030 | 84% |
| Ge–F | 1.770 | 1 | 0.0018 | 0.0019 | 0.0020 | 0.0022 | 0.0027 | 0.0032 | 83% |
| Ge–F | 1.771 | 1 | 0.0018 | 0.0019 | 0.0020 | 0.0022 | 0.0026 | 0.0032 | 85% |
| Ge–F | 1.771 | 1 | 0.0019 | 0.0019 | 0.0019 | 0.0021 | 0.0026 | 0.0031 | 86% |
| Ge–F | 1.771 | 1 | 0.0019 | 0.0019 | 0.0019 | 0.0021 | 0.0026 | 0.0031 | 85% |
| Ge–F | 1.772 | 1 | 0.0019 | 0.0019 | 0.0020 | 0.0023 | 0.0028 | 0.0034 | 83% |
| Ge–F | 1.772 | 1 | 0.0019 | 0.0019 | 0.0020 | 0.0022 | 0.0027 | 0.0032 | 82% |
| Ge–F | 1.773 | 1 | 0.0019 | 0.0019 | 0.0020 | 0.0022 | 0.0027 | 0.0033 | 83% |
| Ge–F | 1.774 | 1 | 0.0019 | 0.0019 | 0.0020 | 0.0022 | 0.0027 | 0.0032 | 85% |
| Ge–F | 1.775 | 1 | 0.0019 | 0.0019 | 0.0020 | 0.0022 | 0.0027 | 0.0032 | 80% |
| Ge–F | 1.777 | 1 | 0.0019 | 0.0019 | 0.0020 | 0.0022 | 0.0027 | 0.0033 | 81% |
| Ge–F | 1.777 | 1 | 0.0019 | 0.0019 | 0.0020 | 0.0022 | 0.0027 | 0.0033 | 85% |
| Ge–F | 1.779 | 1 | 0.0019 | 0.0019 | 0.0020 | 0.0022 | 0.0027 | 0.0033 | 84% |
| Ge–F | 1.781 | 1 | 0.0019 | 0.0019 | 0.0020 | 0.0022 | 0.0027 | 0.0033 | 82% |
| Ge–F | 1.783 | 1 | 0.0019 | 0.0019 | 0.0020 | 0.0023 | 0.0028 | 0.0034 | 82% |
| Ge–F | 1.798 | 1 | 0.0020 | 0.0020 | 0.0021 | 0.0024 | 0.0030 | 0.0036 | 83% |
| Ge–F | 1.803 | 1 | 0.0020 | 0.0021 | 0.0022 | 0.0025 | 0.0031 | 0.0038 | 81% |
| Ge–F | 1.803 | 1 | 0.0020 | 0.0021 | 0.0022 | 0.0025 | 0.0030 | 0.0037 | 82% |
| Ge–F | 1.805 | 1 | 0.0021 | 0.0021 | 0.0022 | 0.0025 | 0.0032 | 0.0039 | 82% |
| Ge–F | 1.806 | 1 | 0.0021 | 0.0021 | 0.0022 | 0.0025 | 0.0032 | 0.0039 | 82% |
| Ge–F | 1.808 | 1 | 0.0020 | 0.0021 | 0.0022 | 0.0025 | 0.0031 | 0.0038 | 80% |
| Ge–F | 1.813 | 1 | 0.0021 | 0.0021 | 0.0023 | 0.0026 | 0.0032 | 0.0040 | 83% |
| Ge–F | 1.816 | 1 | 0.0021 | 0.0021 | 0.0023 | 0.0026 | 0.0032 | 0.0040 | 79% |
| Ge–F | 1.819 | 1 | 0.0021 | 0.0022 | 0.0023 | 0.0026 | 0.0033 | 0.0041 | 81% |
| Ge–F | 1.843 | 1 | 0.0023 | 0.0023 | 0.0025 | 0.0029 | 0.0037 | 0.0046 | 87% |
| Ge–F | 1.849 | 1 | 0.0023 | 0.0023 | 0.0025 | 0.0029 | 0.0038 | 0.0047 | 85% |
| Ge–F | 1.858 | 1 | 0.0023 | 0.0023 | 0.0025 | 0.0030 | 0.0038 | 0.0047 | 88% |
| Ge–F | 1.862 | 1 | 0.0024 | 0.0024 | 0.0027 | 0.0032 | 0.0041 | 0.0051 | 87% |
| Ge–F | 1.864 | 1 | 0.0023 | 0.0024 | 0.0026 | 0.0031 | 0.0040 | 0.0050 | 86% |
| Ge–F | 1.889 | 1 | 0.0026 | 0.0026 | 0.0029 | 0.0035 | 0.0045 | 0.0057 | 87% |
| La–F | 2.324 | 1 | 0.0030 | 0.0032 | 0.0039 | 0.0050 | 0.0069 | 0.0089 | 70% |
| La–F | 2.328 | 1 | 0.0031 | 0.0032 | 0.0040 | 0.0051 | 0.0070 | 0.0090 | 72% |
| La–F | 2.340 | 1 | 0.0026 | 0.0028 | 0.0035 | 0.0045 | 0.0061 | 0.0079 | 70% |
| La–F | 2.357 | 1 | 0.0033 | 0.0037 | 0.0048 | 0.0063 | 0.0087 | 0.0114 | 75% |
| La–F | 2.384 | 1 | 0.0031 | 0.0034 | 0.0044 | 0.0057 | 0.0079 | 0.0102 | 69% |
| La–F | 2.386 | 1 | 0.0035 | 0.0039 | 0.0052 | 0.0069 | 0.0097 | 0.0126 | 68% |
| La–F | 2.393 | 1 | 0.0031 | 0.0034 | 0.0045 | 0.0059 | 0.0083 | 0.0107 | 74% |
| La–F | 2.413 | 1 | 0.0033 | 0.0036 | 0.0047 | 0.0062 | 0.0087 | 0.0113 | 71% |
| La–F | 2.424 | 1 | 0.0026 | 0.0031 | 0.0042 | 0.0055 | 0.0076 | 0.0099 | 56% |
| La–F | 2.454 | 1 | 0.0030 | 0.0035 | 0.0049 | 0.0066 | 0.0092 | 0.0120 | 58% |
| La–F | 2.458 | 1 | 0.0030 | 0.0035 | 0.0048 | 0.0064 | 0.0090 | 0.0118 | 57% |
| La–F | 2.459 | 1 | 0.0027 | 0.0032 | 0.0045 | 0.0059 | 0.0083 | 0.0108 | 51% |
| La–F | 2.465 | 1 | 0.0028 | 0.0035 | 0.0049 | 0.0066 | 0.0093 | 0.0121 | 63% |
| La–F | 2.474 | 1 | 0.0029 | 0.0036 | 0.0051 | 0.0068 | 0.0096 | 0.0125 | 58% |
| La–F | 2.487 | 1 | 0.0034 | 0.0039 | 0.0055 | 0.0074 | 0.0105 | 0.0138 | 50% |
| La–F | 2.608 | 1 | 0.0040 | 0.0048 | 0.0071 | 0.0098 | 0.0141 | 0.0185 | 35% |
| Yb–F | 2.087 | 1 | 0.0022 | 0.0023 | 0.0026 | 0.0032 | 0.0042 | 0.0053 | 79% |
| Yb–F | 2.110 | 1 | 0.0024 | 0.0025 | 0.0028 | 0.0035 | 0.0046 | 0.0059 | 75% |
| Yb–F | 2.119 | 1 | 0.0025 | 0.0026 | 0.0031 | 0.0038 | 0.0051 | 0.0065 | 76% |
| Yb–F | 2.124 | 1 | 0.0024 | 0.0025 | 0.0029 | 0.0035 | 0.0047 | 0.0059 | 75% |
| Yb–F | 2.125 | 1 | 0.0024 | 0.0025 | 0.0030 | 0.0036 | 0.0049 | 0.0062 | 74% |
| Yb–F | 2.140 | 1 | 0.0025 | 0.0026 | 0.0031 | 0.0039 | 0.0052 | 0.0066 | 75% |
| Yb–F | 2.160 | 1 | 0.0025 | 0.0027 | 0.0032 | 0.0040 | 0.0055 | 0.0070 | 71% |
| Yb–F | 2.161 | 1 | 0.0026 | 0.0027 | 0.0032 | 0.0040 | 0.0055 | 0.0070 | 71% |
| Yb–F | 2.166 | 1 | 0.0024 | 0.0026 | 0.0031 | 0.0039 | 0.0053 | 0.0067 | 69% |
| Yb–F | 2.166 | 1 | 0.0025 | 0.0027 | 0.0032 | 0.0040 | 0.0054 | 0.0069 | 70% |
| Yb–F | 2.183 | 1 | 0.0026 | 0.0028 | 0.0035 | 0.0044 | 0.0061 | 0.0078 | 74% |
| Yb–F | 2.196 | 1 | 0.0027 | 0.0030 | 0.0037 | 0.0048 | 0.0066 | 0.0085 | 70% |
| Yb–F | 2.198 | 1 | 0.0029 | 0.0030 | 0.0038 | 0.0048 | 0.0066 | 0.0085 | 70% |
| Yb–F | 2.201 | 1 | 0.0024 | 0.0027 | 0.0034 | 0.0044 | 0.0060 | 0.0077 | 67% |
| Yb–F | 2.207 | 1 | 0.0025 | 0.0027 | 0.0035 | 0.0044 | 0.0060 | 0.0078 | 69% |
| Yb–F | 2.222 | 1 | 0.0029 | 0.0032 | 0.0041 | 0.0054 | 0.0074 | 0.0096 | 72% |
| Yb–F | 2.229 | 1 | 0.0026 | 0.0029 | 0.0038 | 0.0049 | 0.0068 | 0.0087 | 66% |
| Yb–F | 2.234 | 1 | 0.0027 | 0.0030 | 0.0039 | 0.0051 | 0.0070 | 0.0090 | 67% |
| Yb–F | 2.238 | 1 | 0.0025 | 0.0029 | 0.0038 | 0.0050 | 0.0070 | 0.0091 | 63% |
| Yb–F | 2.254 | 1 | 0.0030 | 0.0033 | 0.0043 | 0.0057 | 0.0079 | 0.0103 | 63% |
| Yb–F | 2.255 | 1 | 0.0028 | 0.0032 | 0.0042 | 0.0056 | 0.0078 | 0.0100 | 61% |
| Yb–F | 2.264 | 1 | 0.0030 | 0.0033 | 0.0044 | 0.0057 | 0.0080 | 0.0104 | 60% |
| Yb–F | 2.288 | 1 | 0.0029 | 0.0035 | 0.0049 | 0.0065 | 0.0092 | 0.0119 | 57% |
| Yb–F | 2.297 | 1 | 0.0030 | 0.0035 | 0.0049 | 0.0066 | 0.0093 | 0.0121 | 52% |
| Yb–F | 2.298 | 1 | 0.0026 | 0.0032 | 0.0045 | 0.0061 | 0.0085 | 0.0111 | 48% |
| Yb–F | 2.320 | 1 | 0.0032 | 0.0038 | 0.0054 | 0.0074 | 0.0104 | 0.0136 | 47% |
| Yb–F | 2.323 | 1 | 0.0030 | 0.0038 | 0.0055 | 0.0075 | 0.0107 | 0.0140 | 50% |
| Yb–F | 2.334 | 1 | 0.0033 | 0.0041 | 0.0060 | 0.0082 | 0.0117 | 0.0153 | 48% |
| Yb–F | 2.402 | 1 | 0.0035 | 0.0049 | 0.0076 | 0.0106 | 0.0154 | 0.0202 | 35% |
| Yb–F | 2.514 | 1 | 0.0048 | 0.0072 | 0.0118 | 0.0169 | 0.0248 | 0.0327 | 9% |

Where a shell is narrow, a measurement sees its thermal σ² and the static variance of its lengths added together. By kind, and split at any gap of over 0.2 Å, these are:

| Pair | Contacts in the primitive cell | Mean length (Å) | Static variance (Å²) | Thermal σ² at 20 K (Å²) | At 300 K | Range of lengths (Å) | Range of σ² at 300 K |
| --- | --- | --- | --- | --- | --- | --- | --- |
| Ge–F | 30 | 1.802 | 0.0012 | 0.0020 | 0.0025 | 1.765 to 1.889 | 0.0021 to 0.0035 |
| La–F | 16 | 2.422 | 0.0050 | 0.0031 | 0.0063 | 2.324 to 2.608 | 0.0045 to 0.0098 |
| Yb–F | 30 | 2.227 | 0.0085 | 0.0028 | 0.0056 | 2.087 to 2.514 | 0.0032 to 0.0169 |

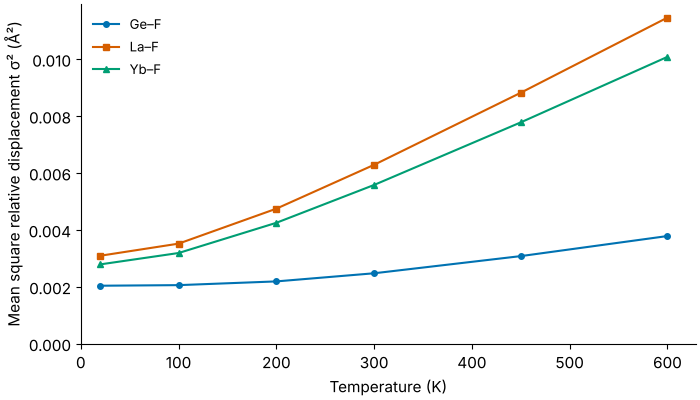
The mean σ² of each kind of near contact in ordering F1-1. A stiff bond has a small value that rises slowly.

#### Pair distribution

Every pair within 13.5 Å adds a Gaussian of variance σ² at its distance. With ρᵢⱼ(r) the pairs of two elements per Å and per atom, each counted from both of its atoms, ρ the atoms per Å³ and w an element's weight, G(r) = Σ wᵢ·wⱼ·ρᵢⱼ(r)/(⟨w⟩²·r) − 4πr·ρ. Here ρ = 1/13.878. For X-rays w is taken as the atomic number, and for neutrons it is the natural element's scattering length in pymatgen's table. At 300 K, in 1/Å²:

| r (Å) | X-rays | neutrons |
| --- | --- | --- |
| 1.20 | −1.09 | −1.09 |
| 1.30 | −1.18 | −1.18 |
| 1.40 | −1.27 | −1.27 |
| 1.50 | −1.36 | −1.36 |
| 1.60 | −1.45 | −1.44 |
| 1.70 | −0.66 | −0.42 |
| 1.80 | 2.15 | 3.17 |
| 1.90 | −0.84 | −0.61 |
| 2.00 | −1.48 | −1.50 |
| 2.10 | 0.56 | 0.27 |
| 2.20 | 1.86 | 1.39 |
| 2.30 | 1.12 | 0.72 |
| 2.40 | 0.56 | 0.88 |
| 2.50 | −0.02 | 1.81 |
| 2.60 | −0.90 | 1.27 |
| 2.70 | −1.51 | 0.20 |
| 2.80 | −1.81 | −0.36 |
| 2.90 | −2.02 | −0.84 |
| 3.00 | −2.18 | −1.27 |
| 3.10 | −2.29 | −1.58 |
| 3.20 | −2.32 | −1.75 |
| 3.30 | −2.32 | −1.84 |
| 3.40 | −2.28 | −1.89 |
| 3.50 | −1.96 | −1.51 |
| 3.60 | −1.46 | −1.02 |
| 3.70 | −0.86 | −0.83 |
| 3.80 | 1.45 | 0.48 |
| 3.90 | 4.18 | 1.85 |
| 4.00 | 5.58 | 2.20 |
| 4.10 | 5.27 | 1.82 |
| 4.20 | 3.51 | 1.28 |
| 4.30 | 1.51 | 0.87 |
| 4.40 | 0.70 | 0.83 |
| 4.50 | −0.01 | 0.70 |
| 4.60 | −0.45 | 0.40 |
| 4.70 | −0.72 | 0.10 |
| 4.80 | −0.93 | −0.13 |
| 4.90 | −1.23 | −0.36 |
| 5.00 | −1.29 | −0.45 |
| 5.10 | −0.43 | −0.10 |
| 5.20 | 0.80 | 0.38 |
| 5.30 | 0.21 | 0.19 |
| 5.40 | −0.90 | −0.16 |
| 5.50 | −0.77 | −0.03 |
| 5.60 | 0.04 | 0.28 |
| 5.70 | 1.04 | 0.43 |
| 5.80 | 0.98 | 0.14 |
| 5.90 | −0.07 | −0.27 |
| 6.00 | −0.78 | −0.49 |
| 6.10 | −0.86 | −0.67 |
| 6.20 | −0.06 | −0.67 |
| 6.30 | 0.39 | −0.52 |
| 6.40 | −0.05 | −0.33 |
| 6.50 | −0.11 | −0.16 |
| 6.60 | 0.09 | 0.01 |
| 6.70 | −0.31 | 0.02 |
| 6.80 | −1.14 | −0.24 |
| 6.90 | −1.52 | −0.46 |
| 7.00 | −1.27 | −0.43 |
| 7.10 | −0.98 | −0.32 |
| 7.20 | −1.25 | −0.39 |
| 7.30 | −1.55 | −0.56 |
| 7.40 | −1.21 | −0.56 |
| 7.50 | −0.39 | −0.29 |
| 7.60 | 0.45 | 0.09 |
| 7.70 | 0.87 | 0.34 |
| 7.80 | 1.07 | 0.44 |
| 7.90 | 1.18 | 0.56 |
| 8.00 | 0.89 | 0.64 |

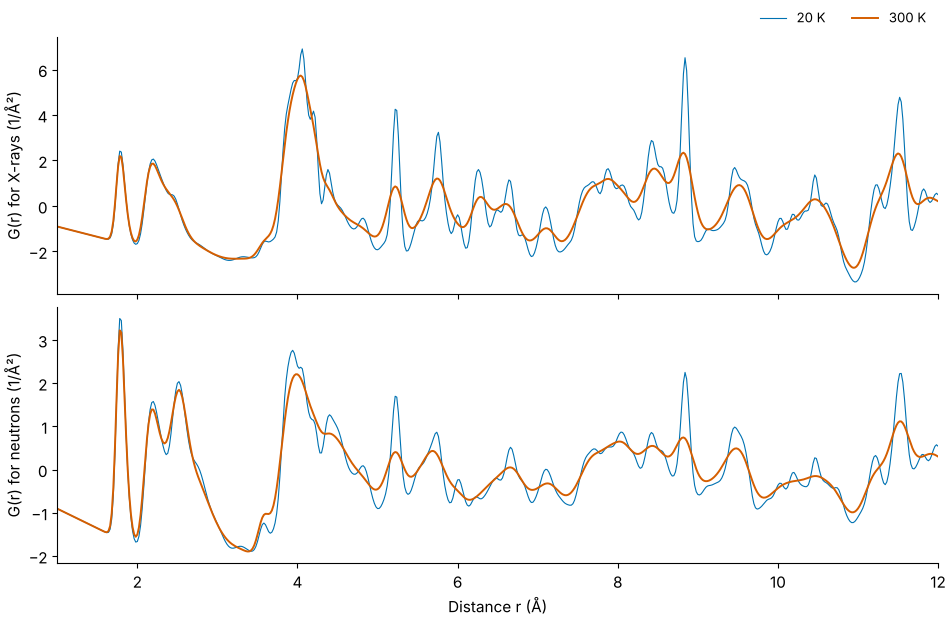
The reduced pair distribution function of ordering F1-1 at 20 and 300 K, weighted for X-rays and for neutrons. The peaks' widths come from harmonic vibration alone, with no instrument's blur.

#### Kinetic energies and isotopes

An atom's kinetic energy K is half of its share of every mode's energy, and its mean force constant is its mass times its mean square angular frequency. K exceeds the classical 3kT/2 by an amount that, when hot, goes as the force constant over the mass, so among one element's sites the stiffest draws the heavy isotopes most. Modes too soft to count elsewhere are given their classical energy here. For a nominal isotope one unit heavier than the element's mean mass m, whether or not it has one, ln β = (K/kT − 3/2)/(m + 1), to first order in the mass. For the first site below at 300 K that is (50.195/25.852 − 1.5)/(19.00 + 1) = 22.08×10⁻³. Between two phases at equilibrium the difference of their 1000 ln β is the vibrational part of the fractionation, per thousand. In the heaviest elements the nucleus's size matters more.

| Element | Atoms | Nearest neighbour (Å) | K at 20 K (meV) | K at 300 K | K at 600 K | Force constant (N/m) | 1000 ln β at 300 K | At 600 K |
| --- | --- | --- | --- | --- | --- | --- | --- | --- |
| F | 1 | 1.771 | 33.259 | 50.195 | 83.751 | 193 | 22.08 | 5.99 |
| F | 1 | 1.783 | 32.542 | 49.342 | 83.229 | 176 | 20.43 | 5.49 |
| F | 1 | 1.803 | 31.179 | 48.487 | 82.741 | 160 | 18.78 | 5.01 |
| F | 1 | 2.125 | 26.026 | 45.734 | 81.212 | 112 | 13.45 | 3.54 |
| F | 1 | 1.862 | 24.913 | 45.520 | 81.108 | 109 | 13.04 | 3.43 |
| F | 1 | 1.858 | 28.581 | 47.146 | 81.982 | 136 | 16.19 | 4.28 |
| F | 1 | 1.816 | 31.240 | 48.643 | 82.836 | 163 | 19.08 | 5.11 |
| F | 1 | 2.110 | 26.791 | 45.931 | 81.307 | 115 | 13.84 | 3.63 |
| F | 1 | 1.843 | 25.313 | 45.743 | 81.239 | 113 | 13.47 | 3.56 |
| F | 1 | 1.772 | 30.792 | 48.428 | 82.728 | 160 | 18.67 | 5.00 |
| F | 1 | 2.140 | 27.936 | 46.170 | 81.418 | 118 | 14.30 | 3.74 |
| F | 1 | 1.775 | 30.526 | 48.664 | 82.891 | 165 | 19.12 | 5.16 |
| F | 1 | 1.777 | 32.887 | 49.444 | 83.284 | 177 | 20.63 | 5.54 |
| F | 1 | 1.779 | 31.698 | 49.137 | 83.134 | 173 | 20.04 | 5.39 |
| F | 1 | 1.771 | 31.458 | 49.077 | 83.113 | 172 | 19.92 | 5.37 |
| F | 1 | 1.773 | 31.466 | 48.818 | 82.948 | 167 | 19.42 | 5.21 |
| F | 1 | 2.124 | 28.452 | 46.489 | 81.596 | 124 | 14.92 | 3.91 |
| F | 1 | 1.813 | 31.300 | 48.386 | 82.669 | 158 | 18.58 | 4.94 |
| F | 1 | 1.806 | 30.406 | 48.057 | 82.498 | 152 | 17.95 | 4.78 |
| F | 1 | 1.770 | 32.417 | 49.719 | 83.481 | 184 | 21.16 | 5.73 |
| F | 1 | 1.765 | 31.771 | 49.291 | 83.241 | 176 | 20.33 | 5.50 |
| F | 1 | 1.808 | 31.529 | 48.792 | 82.919 | 166 | 19.37 | 5.19 |
| F | 1 | 2.119 | 25.395 | 45.213 | 80.912 | 103 | 12.45 | 3.25 |
| F | 1 | 1.849 | 26.608 | 46.294 | 81.541 | 123 | 14.54 | 3.85 |
| F | 1 | 1.889 | 28.016 | 46.463 | 81.577 | 123 | 14.87 | 3.89 |
| F | 1 | 1.803 | 31.586 | 48.710 | 82.865 | 164 | 19.21 | 5.13 |
| F | 1 | 2.087 | 25.315 | 45.687 | 81.201 | 112 | 13.36 | 3.52 |
| F | 1 | 1.864 | 26.290 | 46.255 | 81.521 | 122 | 14.46 | 3.83 |
| F | 1 | 1.777 | 30.640 | 48.372 | 82.694 | 159 | 18.56 | 4.97 |
| F | 1 | 2.328 | 23.581 | 44.043 | 80.271 | 83 | 10.18 | 2.63 |
| F | 1 | 1.772 | 31.559 | 49.134 | 83.151 | 174 | 20.03 | 5.41 |
| F | 1 | 1.781 | 31.808 | 48.982 | 83.028 | 169 | 19.74 | 5.29 |
| F | 1 | 1.774 | 32.084 | 49.180 | 83.154 | 173 | 20.12 | 5.41 |
| F | 1 | 1.798 | 32.604 | 49.353 | 83.227 | 175 | 20.45 | 5.48 |
| F | 1 | 1.771 | 32.079 | 49.346 | 83.257 | 177 | 20.44 | 5.51 |
| F | 1 | 2.324 | 24.258 | 44.365 | 80.442 | 88 | 10.81 | 2.79 |
| F | 1 | 1.805 | 30.203 | 47.907 | 82.411 | 150 | 17.66 | 4.70 |
| F | 1 | 1.819 | 31.483 | 48.428 | 82.686 | 158 | 18.67 | 4.96 |
| Ge | 1 | 1.849 | 18.134 | 42.915 | 79.729 | 255 | 2.17 | 0.57 |
| Ge | 1 | 1.773 | 30.653 | 48.666 | 82.869 | 629 | 5.19 | 1.40 |
| Ge | 1 | 1.771 | 30.611 | 48.757 | 82.925 | 636 | 5.24 | 1.41 |
| Ge | 1 | 1.843 | 17.883 | 42.898 | 79.717 | 253 | 2.16 | 0.57 |
| Ge | 1 | 1.765 | 30.863 | 48.847 | 82.977 | 642 | 5.29 | 1.42 |
| Ge | 1 | 1.770 | 30.411 | 48.606 | 82.838 | 625 | 5.16 | 1.39 |
| La | 1 | 2.328 | 13.649 | 40.888 | 78.633 | 239 | 0.58 | 0.15 |
| La | 1 | 2.324 | 13.754 | 40.874 | 78.626 | 238 | 0.58 | 0.15 |
| Yb | 1 | 2.140 | 13.262 | 40.761 | 78.569 | 280 | 0.44 | 0.11 |
| Yb | 1 | 2.124 | 12.866 | 40.685 | 78.532 | 270 | 0.42 | 0.11 |
| Yb | 1 | 2.110 | 13.305 | 40.809 | 78.597 | 288 | 0.45 | 0.12 |
| Yb | 1 | 2.087 | 13.118 | 40.819 | 78.603 | 290 | 0.45 | 0.12 |

### Ordering F1-2

The phonons are the learned potential's, from a supercell of 3100 atoms and a mesh of 12×8×4 wave vectors. Distances are those of its static structure, with no thermal expansion.

#### Near contacts

Each row is a set of contacts that symmetry makes equal, in the first shell of its two elements. Two elements are listed if their shortest distance is within 1.25 times the larger of their nearest-neighbour distances. A shell ends at the widest gap in their distances that begins within 1.35 times the shortest. σ² is in Å². The last column is the share of the two atoms' separate motion at 300 K that their moving together removes.

| Pair | Length (Å) | In the primitive cell | σ² at 20 K | σ² at 100 K | σ² at 200 K | σ² at 300 K | σ² at 450 K | σ² at 600 K | Correlation |
| --- | --- | --- | --- | --- | --- | --- | --- | --- | --- |
| Ge–F | 1.764 | 1 | 0.0018 | 0.0018 | 0.0019 | 0.0021 | 0.0025 | 0.0031 | 85% |
| Ge–F | 1.766 | 1 | 0.0018 | 0.0018 | 0.0019 | 0.0021 | 0.0025 | 0.0031 | 84% |
| Ge–F | 1.768 | 1 | 0.0019 | 0.0019 | 0.0021 | 0.0023 | 0.0029 | 0.0035 | 85% |
| Ge–F | 1.771 | 1 | 0.0018 | 0.0019 | 0.0019 | 0.0021 | 0.0026 | 0.0031 | 85% |
| Ge–F | 1.772 | 1 | 0.0019 | 0.0019 | 0.0020 | 0.0022 | 0.0026 | 0.0032 | 85% |
| Ge–F | 1.774 | 1 | 0.0019 | 0.0019 | 0.0020 | 0.0022 | 0.0026 | 0.0032 | 87% |
| Ge–F | 1.774 | 1 | 0.0019 | 0.0019 | 0.0020 | 0.0022 | 0.0027 | 0.0033 | 81% |
| Ge–F | 1.774 | 1 | 0.0019 | 0.0019 | 0.0020 | 0.0022 | 0.0027 | 0.0032 | 84% |
| Ge–F | 1.775 | 1 | 0.0019 | 0.0019 | 0.0020 | 0.0022 | 0.0027 | 0.0033 | 82% |
| Ge–F | 1.778 | 1 | 0.0019 | 0.0019 | 0.0020 | 0.0022 | 0.0027 | 0.0033 | 82% |
| Ge–F | 1.779 | 1 | 0.0019 | 0.0019 | 0.0020 | 0.0022 | 0.0027 | 0.0033 | 82% |
| Ge–F | 1.781 | 1 | 0.0019 | 0.0019 | 0.0021 | 0.0023 | 0.0028 | 0.0035 | 84% |
| Ge–F | 1.781 | 1 | 0.0019 | 0.0020 | 0.0020 | 0.0023 | 0.0028 | 0.0034 | 82% |
| Ge–F | 1.783 | 1 | 0.0019 | 0.0019 | 0.0020 | 0.0023 | 0.0028 | 0.0034 | 82% |
| Ge–F | 1.787 | 1 | 0.0019 | 0.0019 | 0.0020 | 0.0023 | 0.0028 | 0.0034 | 85% |
| Ge–F | 1.791 | 1 | 0.0020 | 0.0020 | 0.0021 | 0.0023 | 0.0029 | 0.0035 | 82% |
| Ge–F | 1.798 | 1 | 0.0020 | 0.0020 | 0.0021 | 0.0024 | 0.0030 | 0.0036 | 83% |
| Ge–F | 1.804 | 1 | 0.0021 | 0.0021 | 0.0022 | 0.0025 | 0.0031 | 0.0038 | 81% |
| Ge–F | 1.805 | 1 | 0.0021 | 0.0021 | 0.0022 | 0.0025 | 0.0031 | 0.0038 | 81% |
| Ge–F | 1.807 | 1 | 0.0020 | 0.0020 | 0.0022 | 0.0025 | 0.0031 | 0.0038 | 81% |
| Ge–F | 1.808 | 1 | 0.0021 | 0.0021 | 0.0023 | 0.0026 | 0.0033 | 0.0040 | 83% |
| Ge–F | 1.813 | 1 | 0.0021 | 0.0021 | 0.0023 | 0.0026 | 0.0032 | 0.0039 | 81% |
| Ge–F | 1.816 | 1 | 0.0021 | 0.0021 | 0.0023 | 0.0026 | 0.0032 | 0.0040 | 79% |
| Ge–F | 1.822 | 1 | 0.0022 | 0.0022 | 0.0023 | 0.0027 | 0.0034 | 0.0042 | 83% |
| Ge–F | 1.847 | 1 | 0.0023 | 0.0023 | 0.0025 | 0.0029 | 0.0038 | 0.0047 | 87% |
| Ge–F | 1.851 | 1 | 0.0023 | 0.0023 | 0.0025 | 0.0030 | 0.0038 | 0.0047 | 85% |
| Ge–F | 1.854 | 1 | 0.0023 | 0.0023 | 0.0025 | 0.0030 | 0.0038 | 0.0047 | 89% |
| Ge–F | 1.867 | 1 | 0.0024 | 0.0024 | 0.0027 | 0.0032 | 0.0041 | 0.0051 | 85% |
| Ge–F | 1.870 | 1 | 0.0024 | 0.0025 | 0.0028 | 0.0032 | 0.0042 | 0.0053 | 87% |
| Ge–F | 1.897 | 1 | 0.0026 | 0.0027 | 0.0030 | 0.0036 | 0.0047 | 0.0059 | 85% |
| La–F | 2.304 | 1 | 0.0027 | 0.0029 | 0.0034 | 0.0043 | 0.0058 | 0.0074 | 74% |
| La–F | 2.321 | 1 | 0.0029 | 0.0030 | 0.0037 | 0.0047 | 0.0064 | 0.0082 | 74% |
| La–F | 2.341 | 1 | 0.0026 | 0.0029 | 0.0036 | 0.0046 | 0.0063 | 0.0080 | 69% |
| La–F | 2.364 | 1 | 0.0030 | 0.0033 | 0.0043 | 0.0055 | 0.0077 | 0.0099 | 69% |
| La–F | 2.381 | 1 | 0.0031 | 0.0033 | 0.0043 | 0.0055 | 0.0077 | 0.0099 | 70% |
| La–F | 2.388 | 1 | 0.0033 | 0.0036 | 0.0047 | 0.0062 | 0.0086 | 0.0112 | 65% |
| La–F | 2.397 | 1 | 0.0032 | 0.0035 | 0.0046 | 0.0061 | 0.0085 | 0.0110 | 71% |
| La–F | 2.420 | 1 | 0.0033 | 0.0036 | 0.0049 | 0.0064 | 0.0090 | 0.0117 | 71% |
| La–F | 2.421 | 1 | 0.0028 | 0.0032 | 0.0043 | 0.0056 | 0.0078 | 0.0101 | 65% |
| La–F | 2.425 | 1 | 0.0027 | 0.0031 | 0.0043 | 0.0056 | 0.0079 | 0.0102 | 60% |
| La–F | 2.427 | 1 | 0.0029 | 0.0032 | 0.0043 | 0.0056 | 0.0079 | 0.0102 | 63% |
| La–F | 2.440 | 1 | 0.0026 | 0.0031 | 0.0042 | 0.0056 | 0.0078 | 0.0101 | 56% |
| La–F | 2.466 | 1 | 0.0030 | 0.0036 | 0.0051 | 0.0069 | 0.0097 | 0.0127 | 62% |
| La–F | 2.468 | 1 | 0.0032 | 0.0037 | 0.0051 | 0.0068 | 0.0097 | 0.0126 | 54% |
| La–F | 2.498 | 1 | 0.0031 | 0.0039 | 0.0056 | 0.0076 | 0.0108 | 0.0141 | 55% |
| La–F | 2.566 | 1 | 0.0037 | 0.0044 | 0.0062 | 0.0085 | 0.0122 | 0.0159 | 44% |
| Yb–F | 2.088 | 1 | 0.0022 | 0.0023 | 0.0026 | 0.0032 | 0.0042 | 0.0053 | 80% |
| Yb–F | 2.114 | 1 | 0.0025 | 0.0026 | 0.0030 | 0.0037 | 0.0049 | 0.0063 | 79% |
| Yb–F | 2.115 | 1 | 0.0024 | 0.0025 | 0.0029 | 0.0036 | 0.0048 | 0.0061 | 74% |
| Yb–F | 2.127 | 1 | 0.0025 | 0.0026 | 0.0030 | 0.0037 | 0.0050 | 0.0063 | 75% |
| Yb–F | 2.130 | 1 | 0.0025 | 0.0026 | 0.0030 | 0.0037 | 0.0050 | 0.0064 | 74% |
| Yb–F | 2.134 | 1 | 0.0025 | 0.0026 | 0.0031 | 0.0038 | 0.0051 | 0.0065 | 76% |
| Yb–F | 2.141 | 1 | 0.0026 | 0.0027 | 0.0031 | 0.0038 | 0.0052 | 0.0066 | 74% |
| Yb–F | 2.142 | 1 | 0.0027 | 0.0028 | 0.0033 | 0.0041 | 0.0055 | 0.0070 | 75% |
| Yb–F | 2.160 | 1 | 0.0026 | 0.0027 | 0.0033 | 0.0041 | 0.0055 | 0.0071 | 72% |
| Yb–F | 2.170 | 1 | 0.0024 | 0.0026 | 0.0032 | 0.0040 | 0.0054 | 0.0069 | 69% |
| Yb–F | 2.184 | 1 | 0.0026 | 0.0028 | 0.0035 | 0.0044 | 0.0061 | 0.0078 | 74% |
| Yb–F | 2.194 | 1 | 0.0024 | 0.0026 | 0.0033 | 0.0042 | 0.0058 | 0.0074 | 72% |
| Yb–F | 2.201 | 1 | 0.0027 | 0.0030 | 0.0038 | 0.0048 | 0.0067 | 0.0086 | 69% |
| Yb–F | 2.203 | 1 | 0.0028 | 0.0030 | 0.0037 | 0.0047 | 0.0065 | 0.0084 | 69% |
| Yb–F | 2.214 | 1 | 0.0026 | 0.0028 | 0.0036 | 0.0046 | 0.0064 | 0.0082 | 70% |
| Yb–F | 2.215 | 1 | 0.0025 | 0.0028 | 0.0036 | 0.0046 | 0.0063 | 0.0081 | 65% |
| Yb–F | 2.226 | 1 | 0.0030 | 0.0032 | 0.0041 | 0.0053 | 0.0074 | 0.0096 | 72% |
| Yb–F | 2.228 | 1 | 0.0024 | 0.0028 | 0.0037 | 0.0049 | 0.0067 | 0.0087 | 67% |
| Yb–F | 2.258 | 1 | 0.0029 | 0.0032 | 0.0043 | 0.0056 | 0.0078 | 0.0101 | 61% |
| Yb–F | 2.261 | 1 | 0.0031 | 0.0034 | 0.0045 | 0.0060 | 0.0083 | 0.0108 | 64% |
| Yb–F | 2.261 | 1 | 0.0027 | 0.0032 | 0.0043 | 0.0057 | 0.0079 | 0.0103 | 60% |
| Yb–F | 2.268 | 1 | 0.0029 | 0.0033 | 0.0045 | 0.0059 | 0.0083 | 0.0107 | 59% |
| Yb–F | 2.290 | 1 | 0.0030 | 0.0035 | 0.0048 | 0.0064 | 0.0090 | 0.0117 | 53% |
| Yb–F | 2.308 | 1 | 0.0031 | 0.0038 | 0.0055 | 0.0074 | 0.0105 | 0.0138 | 53% |
| Yb–F | 2.317 | 1 | 0.0027 | 0.0034 | 0.0049 | 0.0066 | 0.0093 | 0.0121 | 45% |
| Yb–F | 2.332 | 1 | 0.0029 | 0.0038 | 0.0056 | 0.0076 | 0.0108 | 0.0141 | 51% |
| Yb–F | 2.347 | 1 | 0.0034 | 0.0044 | 0.0066 | 0.0091 | 0.0131 | 0.0171 | 47% |
| Yb–F | 2.354 | 1 | 0.0035 | 0.0043 | 0.0064 | 0.0088 | 0.0126 | 0.0165 | 40% |
| Yb–F | 2.376 | 1 | 0.0033 | 0.0045 | 0.0069 | 0.0095 | 0.0137 | 0.0180 | 41% |
| Yb–F | 2.631 | 1 | 0.0058 | 0.0104 | 0.0182 | 0.0264 | 0.0390 | 0.0517 | −13% |

Where a shell is narrow, a measurement sees its thermal σ² and the static variance of its lengths added together. By kind, and split at any gap of over 0.2 Å, these are:

| Pair | Contacts in the primitive cell | Mean length (Å) | Static variance (Å²) | Thermal σ² at 20 K (Å²) | At 300 K | Range of lengths (Å) | Range of σ² at 300 K |
| --- | --- | --- | --- | --- | --- | --- | --- |
| Ge–F | 30 | 1.803 | 0.0012 | 0.0020 | 0.0025 | 1.764 to 1.897 | 0.0021 to 0.0036 |
| La–F | 16 | 2.414 | 0.0042 | 0.0030 | 0.0060 | 2.304 to 2.566 | 0.0043 to 0.0085 |
| Yb–F from 2.09 Å | 29 | 2.219 | 0.0064 | 0.0027 | 0.0053 | 2.088 to 2.376 | 0.0032 to 0.0095 |
| Yb–F from 2.63 Å | 1 | 2.631 | 0.0000 | 0.0058 | 0.0264 | 2.631 to 2.631 | 0.0264 to 0.0264 |

#### Pair distribution

Every pair within 13.5 Å adds a Gaussian of variance σ² at its distance. With ρᵢⱼ(r) the pairs of two elements per Å and per atom, each counted from both of its atoms, ρ the atoms per Å³ and w an element's weight, G(r) = Σ wᵢ·wⱼ·ρᵢⱼ(r)/(⟨w⟩²·r) − 4πr·ρ. Here ρ = 1/13.882. For X-rays w is taken as the atomic number, and for neutrons it is the natural element's scattering length in pymatgen's table. At 300 K, in 1/Å²:

| r (Å) | X-rays | neutrons |
| --- | --- | --- |
| 1.20 | −1.09 | −1.09 |
| 1.30 | −1.18 | −1.18 |
| 1.40 | −1.27 | −1.27 |
| 1.50 | −1.36 | −1.36 |
| 1.60 | −1.45 | −1.44 |
| 1.70 | −0.66 | −0.43 |
| 1.80 | 2.13 | 3.14 |
| 1.90 | −0.82 | −0.58 |
| 2.00 | −1.45 | −1.48 |
| 2.10 | 0.61 | 0.31 |
| 2.20 | 1.70 | 1.25 |
| 2.30 | 1.12 | 0.71 |
| 2.40 | 0.68 | 0.96 |
| 2.50 | −0.08 | 1.71 |
| 2.60 | −0.95 | 1.20 |
| 2.70 | −1.50 | 0.23 |
| 2.80 | −1.78 | −0.30 |
| 2.90 | −2.00 | −0.81 |
| 3.00 | −2.18 | −1.25 |
| 3.10 | −2.28 | −1.55 |
| 3.20 | −2.32 | −1.73 |
| 3.30 | −2.31 | −1.82 |
| 3.40 | −2.26 | −1.85 |
| 3.50 | −1.94 | −1.49 |
| 3.60 | −1.39 | −0.99 |
| 3.70 | −0.86 | −0.82 |
| 3.80 | 1.09 | 0.34 |
| 3.90 | 4.39 | 1.86 |
| 4.00 | 4.94 | 1.96 |
| 4.10 | 5.10 | 1.74 |
| 4.20 | 4.14 | 1.40 |
| 4.30 | 1.45 | 0.81 |
| 4.40 | 0.49 | 0.76 |
| 4.50 | 0.19 | 0.76 |
| 4.60 | −0.06 | 0.53 |
| 4.70 | −0.57 | 0.12 |
| 4.80 | −1.11 | −0.27 |
| 4.90 | −1.48 | −0.52 |
| 5.00 | −1.42 | −0.46 |
| 5.10 | −0.46 | 0.01 |
| 5.20 | 0.93 | 0.59 |
| 5.30 | 0.50 | 0.42 |
| 5.40 | −0.86 | −0.15 |
| 5.50 | −0.94 | −0.22 |
| 5.60 | 0.00 | 0.15 |
| 5.70 | 0.98 | 0.34 |
| 5.80 | 0.88 | 0.01 |
| 5.90 | 0.05 | −0.33 |
| 6.00 | −0.66 | −0.52 |
| 6.10 | −0.68 | −0.57 |
| 6.20 | −0.28 | −0.56 |
| 6.30 | −0.13 | −0.51 |
| 6.40 | −0.12 | −0.36 |
| 6.50 | 0.12 | −0.12 |
| 6.60 | 0.33 | 0.08 |
| 6.70 | −0.07 | 0.07 |
| 6.80 | −0.86 | −0.13 |
| 6.90 | −1.49 | −0.40 |
| 7.00 | −1.53 | −0.50 |
| 7.10 | −1.35 | −0.46 |
| 7.20 | −1.38 | −0.45 |
| 7.30 | −1.42 | −0.48 |
| 7.40 | −1.22 | −0.53 |
| 7.50 | −0.63 | −0.47 |
| 7.60 | 0.23 | −0.15 |
| 7.70 | 0.97 | 0.29 |
| 7.80 | 1.52 | 0.65 |
| 7.90 | 1.43 | 0.74 |
| 8.00 | 0.68 | 0.56 |

#### Kinetic energies and isotopes

An atom's kinetic energy K is half of its share of every mode's energy, and its mean force constant is its mass times its mean square angular frequency. K exceeds the classical 3kT/2 by an amount that, when hot, goes as the force constant over the mass, so among one element's sites the stiffest draws the heavy isotopes most. Modes too soft to count elsewhere are given their classical energy here. For a nominal isotope one unit heavier than the element's mean mass m, whether or not it has one, ln β = (K/kT − 3/2)/(m + 1), to first order in the mass. For the first site below at 300 K that is (49.363/25.852 − 1.5)/(19.00 + 1) = 20.47×10⁻³. Between two phases at equilibrium the difference of their 1000 ln β is the vibrational part of the fractionation, per thousand. In the heaviest elements the nucleus's size matters more.

| Element | Atoms | Nearest neighbour (Å) | K at 20 K (meV) | K at 300 K | K at 600 K | Force constant (N/m) | 1000 ln β at 300 K | At 600 K |
| --- | --- | --- | --- | --- | --- | --- | --- | --- |
| F | 1 | 1.781 | 31.743 | 49.363 | 83.271 | 177 | 20.47 | 5.53 |
| F | 1 | 1.771 | 32.439 | 49.510 | 83.347 | 180 | 20.76 | 5.60 |
| F | 1 | 1.798 | 32.074 | 49.030 | 83.050 | 170 | 19.83 | 5.31 |
| F | 1 | 2.088 | 25.078 | 45.602 | 81.156 | 111 | 13.20 | 3.48 |
| F | 1 | 1.870 | 24.482 | 45.354 | 81.018 | 106 | 12.72 | 3.35 |
| F | 1 | 1.854 | 28.815 | 47.088 | 81.937 | 135 | 16.07 | 4.24 |
| F | 1 | 1.807 | 31.831 | 49.019 | 83.051 | 170 | 19.81 | 5.31 |
| F | 1 | 2.114 | 25.550 | 45.299 | 80.958 | 104 | 12.61 | 3.29 |
| F | 1 | 1.847 | 25.187 | 45.668 | 81.196 | 112 | 13.33 | 3.52 |
| F | 1 | 1.772 | 31.200 | 48.668 | 82.864 | 164 | 19.13 | 5.13 |
| F | 1 | 2.142 | 25.551 | 45.005 | 80.788 | 99 | 12.04 | 3.13 |
| F | 1 | 1.779 | 30.657 | 48.746 | 82.935 | 167 | 19.28 | 5.20 |
| F | 1 | 1.781 | 32.168 | 49.035 | 83.049 | 170 | 19.84 | 5.31 |
| F | 1 | 1.787 | 31.759 | 49.077 | 83.089 | 171 | 19.92 | 5.35 |
| F | 1 | 1.774 | 31.338 | 48.947 | 83.033 | 170 | 19.67 | 5.30 |
| F | 1 | 1.766 | 31.779 | 49.200 | 83.183 | 175 | 20.16 | 5.44 |
| F | 1 | 2.134 | 27.563 | 45.988 | 81.317 | 115 | 13.95 | 3.64 |
| F | 1 | 1.822 | 31.283 | 48.282 | 82.599 | 155 | 18.38 | 4.88 |
| F | 1 | 1.808 | 29.806 | 47.709 | 82.299 | 146 | 17.27 | 4.59 |
| F | 1 | 1.764 | 33.776 | 50.516 | 83.944 | 199 | 22.70 | 6.18 |
| F | 1 | 1.775 | 31.402 | 48.838 | 82.963 | 167 | 19.46 | 5.23 |
| F | 1 | 1.816 | 31.150 | 48.521 | 82.762 | 161 | 18.85 | 5.04 |
| F | 1 | 2.115 | 26.726 | 45.856 | 81.264 | 114 | 13.69 | 3.59 |
| F | 1 | 1.851 | 26.501 | 46.142 | 81.451 | 120 | 14.24 | 3.77 |
| F | 1 | 1.897 | 27.985 | 46.547 | 81.629 | 125 | 15.03 | 3.94 |
| F | 1 | 1.804 | 31.029 | 48.371 | 82.674 | 158 | 18.56 | 4.95 |
| F | 1 | 2.130 | 25.985 | 45.653 | 81.165 | 111 | 13.30 | 3.49 |
| F | 1 | 1.867 | 26.337 | 46.155 | 81.460 | 120 | 14.27 | 3.78 |
| F | 1 | 1.768 | 30.264 | 48.306 | 82.669 | 158 | 18.43 | 4.94 |
| F | 1 | 2.141 | 26.487 | 45.487 | 81.048 | 107 | 12.98 | 3.38 |
| F | 1 | 1.774 | 31.107 | 48.851 | 82.989 | 168 | 19.48 | 5.25 |
| F | 1 | 1.778 | 32.256 | 49.231 | 83.172 | 174 | 20.22 | 5.43 |
| F | 1 | 1.774 | 31.920 | 49.109 | 83.116 | 172 | 19.98 | 5.38 |
| F | 1 | 1.791 | 32.377 | 49.291 | 83.199 | 175 | 20.33 | 5.46 |
| F | 1 | 1.783 | 32.293 | 49.242 | 83.175 | 174 | 20.24 | 5.43 |
| F | 1 | 2.127 | 25.991 | 45.318 | 80.962 | 104 | 12.65 | 3.29 |
| F | 1 | 1.805 | 30.636 | 48.174 | 82.564 | 154 | 18.17 | 4.84 |
| F | 1 | 1.813 | 31.501 | 48.499 | 82.734 | 160 | 18.80 | 5.01 |
| Ge | 1 | 1.851 | 18.107 | 42.937 | 79.741 | 256 | 2.18 | 0.57 |
| Ge | 1 | 1.766 | 30.853 | 48.847 | 82.976 | 642 | 5.29 | 1.42 |
| Ge | 1 | 1.768 | 30.240 | 48.615 | 82.844 | 626 | 5.17 | 1.39 |
| Ge | 1 | 1.847 | 17.695 | 42.777 | 79.651 | 245 | 2.10 | 0.55 |
| Ge | 1 | 1.774 | 30.636 | 48.670 | 82.872 | 629 | 5.20 | 1.40 |
| Ge | 1 | 1.764 | 30.667 | 48.732 | 82.911 | 634 | 5.23 | 1.41 |
| La | 1 | 2.304 | 13.968 | 40.933 | 78.657 | 244 | 0.60 | 0.15 |
| La | 1 | 2.321 | 13.940 | 40.935 | 78.657 | 244 | 0.60 | 0.15 |
| Yb | 1 | 2.134 | 12.941 | 40.722 | 78.550 | 275 | 0.43 | 0.11 |
| Yb | 1 | 2.088 | 13.125 | 40.839 | 78.614 | 293 | 0.46 | 0.12 |
| Yb | 1 | 2.127 | 12.707 | 40.692 | 78.536 | 271 | 0.43 | 0.11 |
| Yb | 1 | 2.115 | 13.222 | 40.788 | 78.586 | 285 | 0.45 | 0.11 |

### Ordering F1-4

The phonons are the learned potential's, from a supercell of 3100 atoms and a mesh of 12×8×4 wave vectors. Distances are those of its static structure, with no thermal expansion.

#### Near contacts

Each row is a set of contacts that symmetry makes equal, in the first shell of its two elements. Two elements are listed if their shortest distance is within 1.25 times the larger of their nearest-neighbour distances. A shell ends at the widest gap in their distances that begins within 1.35 times the shortest. σ² is in Å². The last column is the share of the two atoms' separate motion at 300 K that their moving together removes.

| Pair | Length (Å) | In the primitive cell | σ² at 20 K | σ² at 100 K | σ² at 200 K | σ² at 300 K | σ² at 450 K | σ² at 600 K | Correlation |
| --- | --- | --- | --- | --- | --- | --- | --- | --- | --- |
| Ge–F | 1.755 | 2 | 0.0018 | 0.0018 | 0.0018 | 0.0020 | 0.0024 | 0.0029 | 84% |
| Ge–F | 1.766 | 2 | 0.0018 | 0.0018 | 0.0019 | 0.0021 | 0.0025 | 0.0031 | 83% |
| Ge–F | 1.769 | 2 | 0.0018 | 0.0018 | 0.0019 | 0.0021 | 0.0026 | 0.0031 | 85% |
| Ge–F | 1.772 | 2 | 0.0019 | 0.0019 | 0.0020 | 0.0022 | 0.0026 | 0.0032 | 84% |
| Ge–F | 1.777 | 2 | 0.0019 | 0.0019 | 0.0020 | 0.0022 | 0.0027 | 0.0033 | 85% |
| Ge–F | 1.787 | 2 | 0.0020 | 0.0020 | 0.0021 | 0.0024 | 0.0030 | 0.0036 | 81% |
| Ge–F | 1.793 | 2 | 0.0020 | 0.0020 | 0.0021 | 0.0024 | 0.0030 | 0.0037 | 81% |
| Ge–F | 1.798 | 2 | 0.0020 | 0.0020 | 0.0021 | 0.0024 | 0.0030 | 0.0036 | 83% |
| Ge–F | 1.801 | 2 | 0.0020 | 0.0020 | 0.0022 | 0.0024 | 0.0030 | 0.0037 | 82% |
| Ge–F | 1.804 | 2 | 0.0021 | 0.0021 | 0.0022 | 0.0025 | 0.0031 | 0.0039 | 82% |
| Ge–F | 1.810 | 2 | 0.0021 | 0.0021 | 0.0022 | 0.0025 | 0.0031 | 0.0039 | 80% |
| Ge–F | 1.818 | 2 | 0.0021 | 0.0022 | 0.0023 | 0.0026 | 0.0033 | 0.0041 | 82% |
| Ge–F | 1.851 | 2 | 0.0023 | 0.0023 | 0.0025 | 0.0030 | 0.0038 | 0.0047 | 85% |
| Ge–F | 1.858 | 2 | 0.0023 | 0.0024 | 0.0026 | 0.0030 | 0.0038 | 0.0048 | 89% |
| Ge–F | 1.868 | 2 | 0.0024 | 0.0024 | 0.0027 | 0.0032 | 0.0041 | 0.0051 | 86% |
| La–F | 2.303 | 2 | 0.0027 | 0.0028 | 0.0034 | 0.0042 | 0.0057 | 0.0073 | 74% |
| La–F | 2.345 | 2 | 0.0026 | 0.0029 | 0.0036 | 0.0046 | 0.0062 | 0.0080 | 68% |
| La–F | 2.387 | 2 | 0.0032 | 0.0036 | 0.0047 | 0.0061 | 0.0086 | 0.0111 | 65% |
| La–F | 2.391 | 2 | 0.0031 | 0.0034 | 0.0045 | 0.0058 | 0.0081 | 0.0105 | 68% |
| La–F | 2.401 | 2 | 0.0025 | 0.0028 | 0.0038 | 0.0049 | 0.0068 | 0.0088 | 60% |
| La–F | 2.442 | 2 | 0.0029 | 0.0033 | 0.0045 | 0.0060 | 0.0083 | 0.0108 | 60% |
| La–F | 2.495 | 2 | 0.0031 | 0.0038 | 0.0054 | 0.0073 | 0.0104 | 0.0135 | 54% |
| La–F | 2.534 | 2 | 0.0035 | 0.0041 | 0.0057 | 0.0076 | 0.0108 | 0.0142 | 47% |
| Yb–F | 2.096 | 2 | 0.0023 | 0.0024 | 0.0027 | 0.0033 | 0.0043 | 0.0055 | 79% |
| Yb–F | 2.108 | 2 | 0.0024 | 0.0025 | 0.0029 | 0.0036 | 0.0047 | 0.0060 | 77% |
| Yb–F | 2.133 | 2 | 0.0025 | 0.0026 | 0.0031 | 0.0038 | 0.0051 | 0.0065 | 77% |
| Yb–F | 2.143 | 2 | 0.0027 | 0.0028 | 0.0033 | 0.0041 | 0.0056 | 0.0071 | 74% |
| Yb–F | 2.184 | 2 | 0.0026 | 0.0028 | 0.0035 | 0.0045 | 0.0061 | 0.0079 | 75% |
| Yb–F | 2.184 | 2 | 0.0027 | 0.0028 | 0.0034 | 0.0043 | 0.0058 | 0.0075 | 69% |
| Yb–F | 2.210 | 2 | 0.0025 | 0.0027 | 0.0035 | 0.0044 | 0.0061 | 0.0078 | 68% |
| Yb–F | 2.227 | 2 | 0.0030 | 0.0032 | 0.0041 | 0.0054 | 0.0075 | 0.0097 | 72% |
| Yb–F | 2.237 | 2 | 0.0027 | 0.0030 | 0.0039 | 0.0051 | 0.0070 | 0.0091 | 66% |
| Yb–F | 2.250 | 2 | 0.0029 | 0.0032 | 0.0041 | 0.0054 | 0.0075 | 0.0097 | 63% |
| Yb–F | 2.265 | 2 | 0.0028 | 0.0033 | 0.0045 | 0.0060 | 0.0084 | 0.0109 | 60% |
| Yb–F | 2.310 | 2 | 0.0030 | 0.0036 | 0.0051 | 0.0069 | 0.0097 | 0.0127 | 52% |
| Yb–F | 2.316 | 2 | 0.0029 | 0.0036 | 0.0052 | 0.0070 | 0.0100 | 0.0130 | 44% |
| Yb–F | 2.348 | 2 | 0.0031 | 0.0041 | 0.0061 | 0.0084 | 0.0120 | 0.0157 | 49% |
| Yb–F | 2.413 | 2 | 0.0040 | 0.0055 | 0.0087 | 0.0122 | 0.0177 | 0.0233 | 27% |

Where a shell is narrow, a measurement sees its thermal σ² and the static variance of its lengths added together. By kind, and split at any gap of over 0.2 Å, these are:

| Pair | Contacts in the primitive cell | Mean length (Å) | Static variance (Å²) | Thermal σ² at 20 K (Å²) | At 300 K | Range of lengths (Å) | Range of σ² at 300 K |
| --- | --- | --- | --- | --- | --- | --- | --- |
| Ge–F | 30 | 1.802 | 0.0011 | 0.0020 | 0.0025 | 1.755 to 1.868 | 0.0020 to 0.0032 |
| La–F | 16 | 2.412 | 0.0050 | 0.0030 | 0.0058 | 2.303 to 2.534 | 0.0042 to 0.0076 |
| Yb–F | 30 | 2.228 | 0.0078 | 0.0028 | 0.0056 | 2.096 to 2.413 | 0.0033 to 0.0122 |

#### Pair distribution

Every pair within 13.5 Å adds a Gaussian of variance σ² at its distance. With ρᵢⱼ(r) the pairs of two elements per Å and per atom, each counted from both of its atoms, ρ the atoms per Å³ and w an element's weight, G(r) = Σ wᵢ·wⱼ·ρᵢⱼ(r)/(⟨w⟩²·r) − 4πr·ρ. Here ρ = 1/13.967. For X-rays w is taken as the atomic number, and for neutrons it is the natural element's scattering length in pymatgen's table. At 300 K, in 1/Å²:

| r (Å) | X-rays | neutrons |
| --- | --- | --- |
| 1.20 | −1.08 | −1.08 |
| 1.30 | −1.17 | −1.17 |
| 1.40 | −1.26 | −1.26 |
| 1.50 | −1.35 | −1.35 |
| 1.60 | −1.44 | −1.44 |
| 1.70 | −0.64 | −0.40 |
| 1.80 | 2.13 | 3.14 |
| 1.90 | −0.81 | −0.56 |
| 2.00 | −1.44 | −1.47 |
| 2.10 | 0.55 | 0.26 |
| 2.20 | 1.66 | 1.20 |
| 2.30 | 1.35 | 0.89 |
| 2.40 | 0.69 | 0.95 |
| 2.50 | −0.08 | 1.73 |
| 2.60 | −0.90 | 1.31 |
| 2.70 | −1.51 | 0.32 |
| 2.80 | −1.77 | −0.21 |
| 2.90 | −2.03 | −0.84 |
| 3.00 | −2.25 | −1.42 |
| 3.10 | −2.37 | −1.75 |
| 3.20 | −2.40 | −1.89 |
| 3.30 | −2.33 | −1.88 |
| 3.40 | −2.18 | −1.77 |
| 3.50 | −1.82 | −1.35 |
| 3.60 | −1.32 | −0.93 |
| 3.70 | −0.99 | −0.91 |
| 3.80 | 1.15 | 0.27 |
| 3.90 | 4.90 | 1.99 |
| 4.00 | 5.18 | 2.07 |
| 4.10 | 4.16 | 1.51 |
| 4.20 | 2.48 | 0.98 |
| 4.30 | 1.41 | 0.88 |
| 4.40 | 1.35 | 1.05 |
| 4.50 | 0.39 | 0.81 |
| 4.60 | −0.03 | 0.48 |
| 4.70 | −0.50 | 0.07 |
| 4.80 | −1.07 | −0.34 |
| 4.90 | −1.46 | −0.58 |
| 5.00 | −1.39 | −0.49 |
| 5.10 | −0.46 | 0.05 |
| 5.20 | 0.86 | 0.63 |
| 5.30 | 0.40 | 0.37 |
| 5.40 | −0.98 | −0.26 |
| 5.50 | −0.97 | −0.28 |
| 5.60 | 0.07 | 0.12 |
| 5.70 | 1.01 | 0.31 |
| 5.80 | 1.19 | 0.15 |
| 5.90 | 0.31 | −0.15 |
| 6.00 | −0.85 | −0.48 |
| 6.10 | −0.81 | −0.55 |
| 6.20 | −0.02 | −0.54 |
| 6.30 | −0.01 | −0.60 |
| 6.40 | −0.55 | −0.47 |
| 6.50 | −0.05 | 0.01 |
| 6.60 | 0.81 | 0.40 |
| 6.70 | 0.64 | 0.35 |
| 6.80 | −0.47 | −0.11 |
| 6.90 | −1.32 | −0.59 |
| 7.00 | −1.36 | −0.64 |
| 7.10 | −1.54 | −0.55 |
| 7.20 | −1.92 | −0.53 |
| 7.30 | −1.96 | −0.56 |
| 7.40 | −1.62 | −0.63 |
| 7.50 | −0.76 | −0.49 |
| 7.60 | 0.15 | −0.16 |
| 7.70 | 0.89 | 0.26 |
| 7.80 | 2.00 | 0.83 |
| 7.90 | 2.32 | 1.12 |
| 8.00 | 0.69 | 0.60 |

#### Kinetic energies and isotopes

An atom's kinetic energy K is half of its share of every mode's energy, and its mean force constant is its mass times its mean square angular frequency. K exceeds the classical 3kT/2 by an amount that, when hot, goes as the force constant over the mass, so among one element's sites the stiffest draws the heavy isotopes most. Modes too soft to count elsewhere are given their classical energy here. For a nominal isotope one unit heavier than the element's mean mass m, whether or not it has one, ln β = (K/kT − 3/2)/(m + 1), to first order in the mass. For the first site below at 300 K that is (50.279/25.852 − 1.5)/(19.00 + 1) = 22.25×10⁻³. Between two phases at equilibrium the difference of their 1000 ln β is the vibrational part of the fractionation, per thousand. In the heaviest elements the nucleus's size matters more.

| Element | Atoms | Nearest neighbour (Å) | K at 20 K (meV) | K at 300 K | K at 600 K | Force constant (N/m) | 1000 ln β at 300 K | At 600 K |
| --- | --- | --- | --- | --- | --- | --- | --- | --- |
| F | 2 | 1.755 | 32.953 | 50.279 | 83.830 | 195 | 22.25 | 6.07 |
| F | 2 | 1.769 | 32.469 | 49.543 | 83.369 | 180 | 20.82 | 5.62 |
| F | 2 | 1.801 | 31.444 | 48.652 | 82.834 | 163 | 19.10 | 5.10 |
| F | 2 | 2.096 | 24.853 | 45.448 | 81.068 | 108 | 12.90 | 3.40 |
| F | 2 | 1.868 | 26.250 | 46.105 | 81.432 | 119 | 14.17 | 3.75 |
| F | 2 | 1.858 | 28.885 | 47.119 | 81.952 | 135 | 16.13 | 4.25 |
| F | 2 | 1.810 | 31.392 | 48.730 | 82.884 | 165 | 19.25 | 5.15 |
| F | 2 | 2.108 | 25.282 | 45.253 | 80.939 | 104 | 12.52 | 3.27 |
| F | 2 | 1.851 | 26.517 | 46.143 | 81.451 | 120 | 14.24 | 3.77 |
| F | 2 | 1.772 | 31.404 | 48.788 | 82.930 | 166 | 19.36 | 5.20 |
| F | 2 | 2.143 | 25.506 | 44.989 | 80.779 | 98 | 12.01 | 3.12 |
| F | 2 | 1.793 | 30.451 | 48.303 | 82.659 | 158 | 18.42 | 4.94 |
| F | 2 | 1.787 | 31.468 | 48.632 | 82.819 | 162 | 19.06 | 5.09 |
| F | 2 | 1.798 | 31.959 | 49.037 | 83.051 | 170 | 19.84 | 5.31 |
| F | 2 | 1.777 | 31.509 | 48.860 | 82.971 | 168 | 19.50 | 5.24 |
| F | 2 | 1.766 | 31.723 | 49.179 | 83.172 | 174 | 20.12 | 5.43 |
| F | 2 | 2.133 | 27.599 | 46.002 | 81.324 | 115 | 13.97 | 3.64 |
| F | 2 | 1.818 | 31.336 | 48.382 | 82.664 | 157 | 18.58 | 4.94 |
| F | 2 | 1.804 | 30.367 | 48.049 | 82.495 | 152 | 17.93 | 4.78 |
| Ge | 2 | 1.851 | 18.023 | 42.908 | 79.724 | 254 | 2.17 | 0.57 |
| Ge | 2 | 1.766 | 30.612 | 48.689 | 82.883 | 630 | 5.21 | 1.40 |
| Ge | 2 | 1.755 | 30.549 | 48.717 | 82.904 | 633 | 5.22 | 1.40 |
| La | 2 | 2.303 | 14.081 | 40.957 | 78.670 | 247 | 0.60 | 0.15 |
| Yb | 2 | 2.133 | 12.673 | 40.668 | 78.522 | 267 | 0.42 | 0.11 |
| Yb | 2 | 2.096 | 13.304 | 40.861 | 78.625 | 296 | 0.46 | 0.12 |

### Limits

As a test, six supercells were drawn from the harmonic phonons' own distribution of displacements, with zero-point motion. This is the rms force that the harmonic constants miss in them, as a share of the whole, at the first of 100, 300 and 600 K where it passes 40%. The test's supercell is smaller than the phonons', and has harmonic constants of its own. A large share need not shift an element's mean frequency much.

| T (K) | All atoms of ordering F1-1 | F | Ge | La | Yb |
| --- | --- | --- | --- | --- | --- |
| 600 | 33% | 34% | 29% | 40% | 35% |

The motion is harmonic, so the peaks are symmetric. These values have no error bar of their own. With the force constants interpolated between the supercell's own wave vectors, ordering F1-1 has imaginary modes down to 0.16i THz, which are left out of any sum that meets them. At q = (−1/22, 1/22, −3/22) in the conventional cell's reciprocal axes, interpolation gives 0.16i THz, and a supercell that holds that wave vector gives 0.28 THz. So that mode is an artefact of the interpolation. The potential has no spins, so magnetic order, its heat capacity and its coupling to the lattice are left out. With the force constants interpolated between the supercell's own wave vectors, ordering F1-2 has imaginary modes down to 0.14i THz, which are left out of any sum that meets them. At q = (−1/22, 1/22, −3/22) in the conventional cell's reciprocal axes, interpolation gives 0.14i THz, and a supercell that holds that wave vector gives 0.27 THz. So that mode is an artefact of the interpolation. With the force constants interpolated between the supercell's own wave vectors, ordering F1-4 has imaginary modes down to 0.18i THz, which are left out of any sum that meets them. At q = (−1/21, 1/21, −1/7) in the conventional cell's reciprocal axes, interpolation gives 0.18i THz, and a supercell that holds that wave vector gives 0.29 THz. So that mode is an artefact of the interpolation. For La in ordering F1-1 40% of the rms force isn't harmonic at 600 K, so that element's motion is rough from there. No separate long-range electric term is added to the phonons, so the splitting of longitudinal from transverse optical modes is missing at Γ and rough near it.

## Optical properties of LaYb2Ge3F19 in polymorph F1

Values are weighted means over 2 orderings of this polymorph, ordering F1-1 (P1) (69%) and ordering F1-2 (P1) (21%), which together stand for 91% of its weight at 300 K. Each one's share includes the orderings that it stands for, which have no DFT of their own. Their spin orders differ, so the means and the spread mix the effect of that with the effect of the atoms' order.

### Ordering F1-1 (P1)

#### Set-up

The cell has 50 atoms, and these vectors in Å, which fix the axes x, y and z and all fractional coordinates: a₁ = (5.1174, -0.0037, -0.0030); a₂ = (-2.5242, 8.4120, 0.0268); a₃ = (-0.0641, -1.4534, 15.6561). The ground state is that of r²SCAN+rVV10 in VASP, at 600 eV on a 4×2×1 mesh, with 468 valence electrons. A Hubbard U − J of 6.9 eV on the f shell of Yb is added, as calculated in VASP for this composition, chosen within the range tried to match HSE06's gap, and the structure is kept as it was relaxed, without a U and with the relaxation's own spins. The spins are parallel, as in the relaxation, which need not be the lowest order.

```
       N       E                     dE             d eps       ncg     rms          rms(c)
DAV:   1    -0.553196820385E+03   -0.55320E+03   -0.48536E-03 13275   0.285E-01    0.851E-01
DAV:   2    -0.553196864181E+03   -0.43797E-04   -0.52040E-04  9180   0.136E-01    0.768E-01
DAV:   3    -0.553196855770E+03    0.84114E-05   -0.36323E-05  5070   0.162E-01    0.504E-01
DAV:   4    -0.553196844804E+03    0.10966E-04   -0.26121E-05  4635   0.250E-01    0.184E-01
DAV:   5    -0.553196849471E+03   -0.46673E-05   -0.37344E-05  4695   0.827E-02
   1 F= -.55319685E+03 E0= -.55319685E+03  d E =-.449499E-11  mag=     4.0000
```

Its density was then held while many empty bands were found on other meshes. ε₂ is the sum of the squared dipoles of all the vertical transitions at each energy, broadened by Gaussians of 0.1 eV, since tetrahedra need too much memory in so large a cell. This treats electrons and holes as independent, so it has no excitons, no local fields and no transitions that need a phonon. These are the optical run's main settings.

```
ENCUT = 600
NBANDS = 431
ISMEAR = 0
SIGMA = 0.1
ISPIN = 2
LDAU = True
LDAUL = -1 -1 -1 3
LDAUU = 0.0 0.0 0.0 6.9
METAGGA = R2SCAN
LUSE_VDW = True
BPARAM = 11.95
CPARAM = 0.0093
ICHARG = 11
LOPTICS = True
OMEGAMAX = 120
NEDOS = 12001
CSHIFT = 1e-06
```

#### Convergence

On the 3×1×1 mesh VASP's real part begins with the static tensor:

```
  frequency dependent      REAL DIELECTRIC FUNCTION (independent particle, no local field effects) density-density
     E(ev)        X           Y           Z
    0.000000    2.281515    2.279855    2.302667
```

On the 4×2×1 mesh VASP's real part begins with the static tensor:

```
  frequency dependent      REAL DIELECTRIC FUNCTION (independent particle, no local field effects) density-density
     E(ev)        X           Y           Z
    0.000000    2.289843    2.291753    2.310434
```

| Mesh | Distinct points | Bands | Complete to (eV) | Least direct gap (eV) | ε₁(0) along x | Along y | Along z | Mean |
| --- | --- | --- | --- | --- | --- | --- | --- | --- |
| 3×1×1 | 2 | 440 | 25.87 | 3.779 | 2.281 | 2.280 | 2.303 | 2.288 |
| 4×2×1 | 6 | 450 | 26.7 | 3.763 | 2.290 | 2.292 | 2.310 | 2.297 |

A run is complete up to its top band's lowest level, measured from the valence top. VASP rounds the number of bands up to suit its processors, so two meshes can have unlike numbers. The finer mesh is the one used from here on. As a check, the static limit was also summed directly from the dipoles at the mesh's points, as ε = 1 + (8π e²/V) Σ w r²/ΔE, where r² is the squared dipole as a mean over x, y and z, with e² = 14.400 eV Å, V = 673.99 Å³ and w each point's weight with its spins. That gives 2.297, against 2.297 from VASP. Up to 23 eV, where both runs are complete, this sum is 2.109 on the coarser mesh and 2.110 on the finer. The table shows how this sum and the oscillator strengths build up with the transitions' energy.

| Up to (eV) | ε₁(0) so far | Electrons' worth of strength |
| --- | --- | --- |
| 4 | 1.000 | 0.00 |
| 5 | 1.000 | 0.00 |
| 6 | 1.025 | 0.38 |
| 7 | 1.102 | 2.03 |
| 8 | 1.146 | 3.27 |
| 9 | 1.241 | 6.62 |
| 10 | 1.321 | 10.17 |
| 11 | 1.411 | 15.04 |
| 12 | 1.545 | 23.74 |
| 14 | 1.755 | 40.74 |
| 16 | 1.854 | 51.54 |
| 18 | 1.930 | 62.26 |
| 20 | 1.994 | 73.52 |
| 22 | 2.067 | 89.33 |
| 24 | 2.143 | 108.89 |
| 26 | 2.186 | 121.98 |
| 28 | 2.217 | 133.03 |
| 30 | 2.239 | 142.05 |
| all | 2.297 | 176.12 |

A complete set of bands would give about the cell's 468 electrons, so 292 are missing, all in transitions above 26.7 eV. One electron's strength at the energy ΔE adds (4π e² ħ²/mV)/ΔE² = 2.05 eV²/ΔE² to the static permittivity. So the permittivity here is too low, by at most 292 × 2.05/26.7² = 0.84, and by less as far as those transitions lie higher.

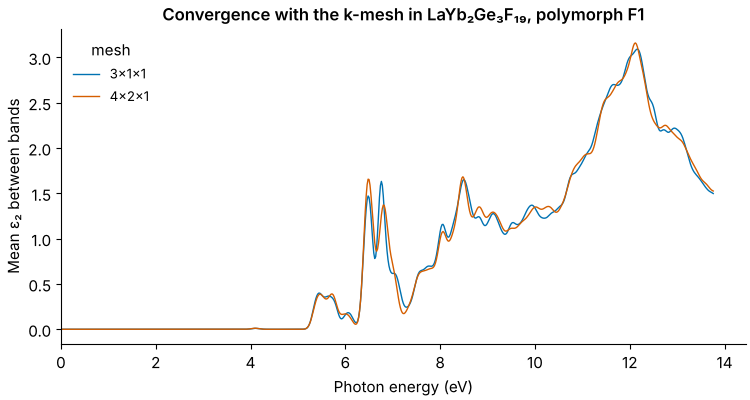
Ordering F1-1 (P1). The mean ε₂ of transitions between bands on each k-mesh, as calculated, with no shift and no further smoothing.

#### The gap

The band edges were sought on the finer mesh and in a further run at the held density, at Γ and at the points where the band edges lay without a U. These are VASP's levels in eV round the gap, where the edges and the least direct gap lie.

```
 spin component 2
 k-point     1 :       0.5000    0.0000    0.0000
  band No.  band energies     occupation
    231       0.6468      1.00000
    232       0.6911      1.00000
    233       4.4538      0.00000
    234       4.4847      0.00000
```

So r²SCAN+rVV10+U has the valence top at (0.5, 0, 0), spin 2 and the conduction bottom at (0.5, 0, 0), spin 2, and its gap is 4.4538 − 0.6911 = 3.763 eV. The least direct gap is 3.763 eV, at (0.5, 0, 0), spin 2.

A semilocal functional tends to make gaps too narrow, so the levels were calculated again in the hybrid HSE06, with no U. A gap needs fewer k-points than a spectrum does. It was run at 500 eV on a 3×2×1 mesh, with the points where the band edges lay without a U added at no weight where the mesh lacks them. r²SCAN+U was run first with the same settings and no rVV10, to give the starting orbitals and a gap to compare with.

```
 spin component 1
 k-point     1 :       0.0000    0.0000    0.0000
  band No.  band energies     occupation
    235       0.5804      1.00000
    236       0.6514      1.00000
    237       5.9077      0.00000
    238       5.9665      0.00000
 k-point     2 :       0.3333    0.0000    0.0000
  band No.  band energies     occupation
    235       0.6490      1.00000
    236       0.6954      1.00000
    237       5.9636      0.00000
    238       5.9897      0.00000
 k-point     3 :       0.0000    0.5000    0.0000
  band No.  band energies     occupation
    235       0.6314      1.00000
    236       0.6759      1.00000
    237       5.9599      0.00000
    238       5.9904      0.00000
 k-point     4 :       0.3333    0.5000    0.0000
  band No.  band energies     occupation
    235       0.6475      1.00000
    236       0.6954      1.00000
    237       5.9675      0.00000
    238       5.9906      0.00000
 spin component 2
 k-point     1 :       0.0000    0.0000    0.0000
  band No.  band energies     occupation
    231       0.5809      1.00000
    232       0.6511      1.00000
    233       4.4662      0.00000
    234       4.5027      0.00000
 k-point     2 :       0.3333    0.0000    0.0000
  band No.  band energies     occupation
    231       0.6497      1.00000
    232       0.6975      1.00000
    233       4.4542      0.00000
    234       4.4871      0.00000
 k-point     3 :       0.0000    0.5000    0.0000
  band No.  band energies     occupation
    231       0.6320      1.00000
    232       0.6764      1.00000
    233       4.4665      0.00000
    234       4.5031      0.00000
 k-point     4 :       0.3333    0.5000    0.0000
  band No.  band energies     occupation
    231       0.6482      1.00000
    232       0.6978      1.00000
    233       4.4533      0.00000
    234       4.4892      0.00000
```

Its gap is 4.4533 − 0.6978 = 3.755 eV, and its least direct gap among these few points 3.756 eV. The hybrid then took these settings and cycles.

```
ENCUT = 500
NBANDS = 264
ISPIN = 2
GGA = PE
LHFCALC = True
HFSCREEN = 0.20787
PRECFOCK = Fast
```

```
       N       E                     dE             d eps       ncg     rms          rms(c)
DAV:   1    -0.349354347963E+03   -0.34935E+03   -0.32291E+00  6632   0.922E+01    0.155E+01
DAV:   2    -0.349782565305E+03   -0.42822E+00   -0.42964E+00  8000   0.143E+01    0.330E+01
DAV:   3    -0.349865444668E+03   -0.82879E-01   -0.77778E-01  7616   0.100E+01    0.262E+01
DAV:   4    -0.349887015950E+03   -0.21571E-01   -0.27490E-01  7376   0.506E+00    0.196E+01
DAV:   5    -0.349898160755E+03   -0.11145E-01   -0.13980E-01  6536   0.416E+00    0.176E+01
DAV:   6    -0.349900623584E+03   -0.24628E-02   -0.50143E-02  6976   0.116E+00    0.132E+01
DAV:   7    -0.349899580840E+03    0.10427E-02   -0.35745E-03  3512   0.759E-01    0.981E+00
DAV:   8    -0.349898769959E+03    0.81088E-03   -0.19823E-03  3168   0.683E-01    0.734E+00
DAV:   9    -0.349898493451E+03    0.27651E-03   -0.30955E-03  3456   0.590E-01
   1 F= -.34989849E+03 E0= -.34989849E+03  d E =-.657523E-43  mag=     4.0000
```

These are its levels at every point that was run.

```
 spin component 1
 k-point     1 :       0.0000    0.0000    0.0000
  band No.  band energies     occupation
    235       0.1216      1.00000
    236       0.1927      1.00000
    237       6.3693      0.00000
    238       6.6108      0.00000
 k-point     2 :       0.3333    0.0000    0.0000
  band No.  band energies     occupation
    235       0.1914      1.00000
    236       0.2437      1.00000
    237       6.6551      0.00000
    238       6.8671      0.00000
 k-point     3 :       0.0000    0.5000    0.0000
  band No.  band energies     occupation
    235       0.1666      1.00000
    236       0.2162      1.00000
    237       6.6090      0.00000
    238       6.6643      0.00000
 k-point     4 :       0.3333    0.5000    0.0000
  band No.  band energies     occupation
    235       0.1901      1.00000
    236       0.2438      1.00000
    237       6.6973      0.00000
    238       6.8727      0.00000
 spin component 2
 k-point     1 :       0.0000    0.0000    0.0000
  band No.  band energies     occupation
    231       0.1225      1.00000
    232       0.1916      1.00000
    233       4.0170      0.00000
    234       4.0489      0.00000
 k-point     2 :       0.3333    0.0000    0.0000
  band No.  band energies     occupation
    231       0.1927      1.00000
    232       0.2462      1.00000
    233       4.0034      0.00000
    234       4.0311      0.00000
 k-point     3 :       0.0000    0.5000    0.0000
  band No.  band energies     occupation
    231       0.1678      1.00000
    232       0.2167      1.00000
    233       4.0171      0.00000
    234       4.0495      0.00000
 k-point     4 :       0.3333    0.5000    0.0000
  band No.  band energies     occupation
    231       0.1914      1.00000
    232       0.2466      1.00000
    233       4.0027      0.00000
    234       4.0331      0.00000
```

The valence top lies at (0.333, 0.5, 0) in spin 2 and the conduction bottom at (0.333, 0.5, 0) in spin 2, so the gap is 4.0027 − 0.2466 = 3.756 eV. Among these points the least direct gap is 3.756 eV, at (0.333, 0.5, 0). At the same settings the hybrid thus changes the gap by +0.001 eV. Those settings, with no rVV10, a lower cutoff and fewer points, take the gap from r²SCAN+rVV10+U's 3.763 to 3.756 eV, which no error bar here covers. Against the gap of the spectrum's own bands, HSE06's lies 3.7627 − 3.7561 = 0.0066 eV lower. Moving all their empty levels down by that puts their least direct gap at 3.763 − 0.007 = 3.76 eV.

U was chosen so that r²SCAN+U gives HSE06's gap in this composition, so the two gaps agree largely by construction.

These are the gaps within each spin, from the levels of those two runs.

| Spin | r²SCAN+U (eV) | HSE06 (eV) | Change |
| --- | --- | --- | --- |
| 1 | 5.212 | 6.126 | +0.914 |
| 2 | 3.755 | 3.756 | +0.001 |

So one shift doesn't suit every transition. The table of error bars also has the values with all of them moved by 0.914 eV, which shows what that could do to the permittivity and index, and doesn't apply to the edge.

For an error bar both were run again on a 2×1×1 mesh. First r²SCAN+U, then HSE06:

```
 spin component 2
 k-point     2 :       0.5000    0.0000    0.0000
  band No.  band energies     occupation
    231       0.6587      1.00000
    232       0.6964      1.00000
    233       4.4534      0.00000
    234       4.4804      0.00000
```

```
 spin component 1
 k-point     4 :       0.3333    0.5000    0.0000
  band No.  band energies     occupation
    235       0.1993      1.00000
    236       0.2468      1.00000
    237       6.6962      0.00000
    238       6.8719      0.00000
 spin component 2
 k-point     2 :       0.5000    0.0000    0.0000
  band No.  band energies     occupation
    231       0.1980      1.00000
    232       0.2408      1.00000
    233       4.0064      0.00000
    234       4.0259      0.00000
```

Here the gaps are 4.4534 − 0.6964 = 3.757 eV and 4.0064 − 0.2468 = 3.760 eV, so the hybrid's change is +0.003 eV. HSE06's gaps on the two meshes differ by |3.7561 − 3.7596| = 0.0035 eV.

Heavy atoms' orbitals make up part of the band edges, so r²SCAN+U was also run with spinors and spin–orbit coupling, self-consistently on a 3×2×1 mesh with the points where the band edges lay without a U added, and with the spins along z. These are the edges without the coupling, and then with it, where each level holds one electron.

```
 spin component 2
 k-point     2 :       0.3333    0.0000    0.0000
  band No.  band energies     occupation
    231       0.6501      1.00000
    232       0.6940      1.00000
    233       4.4544      0.00000
    234       4.4854      0.00000
 spin component 2
 k-point     4 :       0.3333    0.5000    0.0000
  band No.  band energies     occupation
    231       0.6487      1.00000
    232       0.6939      1.00000
    233       4.4536      0.00000
    234       4.4876      0.00000
```

```
 k-point     6 :      -0.3333    0.5000    0.0000
  band No.  band energies     occupation
    465       0.6398      1.00000
    466       0.6485      1.00000
    467       0.6875      1.00000
    468       0.6988      1.00000
    469       4.4811      0.00000
    470       4.5015      0.00000
    471       4.7761      0.00000
    472       4.8232      0.00000
```

The gap goes from 4.4536 − 0.6940 = 3.760 eV to 4.4811 − 0.6988 = 3.782 eV, a change of +0.023 eV. Added to HSE06's gap, that gives 3.78 eV. The spectrum below leaves the coupling out.

#### Which transitions are allowed

A transition's oscillator strength along an axis is f = ΔE |r|² / (ħ²/2m), with r the dipole between its two states, read from VASP's file WAVEDER. It is added up over degenerate levels, for one spin. ħ²/2m is 3.810 eV Å². Here and below, physical constants are CODATA's. V1 is the highest filled band and C1 the lowest empty one. Here a transition counts as allowed if f reaches 0.05 along some axis, as forbidden if it stays under 0.001, and as weak in between. These are the lowest at the points of the further run, among those from at most the 11 highest filled bands to at most the 7 lowest empty ones, with r²SCAN+rVV10+U's own energies.

At (0.5, 0, 0):

| ΔE (eV) | Spin | From | To | r² along x, y, z (Å²) | f along x | f along y | f along z | Kind |
| --- | --- | --- | --- | --- | --- | --- | --- | --- |
| 3.763 | 2 | V1 (F p 42%, Ge s 40% and Ge p 15%) | C1 (Yb f 98%) | 0.0002, 0.0000, 0.0000 | 0.0002 | 0.0000 | 0.0000 | forbidden |
| 3.794 | 2 | V1 (F p 42%, Ge s 40% and Ge p 15%) | C2 (Yb f 98%) | 0.0003, 0.0000, 0.0000 | 0.0003 | 0.0000 | 0.0000 | forbidden |
| 3.807 | 2 | V2 (F p 43%, Ge s 39% and Ge p 15%) | C1 (Yb f 98%) | 0.0001, 0.0000, 0.0000 | 0.0001 | 0.0000 | 0.0000 | forbidden |
| 3.838 | 2 | V2 (F p 43%, Ge s 39% and Ge p 15%) | C2 (Yb f 98%) | 0.0001, 0.0000, 0.0000 | 0.0001 | 0.0000 | 0.0000 | forbidden |
| 4.058 | 2 | V1 (F p 42%, Ge s 40% and Ge p 15%) | C3 (Yb f 99%) | 0.0028, 0.0024, 0.0001 | 0.0030 | 0.0026 | 0.0001 | weak |
| 4.103 | 2 | V2 (F p 43%, Ge s 39% and Ge p 15%) | C3 (Yb f 99%) | 0.0001, 0.0001, 0.0000 | 0.0001 | 0.0001 | 0.0000 | forbidden |
| 4.111 | 2 | V1 (F p 42%, Ge s 40% and Ge p 15%) | C4 (Yb f 99%) | 0.0011, 0.0006, 0.0001 | 0.0012 | 0.0007 | 0.0001 | weak |
| 4.156 | 2 | V2 (F p 43%, Ge s 39% and Ge p 15%) | C4 (Yb f 99%) | 0.0000, 0.0000, 0.0000 | 0.0001 | 0.0000 | 0.0000 | forbidden |
| 5.269 | 2 | V1 (F p 42%, Ge s 40% and Ge p 15%) | C5 (La f 84%) | 0.0001, 0.0001, 0.0000 | 0.0001 | 0.0001 | 0.0000 | forbidden |
| 5.270 | 1 | V1 (F p 42%, Ge s 40% and Ge p 15%) | C1 (La f 83%) | 0.0001, 0.0001, 0.0000 | 0.0001 | 0.0001 | 0.0000 | forbidden |
| 5.306 | 2 | V1 (F p 42%, Ge s 40% and Ge p 15%) | C6 (La f 95%) | 0.0001, 0.0000, 0.0000 | 0.0002 | 0.0000 | 0.0000 | forbidden |
| 5.309 | 1 | V1 (F p 42%, Ge s 40% and Ge p 15%) | C2 (La f 95%) | 0.0001, 0.0000, 0.0000 | 0.0001 | 0.0000 | 0.0000 | forbidden |

At (0.333, 0, 0):

| ΔE (eV) | Spin | From | To | r² along x, y, z (Å²) | f along x | f along y | f along z | Kind |
| --- | --- | --- | --- | --- | --- | --- | --- | --- |
| 3.779 | 2 | V1 (F p 43%, Ge s 39% and Ge p 15%) | C1 (Yb f 98%) | 0.0001, 0.0000, 0.0000 | 0.0001 | 0.0000 | 0.0000 | forbidden |
| 3.811 | 2 | V1 (F p 43%, Ge s 39% and Ge p 15%) | C2 (Yb f 98%) | 0.0002, 0.0000, 0.0000 | 0.0002 | 0.0000 | 0.0000 | forbidden |
| 3.825 | 2 | V2 (F p 43%, Ge s 39% and Ge p 15%) | C1 (Yb f 98%) | 0.0001, 0.0000, 0.0000 | 0.0001 | 0.0000 | 0.0000 | forbidden |
| 3.857 | 2 | V2 (F p 43%, Ge s 39% and Ge p 15%) | C2 (Yb f 98%) | 0.0000, 0.0000, 0.0001 | 0.0001 | 0.0000 | 0.0001 | forbidden |
| 4.071 | 2 | V1 (F p 43%, Ge s 39% and Ge p 15%) | C3 (Yb f 99%) | 0.0030, 0.0034, 0.0001 | 0.0032 | 0.0036 | 0.0001 | weak |
| 4.117 | 2 | V2 (F p 43%, Ge s 39% and Ge p 15%) | C3 (Yb f 99%) | 0.0002, 0.0003, 0.0000 | 0.0002 | 0.0003 | 0.0000 | forbidden |
| 4.124 | 2 | V1 (F p 43%, Ge s 39% and Ge p 15%) | C4 (Yb f 99%) | 0.0003, 0.0002, 0.0001 | 0.0004 | 0.0002 | 0.0001 | forbidden |
| 4.169 | 2 | V2 (F p 43%, Ge s 39% and Ge p 15%) | C4 (Yb f 99%) | 0.0000, 0.0000, 0.0000 | 0.0000 | 0.0000 | 0.0000 | forbidden |
| 5.288 | 1 | V1 (F p 43%, Ge s 39% and Ge p 15%) | C1 (La f 81%) | 0.0002, 0.0001, 0.0005 | 0.0002 | 0.0001 | 0.0007 | forbidden |
| 5.288 | 2 | V1 (F p 43%, Ge s 39% and Ge p 15%) | C5 (La f 83%) | 0.0001, 0.0001, 0.0005 | 0.0002 | 0.0001 | 0.0006 | forbidden |
| 5.316 | 2 | V1 (F p 43%, Ge s 39% and Ge p 15%) | C6 (La f 94%) | 0.0003, 0.0000, 0.0001 | 0.0004 | 0.0001 | 0.0001 | forbidden |
| 5.318 | 1 | V1 (F p 43%, Ge s 39% and Ge p 15%) | C2 (La f 94%) | 0.0003, 0.0000, 0.0001 | 0.0005 | 0.0000 | 0.0001 | forbidden |

At (0.333, 0.5, 0):

| ΔE (eV) | Spin | From | To | r² along x, y, z (Å²) | f along x | f along y | f along z | Kind |
| --- | --- | --- | --- | --- | --- | --- | --- | --- |
| 3.778 | 2 | V1 (F p 43%, Ge s 39% and Ge p 15%) | C1 (Yb f 98%) | 0.0001, 0.0001, 0.0000 | 0.0001 | 0.0001 | 0.0000 | forbidden |
| 3.813 | 2 | V1 (F p 43%, Ge s 39% and Ge p 15%) | C2 (Yb f 98%) | 0.0002, 0.0000, 0.0001 | 0.0002 | 0.0000 | 0.0001 | forbidden |
| 3.826 | 2 | V2 (F p 43%, Ge s 39% and Ge p 15%) | C1 (Yb f 98%) | 0.0001, 0.0000, 0.0000 | 0.0001 | 0.0000 | 0.0000 | forbidden |
| 3.861 | 2 | V2 (F p 43%, Ge s 39% and Ge p 15%) | C2 (Yb f 98%) | 0.0001, 0.0000, 0.0001 | 0.0001 | 0.0000 | 0.0001 | forbidden |
| 4.071 | 2 | V1 (F p 43%, Ge s 39% and Ge p 15%) | C3 (Yb f 99%) | 0.0026, 0.0027, 0.0001 | 0.0027 | 0.0029 | 0.0001 | weak |
| 4.119 | 2 | V2 (F p 43%, Ge s 39% and Ge p 15%) | C3 (Yb f 99%) | 0.0002, 0.0002, 0.0000 | 0.0002 | 0.0002 | 0.0000 | forbidden |
| 4.122 | 2 | V1 (F p 43%, Ge s 39% and Ge p 15%) | C4 (Yb f 99%) | 0.0003, 0.0008, 0.0001 | 0.0003 | 0.0008 | 0.0001 | forbidden |
| 4.170 | 2 | V2 (F p 43%, Ge s 39% and Ge p 15%) | C4 (Yb f 99%) | 0.0000, 0.0000, 0.0000 | 0.0000 | 0.0000 | 0.0000 | forbidden |
| 5.291 | 2 | V1 (F p 43%, Ge s 39% and Ge p 15%) | C5 (La f 86%) | 0.0000, 0.0001, 0.0003 | 0.0001 | 0.0002 | 0.0004 | forbidden |
| 5.292 | 1 | V1 (F p 43%, Ge s 40% and Ge p 15%) | C1 (La f 85%) | 0.0000, 0.0001, 0.0003 | 0.0001 | 0.0002 | 0.0004 | forbidden |
| 5.316 | 2 | V1 (F p 43%, Ge s 39% and Ge p 15%) | C6 (La f 94%) | 0.0004, 0.0000, 0.0001 | 0.0005 | 0.0001 | 0.0002 | forbidden |
| 5.318 | 1 | V1 (F p 43%, Ge s 40% and Ge p 15%) | C2 (La f 94%) | 0.0004, 0.0001, 0.0001 | 0.0006 | 0.0001 | 0.0002 | forbidden |

At Γ:

| ΔE (eV) | Spin | From | To | r² along x, y, z (Å²) | f along x | f along y | f along z | Kind |
| --- | --- | --- | --- | --- | --- | --- | --- | --- |
| 3.840 | 2 | V1 (F p 44%, Ge s 38% and Ge p 15%) | C1 (Yb f 99%) | 0.0000, 0.0000, 0.0001 | 0.0000 | 0.0000 | 0.0001 | forbidden |
| 3.876 | 2 | V1 (F p 44%, Ge s 38% and Ge p 15%) | C2 (Yb f 99%) | 0.0000, 0.0000, 0.0000 | 0.0000 | 0.0000 | 0.0000 | forbidden |
| 3.910 | 2 | V2 (F p 43%, Ge s 39% and Ge p 15%) | C1 (Yb f 99%) | 0.0000, 0.0000, 0.0000 | 0.0000 | 0.0000 | 0.0000 | forbidden |
| 3.946 | 2 | V2 (F p 43%, Ge s 39% and Ge p 15%) | C2 (Yb f 99%) | 0.0000, 0.0000, 0.0000 | 0.0000 | 0.0000 | 0.0000 | forbidden |
| 4.122 | 2 | V1 (F p 44%, Ge s 38% and Ge p 15%) | C3 (Yb f 99%) | 0.0009, 0.0029, 0.0001 | 0.0010 | 0.0032 | 0.0001 | weak |
| 4.169 | 2 | V1 (F p 44%, Ge s 38% and Ge p 15%) | C4 (Yb f 99%) | 0.0006, 0.0005, 0.0000 | 0.0006 | 0.0006 | 0.0001 | forbidden |
| 4.192 | 2 | V2 (F p 43%, Ge s 39% and Ge p 15%) | C3 (Yb f 99%) | 0.0003, 0.0010, 0.0001 | 0.0003 | 0.0011 | 0.0001 | weak |
| 4.239 | 2 | V2 (F p 43%, Ge s 39% and Ge p 15%) | C4 (Yb f 99%) | 0.0002, 0.0001, 0.0000 | 0.0002 | 0.0002 | 0.0001 | forbidden |
| 5.241 | 1 | V1 (F p 44%, Ge s 39% and Ge p 15%) | C1 (Ge s 42%, F p 24%, F s 13% and La f 11%) | 0.0000, 0.0004, 0.0003 | 0.0000 | 0.0006 | 0.0003 | forbidden |
| 5.255 | 2 | V1 (F p 44%, Ge s 38% and Ge p 15%) | C5 (Ge s 41%, F p 24%, F s 13% and La f 13%) | 0.0000, 0.0005, 0.0003 | 0.0001 | 0.0007 | 0.0004 | forbidden |
| 5.312 | 1 | V2 (F p 43%, Ge s 39% and Ge p 15%) | C1 (Ge s 42%, F p 24%, F s 13% and La f 11%) | 0.0004, 0.0007, 0.0051 | 0.0006 | 0.0010 | 0.0071 | weak |
| 5.325 | 2 | V2 (F p 43%, Ge s 39% and Ge p 15%) | C5 (Ge s 41%, F p 24%, F s 13% and La f 13%) | 0.0004, 0.0006, 0.0053 | 0.0006 | 0.0008 | 0.0074 | weak |

The lowest transition, at (0.5, 0, 0), goes from F p 42%, Ge s 40% and Ge p 15% to Yb f 98%. It is forbidden. The lowest allowed one at the points listed lies 1.600 eV higher, at Γ.

#### The spectrum

These are rows of VASP's imaginary part, every 0.1 eV and then every 0.5, on the 4×2×1 mesh, from just under the gap, before any shift.

```
  frequency dependent IMAGINARY DIELECTRIC FUNCTION (independent particle, no local field effects) density-density
     E(ev)      X         Y         Z
    3.500000    0.000000    0.000000    0.000000
    3.600000    0.000031    0.000005    0.000004
    3.700000    0.000490    0.000085    0.000113
    3.800000    0.001435    0.000279    0.000550
    3.900000    0.001309    0.000842    0.000524
    4.000000    0.006264    0.009576    0.000396
    4.100000    0.011708    0.021422    0.000936
    4.200000    0.004134    0.008501    0.000634
    4.300000    0.000395    0.000768    0.000107
    4.400000    0.000015    0.000021    0.000004
    4.500000    0.000000    0.000000    0.000000
    4.600000    0.000000    0.000000    0.000000
    4.700000    0.000000    0.000000    0.000000
    4.800000    0.000000    0.000000    0.000000
    4.900000    0.000000    0.000000    0.000000
    5.000000    0.000004    0.000002    0.000003
    5.100000    0.000890    0.000211    0.000462
    5.200000    0.034021    0.007104    0.016924
    5.300000    0.233779    0.070253    0.144764
    5.400000    0.450369    0.234349    0.347865
    5.500000    0.455166    0.330803    0.361787
    5.600000    0.333361    0.264469    0.392902
    5.700000    0.515678    0.185923    0.444455
    5.800000    0.561283    0.075182    0.274667
    5.900000    0.288058    0.052904    0.168762
    6.000000    0.184492    0.100611    0.219762
    6.100000    0.119620    0.071065    0.212088
    6.200000    0.049075    0.027768    0.100996
    6.300000    0.119459    0.053183    0.445325
    6.400000    0.552826    0.224050    2.476999
    6.500000    0.970531    0.291568    3.620394
    6.600000    1.056255    0.205173    1.994520
    6.700000    1.664013    0.221482    1.014320
    6.800000    2.798874    0.367588    1.002000
    6.900000    2.060177    0.423681    0.655754
    7.000000    1.327109    0.397649    0.390638
    7.100000    0.784034    0.236370    0.193714
    7.200000    0.257708    0.124728    0.162012
    7.300000    0.157968    0.192915    0.297194
    7.400000    0.310377    0.299833    0.436583
    7.500000    0.471649    0.573988    0.589966
    7.600000    0.530457    0.653018    0.713035
    7.700000    0.533118    0.683095    0.733265
    7.800000    0.478024    0.811538    0.726088
    7.900000    0.525851    0.982220    0.698039
    8.000000    0.601420    1.701564    0.685507
    8.100000    0.653357    1.806232    0.674035
    8.200000    0.770462    1.505097    0.656710
    8.300000    0.920849    1.820111    0.663369
    8.400000    1.041837    2.635380    0.782449
    8.500000    1.097893    2.970439    0.896219
    8.600000    1.104266    2.072883    0.921218
    8.700000    1.119491    1.652252    0.981123
    8.800000    1.272214    1.702972    1.058476
    8.900000    1.374957    1.462823    1.033044
    9.000000    1.420998    1.224333    1.060597
    9.100000    1.441118    1.260126    1.175356
    9.200000    1.381610    1.198443    1.189404
    9.300000    1.186178    1.044339    1.189284
    9.400000    1.101108    0.932811    1.208869
    9.500000    1.046764    1.009374    1.284294
    9.600000    0.965323    1.078955    1.321592
    9.700000    1.062518    1.189855    1.268205
    9.800000    1.119170    1.261902    1.284573
    9.900000    1.140192    1.398893    1.328113
   10.000000    1.214715    1.568088    1.269014
   10.100000    1.239020    1.597637    1.144950
   10.200000    1.239753    1.665822    1.096028
   10.300000    1.266266    1.649986    1.151687
   10.400000    1.220727    1.545525    1.160503
   10.500000    1.251062    1.476765    1.197318
   10.600000    1.465911    1.505833    1.266695
   10.700000    1.706067    1.668136    1.399538
   10.800000    1.859666    1.821478    1.554111
   10.900000    1.882110    1.966870    1.634014
   11.000000    1.875325    2.063400    1.748678
   11.100000    1.883925    2.022220    1.896038
   11.200000    1.876024    2.031240    1.961381
   11.300000    1.909526    2.269246    2.249105
   11.400000    1.989161    2.540065    2.709178
   11.500000    2.165982    2.675932    2.781803
   11.600000    2.367677    2.856146    2.565434
   11.700000    2.396338    2.876223    2.778849
   11.800000    2.440595    2.936070    2.860313
   11.900000    2.507455    3.027548    2.894272
   12.000000    2.668265    2.965765    3.242808
   12.100000    3.134621    3.098317    3.223880
   12.200000    3.088497    3.107880    2.901205
   12.300000    2.497101    2.963655    2.881764
   12.400000    2.208527    2.586632    2.660180
   12.500000    2.155906    2.299672    2.440507
   12.600000    2.080669    2.070492    2.539000
   12.700000    2.026571    2.031656    2.667955
   12.800000    2.028035    2.011539    2.662530
   12.900000    2.042922    1.967334    2.515341
   13.000000    2.069743    1.962571    2.318766
   13.100000    2.075270    1.918083    2.225355
   13.200000    1.930007    1.851905    2.133518
   13.300000    1.797843    1.797302    1.987308
   13.400000    1.697126    1.746037    1.854841
   13.500000    1.630907    1.653971    1.719489
   13.600000    1.593862    1.572548    1.666970
   13.700000    1.533020    1.542321    1.572258
   14.000000    1.403471    1.457542    1.372837
   14.500000    1.183036    1.218859    1.133992
   15.000000    1.137264    1.208127    1.132872
   15.500000    1.162176    1.097780    1.136372
   16.000000    1.041887    0.974260    0.954808
   16.500000    1.123750    1.038935    1.016309
   17.000000    1.023671    1.029716    1.014485
   17.500000    0.916581    1.040040    1.082971
   18.000000    0.859314    0.959969    0.916527
   18.500000    0.941199    0.981500    0.936726
   19.000000    0.942106    0.885779    0.902514
   19.500000    0.963732    0.993139    0.996727
   20.000000    1.039637    0.971117    1.059964
   20.500000    1.072536    1.023716    1.140081
   21.000000    1.636592    1.043122    1.330607
   21.500000    1.064111    0.989966    1.022607
   22.000000    1.310896    1.144601    1.405243
   22.500000    1.376741    1.678625    1.581357
   23.000000    1.260943    1.503377    1.879370
   23.500000    1.377855    1.225857    1.112763
   24.000000    1.086861    1.004117    0.961281
   24.500000    0.926046    0.881188    0.823857
   25.000000    0.905619    0.878471    0.773193
```

Every transition under 30 eV was moved down by the 0.007 eV that brings the gap to HSE06's, with its dipole kept, and ε₁ was found again. That takes the mean static permittivity from 2.30 to 2.30, with principal values from 2.27 to 2.33.

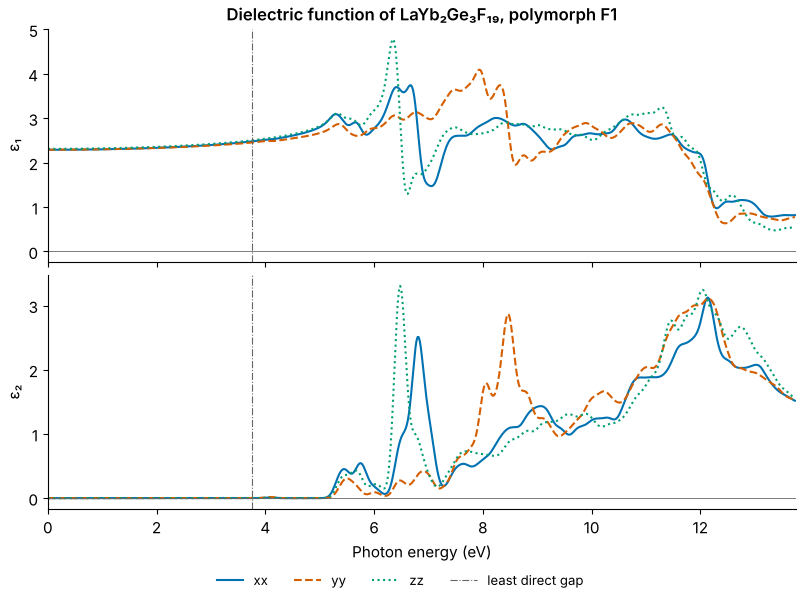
Ordering F1-1 (P1). The real (top) and imaginary (bottom) diagonal parts of the dielectric tensor from independent transitions in r²SCAN+rVV10+U, moved down by 0.01 eV to HSE06's gap, smoothed by 0.05 eV.

The table gives the tensor that results, in the axes above, each value as a mean over 0.02 eV. The complex index is n + ik = √ε, the absorption coefficient is α = 4πk/λ, and the reflectance face on is |(√ε − 1)/(√ε + 1)|². In the table n, k and α are those of the mean of the tensor's diagonal, and R is the mean over its three principal polarisations.

| Energy (eV) | ε₁ xx | ε₁ yy | ε₁ zz | ε₁ xy | ε₁ xz | ε₁ yz | ε₂ xx | ε₂ yy | ε₂ zz | ε₂ xy | ε₂ xz | ε₂ yz | n | k | α (1/µm) | R (%) |
| --- | --- | --- | --- | --- | --- | --- | --- | --- | --- | --- | --- | --- | --- | --- | --- | --- |
| 0.0 | 2.29 | 2.29 | 2.31 | 0.00 | 0.00 | -0.03 | 0.00 | 0.00 | 0.00 | 0.00 | 0.00 | 0.00 | 1.516 | 0.000 | 0.00 | 4.2 |
| 0.5 | 2.29 | 2.29 | 2.31 | 0.00 | 0.00 | -0.03 | 0.00 | 0.00 | 0.00 | 0.00 | 0.00 | 0.00 | 1.517 | 0.000 | 0.00 | 4.2 |
| 1.0 | 2.30 | 2.30 | 2.32 | 0.00 | 0.00 | -0.03 | 0.00 | 0.00 | 0.00 | 0.00 | 0.00 | 0.00 | 1.519 | 0.000 | 0.00 | 4.2 |
| 1.5 | 2.31 | 2.31 | 2.34 | 0.00 | 0.00 | -0.03 | 0.00 | 0.00 | 0.00 | 0.00 | 0.00 | 0.00 | 1.524 | 0.000 | 0.00 | 4.3 |
| 2.0 | 2.33 | 2.33 | 2.36 | 0.00 | 0.00 | -0.03 | 0.00 | 0.00 | 0.00 | 0.00 | 0.00 | 0.00 | 1.530 | 0.000 | 0.00 | 4.4 |
| 2.5 | 2.36 | 2.35 | 2.38 | 0.00 | 0.00 | -0.03 | 0.00 | 0.00 | 0.00 | 0.00 | 0.00 | 0.00 | 1.538 | 0.000 | 0.00 | 4.5 |
| 2.8 | 2.38 | 2.37 | 2.40 | 0.00 | 0.00 | -0.03 | 0.00 | 0.00 | 0.00 | 0.00 | 0.00 | 0.00 | 1.545 | 0.000 | 0.00 | 4.6 |
| 2.9 | 2.39 | 2.38 | 2.41 | 0.00 | 0.00 | -0.03 | 0.00 | 0.00 | 0.00 | 0.00 | 0.00 | 0.00 | 1.547 | 0.000 | 0.00 | 4.6 |
| 3.0 | 2.40 | 2.39 | 2.42 | 0.00 | 0.00 | -0.03 | 0.00 | 0.00 | 0.00 | 0.00 | 0.00 | 0.00 | 1.550 | 0.000 | 0.00 | 4.6 |
| 3.1 | 2.41 | 2.39 | 2.43 | 0.00 | 0.00 | -0.03 | 0.00 | 0.00 | 0.00 | 0.00 | 0.00 | 0.00 | 1.552 | 0.000 | 0.00 | 4.7 |
| 3.2 | 2.42 | 2.40 | 2.44 | 0.00 | 0.00 | -0.03 | 0.00 | 0.00 | 0.00 | 0.00 | 0.00 | 0.00 | 1.555 | 0.000 | 0.00 | 4.7 |
| 3.3 | 2.43 | 2.41 | 2.45 | 0.00 | 0.00 | -0.03 | 0.00 | 0.00 | 0.00 | 0.00 | 0.00 | 0.00 | 1.558 | 0.000 | 0.00 | 4.8 |
| 3.4 | 2.44 | 2.42 | 2.46 | 0.00 | 0.00 | -0.03 | 0.00 | 0.00 | 0.00 | 0.00 | 0.00 | 0.00 | 1.561 | 0.000 | 0.00 | 4.8 |
| 3.5 | 2.45 | 2.43 | 2.47 | 0.01 | 0.00 | -0.03 | 0.00 | 0.00 | 0.00 | 0.00 | 0.00 | 0.00 | 1.565 | 0.000 | 0.00 | 4.8 |
| 3.6 | 2.46 | 2.44 | 2.48 | 0.01 | 0.00 | -0.03 | 0.00 | 0.00 | 0.00 | 0.00 | 0.00 | 0.00 | 1.568 | 0.000 | 0.00 | 4.9 |
| 3.7 | 2.47 | 2.45 | 2.50 | 0.01 | 0.00 | -0.03 | 0.00 | 0.00 | 0.00 | 0.00 | 0.00 | 0.00 | 1.572 | 0.000 | 0.00 | 4.9 |
| 3.8 | 2.49 | 2.46 | 2.51 | 0.01 | 0.00 | -0.03 | 0.00 | 0.00 | 0.00 | 0.00 | 0.00 | 0.00 | 1.576 | 0.000 | 0.01 | 5.0 |
| 3.9 | 2.50 | 2.47 | 2.52 | 0.01 | 0.00 | -0.02 | 0.00 | 0.00 | 0.00 | 0.00 | 0.00 | 0.00 | 1.581 | 0.000 | 0.01 | 5.1 |
| 4.0 | 2.52 | 2.49 | 2.54 | 0.01 | 0.00 | -0.02 | 0.01 | 0.01 | 0.00 | 0.01 | 0.00 | 0.00 | 1.586 | 0.002 | 0.08 | 5.1 |
| 4.1 | 2.53 | 2.49 | 2.56 | 0.00 | 0.00 | -0.03 | 0.01 | 0.02 | 0.00 | 0.01 | 0.00 | 0.00 | 1.588 | 0.003 | 0.15 | 5.2 |
| 4.2 | 2.54 | 2.49 | 2.57 | 0.00 | 0.00 | -0.03 | 0.00 | 0.01 | 0.00 | 0.00 | 0.00 | 0.00 | 1.592 | 0.001 | 0.05 | 5.2 |
| 4.3 | 2.56 | 2.51 | 2.59 | 0.00 | 0.00 | -0.03 | 0.00 | 0.00 | 0.00 | 0.00 | 0.00 | 0.00 | 1.598 | 0.000 | 0.00 | 5.3 |
| 4.4 | 2.58 | 2.53 | 2.62 | 0.00 | 0.00 | -0.02 | 0.00 | 0.00 | 0.00 | 0.00 | 0.00 | 0.00 | 1.605 | 0.000 | 0.00 | 5.4 |
| 4.5 | 2.61 | 2.55 | 2.64 | 0.00 | 0.00 | -0.02 | 0.00 | 0.00 | 0.00 | 0.00 | 0.00 | 0.00 | 1.612 | 0.000 | 0.00 | 5.5 |
| 4.6 | 2.64 | 2.56 | 2.67 | 0.00 | 0.00 | -0.02 | 0.00 | 0.00 | 0.00 | 0.00 | 0.00 | 0.00 | 1.619 | 0.000 | 0.00 | 5.6 |
| 4.7 | 2.67 | 2.58 | 2.70 | 0.01 | 0.00 | -0.02 | 0.00 | 0.00 | 0.00 | 0.00 | 0.00 | 0.00 | 1.628 | 0.000 | 0.00 | 5.7 |
| 4.8 | 2.70 | 2.61 | 2.73 | 0.01 | 0.00 | -0.02 | 0.00 | 0.00 | 0.00 | 0.00 | 0.00 | 0.00 | 1.637 | 0.000 | 0.00 | 5.8 |
| 4.9 | 2.74 | 2.63 | 2.77 | 0.01 | 0.00 | -0.02 | 0.00 | 0.00 | 0.00 | 0.00 | 0.00 | 0.00 | 1.648 | 0.000 | 0.00 | 6.0 |
| 5.0 | 2.80 | 2.67 | 2.82 | 0.01 | 0.01 | -0.02 | 0.00 | 0.00 | 0.00 | 0.00 | 0.00 | 0.00 | 1.662 | 0.000 | 0.00 | 6.2 |
| 5.1 | 2.87 | 2.71 | 2.89 | 0.01 | 0.01 | -0.02 | 0.00 | 0.00 | 0.00 | 0.00 | 0.00 | 0.00 | 1.680 | 0.000 | 0.01 | 6.4 |
| 5.2 | 3.01 | 2.77 | 3.00 | 0.02 | 0.03 | -0.02 | 0.04 | 0.01 | 0.02 | 0.00 | 0.00 | -0.01 | 1.712 | 0.007 | 0.38 | 6.9 |
| 5.3 | 3.12 | 2.87 | 3.13 | 0.03 | 0.04 | -0.01 | 0.25 | 0.08 | 0.16 | 0.02 | 0.04 | -0.02 | 1.744 | 0.047 | 2.54 | 7.4 |
| 5.4 | 3.00 | 2.87 | 3.07 | 0.01 | 0.00 | 0.01 | 0.46 | 0.24 | 0.35 | 0.05 | 0.08 | -0.01 | 1.730 | 0.101 | 5.55 | 7.3 |
| 5.5 | 2.83 | 2.73 | 2.99 | -0.04 | -0.06 | -0.01 | 0.44 | 0.33 | 0.36 | 0.03 | 0.05 | 0.02 | 1.691 | 0.111 | 6.18 | 6.8 |
| 5.6 | 2.88 | 2.63 | 3.00 | -0.03 | -0.06 | -0.05 | 0.34 | 0.26 | 0.40 | -0.01 | 0.01 | -0.04 | 1.686 | 0.099 | 5.64 | 6.7 |
| 5.7 | 2.92 | 2.59 | 2.88 | -0.01 | -0.03 | 0.04 | 0.53 | 0.18 | 0.45 | -0.02 | -0.02 | -0.11 | 1.677 | 0.116 | 6.69 | 6.6 |
| 5.8 | 2.65 | 2.64 | 2.82 | 0.01 | 0.00 | 0.14 | 0.54 | 0.07 | 0.25 | -0.02 | 0.00 | -0.04 | 1.646 | 0.087 | 5.11 | 6.1 |
| 5.9 | 2.63 | 2.75 | 3.04 | 0.02 | -0.01 | 0.13 | 0.28 | 0.06 | 0.17 | -0.01 | 0.02 | 0.04 | 1.676 | 0.050 | 2.99 | 6.4 |
| 6.0 | 2.77 | 2.78 | 3.18 | 0.01 | -0.03 | 0.10 | 0.18 | 0.10 | 0.22 | 0.01 | 0.01 | 0.06 | 1.706 | 0.050 | 3.02 | 6.8 |
| 6.1 | 2.89 | 2.79 | 3.30 | 0.00 | -0.03 | 0.11 | 0.11 | 0.07 | 0.20 | 0.00 | 0.01 | 0.02 | 1.731 | 0.037 | 2.26 | 7.2 |
| 6.2 | 3.12 | 2.88 | 3.69 | 0.00 | -0.06 | 0.22 | 0.05 | 0.03 | 0.10 | 0.00 | 0.00 | 0.00 | 1.797 | 0.016 | 1.00 | 8.1 |
| 6.3 | 3.49 | 3.02 | 4.67 | -0.01 | -0.08 | 0.45 | 0.13 | 0.06 | 0.52 | -0.04 | -0.12 | 0.14 | 1.932 | 0.061 | 3.92 | 10.0 |
| 6.4 | 3.76 | 3.08 | 4.84 | 0.09 | 0.32 | 0.44 | 0.59 | 0.24 | 2.65 | -0.10 | -0.21 | 0.68 | 1.995 | 0.291 | 18.86 | 12.0 |
| 6.5 | 3.59 | 2.96 | 2.35 | 0.19 | 0.35 | -0.18 | 0.99 | 0.29 | 3.61 | 0.07 | 0.55 | 0.84 | 1.782 | 0.458 | 30.17 | 12.2 |
| 6.6 | 3.60 | 2.98 | 1.04 | 0.03 | -0.49 | -0.44 | 1.05 | 0.20 | 1.84 | 0.20 | 0.59 | 0.47 | 1.625 | 0.317 | 21.19 | 10.4 |
| 6.7 | 3.88 | 3.12 | 1.70 | -0.11 | -0.75 | -0.34 | 1.74 | 0.23 | 0.99 | 0.11 | -0.13 | 0.34 | 1.727 | 0.285 | 19.34 | 8.8 |
| 6.8 | 2.82 | 3.15 | 1.75 | -0.13 | -0.29 | -0.43 | 2.75 | 0.37 | 0.98 | -0.04 | -0.58 | 0.37 | 1.656 | 0.413 | 28.50 | 9.3 |
| 6.9 | 1.60 | 3.06 | 1.74 | 0.09 | 0.17 | -0.59 | 2.02 | 0.43 | 0.63 | -0.12 | -0.44 | 0.19 | 1.499 | 0.343 | 24.00 | 7.6 |
| 7.0 | 1.50 | 2.98 | 1.92 | 0.13 | 0.24 | -0.48 | 1.32 | 0.39 | 0.38 | 0.15 | -0.13 | -0.03 | 1.480 | 0.235 | 16.70 | 5.5 |
| 7.1 | 1.45 | 2.98 | 2.16 | -0.09 | 0.14 | -0.35 | 0.75 | 0.22 | 0.19 | 0.14 | -0.02 | -0.02 | 1.487 | 0.131 | 9.39 | 4.6 |
| 7.2 | 1.81 | 3.20 | 2.47 | -0.09 | 0.07 | -0.35 | 0.24 | 0.13 | 0.17 | 0.02 | 0.00 | 0.00 | 1.581 | 0.057 | 4.16 | 5.1 |
| 7.3 | 2.28 | 3.40 | 2.68 | -0.05 | 0.04 | -0.35 | 0.16 | 0.20 | 0.31 | 0.01 | -0.03 | -0.03 | 1.671 | 0.067 | 4.94 | 6.3 |
| 7.4 | 2.55 | 3.60 | 2.77 | -0.04 | 0.07 | -0.38 | 0.32 | 0.32 | 0.45 | 0.02 | -0.04 | -0.06 | 1.727 | 0.105 | 7.85 | 7.2 |
| 7.5 | 2.61 | 3.67 | 2.81 | -0.08 | 0.08 | -0.33 | 0.48 | 0.58 | 0.60 | 0.05 | 0.00 | -0.17 | 1.747 | 0.158 | 12.04 | 7.6 |
| 7.6 | 2.61 | 3.59 | 2.74 | -0.11 | 0.04 | -0.18 | 0.53 | 0.66 | 0.72 | -0.03 | 0.04 | -0.13 | 1.736 | 0.183 | 14.12 | 7.6 |
| 7.7 | 2.60 | 3.71 | 2.67 | -0.03 | 0.00 | -0.21 | 0.53 | 0.69 | 0.73 | -0.06 | 0.02 | 0.04 | 1.740 | 0.188 | 14.64 | 7.7 |
| 7.8 | 2.69 | 3.80 | 2.64 | -0.01 | 0.00 | -0.38 | 0.48 | 0.81 | 0.72 | -0.04 | 0.00 | 0.02 | 1.755 | 0.191 | 15.12 | 7.9 |
| 7.9 | 2.80 | 4.10 | 2.64 | 0.03 | 0.00 | -0.44 | 0.53 | 1.00 | 0.69 | -0.01 | -0.02 | -0.10 | 1.796 | 0.207 | 16.56 | 8.5 |
| 8.0 | 2.87 | 4.04 | 2.66 | 0.00 | 0.03 | -0.41 | 0.60 | 1.74 | 0.69 | 0.06 | -0.03 | -0.24 | 1.808 | 0.280 | 22.68 | 9.1 |
| 8.1 | 2.93 | 3.38 | 2.69 | -0.07 | 0.03 | -0.28 | 0.66 | 1.78 | 0.67 | 0.05 | -0.01 | -0.26 | 1.757 | 0.296 | 24.28 | 8.7 |
| 8.2 | 3.01 | 3.52 | 2.74 | -0.09 | 0.04 | -0.30 | 0.78 | 1.52 | 0.66 | 0.02 | -0.03 | -0.17 | 1.779 | 0.277 | 23.00 | 8.7 |
| 8.3 | 3.01 | 3.78 | 2.84 | -0.17 | 0.09 | -0.47 | 0.93 | 1.85 | 0.67 | 0.00 | -0.01 | -0.27 | 1.820 | 0.316 | 26.56 | 9.5 |
| 8.4 | 2.95 | 3.62 | 2.92 | -0.15 | 0.08 | -0.39 | 1.05 | 2.70 | 0.79 | -0.18 | 0.07 | -0.60 | 1.827 | 0.415 | 35.29 | 10.5 |
| 8.5 | 2.87 | 2.36 | 2.89 | 0.02 | 0.01 | 0.00 | 1.10 | 2.95 | 0.90 | -0.21 | 0.10 | -0.65 | 1.714 | 0.482 | 41.55 | 10.7 |
| 8.6 | 2.82 | 1.85 | 2.86 | 0.10 | -0.04 | 0.17 | 1.10 | 2.01 | 0.92 | -0.10 | 0.06 | -0.40 | 1.637 | 0.411 | 35.79 | 9.0 |
| 8.7 | 2.87 | 2.17 | 2.88 | 0.07 | -0.04 | 0.14 | 1.12 | 1.64 | 0.98 | -0.04 | 0.03 | -0.27 | 1.667 | 0.374 | 33.01 | 8.5 |
| 8.8 | 2.87 | 2.15 | 2.83 | 0.06 | -0.05 | 0.15 | 1.29 | 1.70 | 1.06 | -0.02 | 0.00 | -0.21 | 1.667 | 0.404 | 36.02 | 8.7 |
| 8.9 | 2.75 | 2.00 | 2.79 | 0.04 | -0.02 | 0.14 | 1.38 | 1.44 | 1.03 | 0.01 | -0.05 | -0.09 | 1.634 | 0.393 | 35.44 | 8.1 |
| 9.0 | 2.63 | 2.18 | 2.87 | 0.00 | 0.02 | 0.02 | 1.43 | 1.23 | 1.08 | -0.01 | -0.03 | -0.02 | 1.644 | 0.378 | 34.50 | 7.9 |
| 9.1 | 2.49 | 2.26 | 2.81 | 0.00 | 0.02 | -0.05 | 1.44 | 1.26 | 1.18 | -0.03 | -0.02 | -0.05 | 1.636 | 0.395 | 36.42 | 7.9 |
| 9.2 | 2.33 | 2.23 | 2.76 | 0.02 | 0.05 | -0.09 | 1.37 | 1.18 | 1.19 | -0.06 | -0.02 | -0.07 | 1.609 | 0.387 | 36.09 | 7.5 |
| 9.3 | 2.29 | 2.29 | 2.74 | 0.07 | 0.06 | -0.10 | 1.17 | 1.03 | 1.19 | -0.03 | 0.06 | -0.11 | 1.601 | 0.353 | 33.30 | 7.0 |
| 9.4 | 2.37 | 2.48 | 2.76 | 0.06 | -0.03 | -0.10 | 1.11 | 0.94 | 1.21 | 0.00 | 0.08 | -0.11 | 1.628 | 0.334 | 31.78 | 7.2 |
| 9.5 | 2.38 | 2.65 | 2.73 | 0.05 | -0.05 | -0.14 | 1.04 | 1.01 | 1.29 | 0.03 | 0.00 | -0.13 | 1.643 | 0.339 | 32.66 | 7.4 |
| 9.6 | 2.52 | 2.75 | 2.65 | 0.00 | -0.03 | -0.14 | 0.96 | 1.08 | 1.32 | 0.01 | 0.00 | -0.15 | 1.659 | 0.338 | 32.92 | 7.6 |
| 9.7 | 2.62 | 2.81 | 2.61 | 0.04 | -0.03 | -0.18 | 1.07 | 1.20 | 1.26 | -0.02 | -0.03 | -0.18 | 1.675 | 0.351 | 34.53 | 7.9 |
| 9.8 | 2.61 | 2.85 | 2.65 | 0.06 | 0.04 | -0.17 | 1.12 | 1.27 | 1.29 | 0.02 | -0.04 | -0.28 | 1.684 | 0.363 | 36.08 | 8.2 |
| 9.9 | 2.65 | 2.91 | 2.57 | 0.05 | 0.04 | -0.10 | 1.14 | 1.41 | 1.33 | 0.05 | 0.02 | -0.33 | 1.691 | 0.383 | 38.44 | 8.5 |
| 10.0 | 2.66 | 2.83 | 2.50 | -0.01 | 0.02 | -0.02 | 1.22 | 1.57 | 1.26 | 0.09 | 0.02 | -0.33 | 1.681 | 0.401 | 40.67 | 8.5 |
| 10.1 | 2.63 | 2.75 | 2.53 | -0.07 | 0.01 | 0.03 | 1.24 | 1.60 | 1.14 | 0.03 | 0.02 | -0.28 | 1.672 | 0.397 | 40.66 | 8.4 |
| 10.2 | 2.65 | 2.68 | 2.66 | -0.05 | 0.02 | 0.01 | 1.24 | 1.67 | 1.10 | -0.02 | 0.04 | -0.26 | 1.680 | 0.399 | 41.20 | 8.5 |
| 10.3 | 2.66 | 2.56 | 2.74 | -0.02 | -0.02 | 0.02 | 1.26 | 1.64 | 1.15 | -0.05 | 0.05 | -0.29 | 1.678 | 0.403 | 42.08 | 8.6 |
| 10.4 | 2.71 | 2.55 | 2.79 | 0.03 | -0.03 | 0.09 | 1.21 | 1.53 | 1.16 | -0.03 | 0.03 | -0.28 | 1.683 | 0.387 | 40.79 | 8.5 |
| 10.5 | 2.90 | 2.65 | 2.89 | 0.00 | -0.03 | 0.10 | 1.27 | 1.48 | 1.20 | 0.02 | 0.04 | -0.22 | 1.720 | 0.382 | 40.67 | 8.9 |
| 10.6 | 2.99 | 2.80 | 2.99 | -0.06 | -0.06 | 0.08 | 1.49 | 1.51 | 1.27 | -0.02 | 0.03 | -0.20 | 1.757 | 0.405 | 43.52 | 9.6 |
| 10.7 | 2.94 | 2.90 | 3.08 | -0.03 | -0.07 | 0.08 | 1.71 | 1.68 | 1.41 | -0.11 | -0.01 | -0.19 | 1.782 | 0.448 | 48.63 | 10.3 |
| 10.8 | 2.79 | 2.88 | 3.09 | 0.06 | -0.05 | 0.05 | 1.86 | 1.84 | 1.57 | -0.09 | -0.07 | -0.20 | 1.779 | 0.494 | 54.03 | 10.7 |
| 10.9 | 2.65 | 2.83 | 3.07 | 0.08 | 0.02 | 0.06 | 1.88 | 1.97 | 1.64 | -0.07 | -0.06 | -0.24 | 1.766 | 0.519 | 57.33 | 10.9 |
| 11.0 | 2.59 | 2.72 | 3.13 | 0.13 | 0.01 | 0.11 | 1.88 | 2.05 | 1.76 | -0.04 | -0.03 | -0.25 | 1.762 | 0.538 | 60.00 | 11.1 |
| 11.1 | 2.54 | 2.68 | 3.10 | 0.10 | 0.05 | 0.14 | 1.89 | 2.02 | 1.90 | 0.03 | -0.03 | -0.23 | 1.755 | 0.551 | 62.04 | 11.1 |
| 11.2 | 2.53 | 2.79 | 3.17 | 0.08 | 0.05 | 0.13 | 1.88 | 2.04 | 1.97 | 0.02 | 0.04 | -0.21 | 1.772 | 0.554 | 62.90 | 11.4 |
| 11.3 | 2.57 | 2.89 | 3.29 | 0.09 | -0.02 | 0.16 | 1.91 | 2.29 | 2.28 | 0.04 | 0.05 | -0.24 | 1.809 | 0.596 | 68.27 | 12.3 |
| 11.4 | 2.63 | 2.76 | 3.08 | 0.11 | -0.05 | 0.22 | 1.99 | 2.56 | 2.73 | 0.07 | 0.01 | -0.22 | 1.808 | 0.671 | 77.54 | 13.3 |
| 11.5 | 2.64 | 2.61 | 2.58 | 0.08 | -0.01 | 0.25 | 2.18 | 2.69 | 2.77 | 0.13 | -0.05 | -0.16 | 1.769 | 0.720 | 83.91 | 13.6 |
| 11.6 | 2.49 | 2.43 | 2.56 | 0.00 | 0.07 | 0.22 | 2.38 | 2.86 | 2.56 | 0.15 | -0.02 | -0.08 | 1.745 | 0.745 | 87.57 | 13.8 |
| 11.7 | 2.33 | 2.20 | 2.58 | -0.07 | 0.06 | 0.15 | 2.40 | 2.88 | 2.79 | 0.13 | 0.11 | -0.09 | 1.726 | 0.780 | 92.46 | 14.2 |
| 11.8 | 2.27 | 2.09 | 2.32 | -0.09 | -0.11 | 0.16 | 2.44 | 2.94 | 2.86 | 0.04 | 0.13 | -0.17 | 1.698 | 0.809 | 96.72 | 14.4 |
| 11.9 | 2.22 | 1.86 | 2.33 | -0.04 | -0.13 | 0.23 | 2.51 | 3.02 | 2.91 | 0.02 | -0.06 | -0.18 | 1.685 | 0.836 | 100.79 | 14.9 |
| 12.0 | 2.23 | 1.70 | 2.10 | -0.03 | 0.01 | 0.37 | 2.69 | 2.98 | 3.26 | 0.02 | -0.05 | -0.17 | 1.674 | 0.889 | 108.18 | 15.8 |
| 12.1 | 1.92 | 1.54 | 1.53 | -0.05 | -0.01 | 0.43 | 3.16 | 3.11 | 3.20 | 0.04 | 0.03 | 0.09 | 1.617 | 0.976 | 119.70 | 17.3 |
| 12.2 | 1.13 | 1.17 | 1.42 | -0.08 | -0.08 | 0.20 | 3.04 | 3.10 | 2.89 | -0.02 | 0.01 | 0.14 | 1.499 | 1.004 | 124.20 | 17.4 |
| 12.3 | 0.93 | 0.82 | 1.28 | 0.01 | -0.07 | 0.23 | 2.47 | 2.94 | 2.87 | -0.07 | -0.07 | 0.06 | 1.405 | 0.982 | 122.43 | 16.8 |
| 12.4 | 1.07 | 0.63 | 1.10 | 0.07 | 0.01 | 0.19 | 2.20 | 2.56 | 2.64 | 0.03 | -0.06 | 0.16 | 1.336 | 0.924 | 116.09 | 15.4 |
| 12.5 | 1.14 | 0.63 | 1.21 | -0.02 | 0.01 | 0.12 | 2.16 | 2.29 | 2.44 | 0.09 | 0.00 | 0.13 | 1.322 | 0.869 | 110.05 | 14.1 |
| 12.6 | 1.11 | 0.73 | 1.29 | -0.07 | -0.05 | 0.12 | 2.07 | 2.06 | 2.55 | 0.03 | 0.01 | 0.14 | 1.324 | 0.842 | 107.51 | 13.5 |
| 12.7 | 1.16 | 0.86 | 1.14 | -0.05 | -0.06 | 0.05 | 2.02 | 2.03 | 2.67 | 0.02 | -0.05 | 0.18 | 1.329 | 0.843 | 108.56 | 13.3 |
| 12.8 | 1.16 | 0.85 | 0.90 | -0.08 | -0.02 | -0.04 | 2.03 | 2.01 | 2.66 | 0.00 | -0.09 | 0.13 | 1.303 | 0.856 | 111.00 | 13.6 |
| 12.9 | 1.14 | 0.86 | 0.71 | -0.07 | 0.02 | -0.04 | 2.04 | 1.97 | 2.50 | -0.06 | -0.08 | 0.05 | 1.276 | 0.851 | 111.20 | 13.6 |
| 13.0 | 1.07 | 0.84 | 0.64 | 0.00 | 0.03 | -0.01 | 2.08 | 1.96 | 2.31 | -0.07 | -0.06 | 0.04 | 1.251 | 0.846 | 111.43 | 13.5 |
| 13.1 | 0.91 | 0.79 | 0.62 | 0.04 | 0.05 | -0.03 | 2.07 | 1.91 | 2.22 | -0.04 | -0.07 | 0.04 | 1.222 | 0.847 | 112.42 | 13.6 |
| 13.2 | 0.80 | 0.76 | 0.53 | 0.01 | 0.10 | -0.05 | 1.92 | 1.85 | 2.13 | 0.00 | -0.02 | 0.01 | 1.180 | 0.833 | 111.45 | 13.4 |
| 13.3 | 0.78 | 0.74 | 0.49 | 0.01 | 0.06 | -0.06 | 1.79 | 1.79 | 1.98 | -0.02 | 0.05 | -0.02 | 1.149 | 0.806 | 108.71 | 12.8 |
| 13.4 | 0.80 | 0.72 | 0.46 | 0.03 | -0.01 | -0.03 | 1.69 | 1.74 | 1.84 | -0.01 | 0.05 | -0.07 | 1.126 | 0.781 | 106.05 | 12.3 |
| 13.5 | 0.82 | 0.69 | 0.51 | 0.03 | -0.02 | 0.01 | 1.63 | 1.64 | 1.71 | 0.01 | -0.01 | -0.08 | 1.111 | 0.748 | 102.34 | 11.5 |
| 13.6 | 0.82 | 0.74 | 0.53 | 0.00 | 0.02 | 0.03 | 1.59 | 1.57 | 1.66 | 0.03 | -0.01 | -0.06 | 1.106 | 0.726 | 100.13 | 10.9 |
| 13.7 | 0.81 | 0.77 | 0.54 | -0.03 | 0.02 | 0.03 | 1.53 | 1.54 | 1.57 | 0.00 | 0.02 | -0.06 | 1.098 | 0.704 | 97.78 | 10.4 |
| 14.0 | 0.87 | 0.75 | 0.53 | 0.03 | -0.02 | 0.06 | 1.41 | 1.46 | 1.36 | 0.03 | -0.03 | 0.01 | 1.072 | 0.657 | 93.25 | 9.4 |
| 14.5 | 0.90 | 0.77 | 0.75 | 0.00 | 0.00 | 0.03 | 1.18 | 1.22 | 1.13 | 0.02 | -0.02 | -0.03 | 1.057 | 0.556 | 81.71 | 6.9 |
| 15.0 | 0.95 | 0.89 | 0.93 | -0.02 | 0.02 | 0.06 | 1.14 | 1.21 | 1.13 | 0.05 | -0.03 | -0.08 | 1.097 | 0.529 | 80.40 | 6.2 |
| 15.5 | 1.09 | 0.84 | 0.87 | -0.04 | 0.02 | 0.09 | 1.16 | 1.09 | 1.13 | 0.02 | 0.00 | -0.04 | 1.095 | 0.516 | 81.11 | 6.0 |
| 16.0 | 1.06 | 0.99 | 0.98 | -0.03 | -0.01 | 0.06 | 1.04 | 0.97 | 0.95 | 0.01 | 0.00 | -0.08 | 1.101 | 0.449 | 72.73 | 4.6 |
| 16.5 | 1.01 | 0.99 | 1.05 | 0.00 | 0.00 | 0.11 | 1.12 | 1.04 | 1.01 | -0.03 | 0.02 | -0.08 | 1.114 | 0.475 | 79.38 | 5.1 |
| 17.0 | 0.95 | 0.98 | 1.10 | 0.06 | 0.02 | 0.07 | 1.02 | 1.02 | 1.01 | 0.03 | 0.00 | -0.02 | 1.104 | 0.461 | 79.48 | 4.9 |
| 17.5 | 1.00 | 1.03 | 1.02 | -0.02 | 0.00 | 0.14 | 0.92 | 1.05 | 1.09 | -0.01 | 0.03 | -0.04 | 1.107 | 0.459 | 81.40 | 4.9 |
| 18.0 | 1.13 | 0.95 | 0.97 | 0.00 | -0.03 | 0.14 | 0.86 | 0.96 | 0.92 | -0.01 | 0.02 | -0.02 | 1.092 | 0.417 | 76.00 | 4.1 |
| 18.5 | 1.16 | 0.98 | 1.08 | -0.01 | -0.01 | 0.15 | 0.94 | 0.98 | 0.94 | 0.01 | 0.00 | 0.10 | 1.120 | 0.425 | 79.71 | 4.3 |
| 19.0 | 1.23 | 1.02 | 1.13 | 0.03 | -0.01 | 0.05 | 0.95 | 0.89 | 0.90 | -0.02 | -0.03 | 0.06 | 1.135 | 0.401 | 77.28 | 3.8 |
| 19.5 | 1.20 | 1.11 | 1.24 | -0.01 | 0.04 | 0.08 | 0.96 | 0.99 | 1.00 | 0.03 | 0.01 | 0.15 | 1.167 | 0.423 | 83.55 | 4.3 |
| 20.0 | 1.27 | 1.07 | 1.19 | -0.01 | -0.04 | -0.05 | 1.04 | 0.97 | 1.06 | 0.01 | -0.02 | 0.06 | 1.169 | 0.437 | 88.66 | 4.5 |
| 20.5 | 1.50 | 1.19 | 1.22 | 0.00 | 0.05 | -0.07 | 1.07 | 1.03 | 1.14 | 0.01 | -0.02 | 0.00 | 1.224 | 0.443 | 92.02 | 4.9 |
| 21.0 | 1.44 | 0.96 | 1.19 | -0.03 | -0.09 | 0.04 | 1.65 | 1.04 | 1.34 | -0.10 | 0.07 | 0.00 | 1.224 | 0.548 | 116.59 | 6.7 |
| 21.5 | 0.60 | 1.08 | 0.92 | -0.02 | 0.07 | 0.17 | 1.07 | 0.99 | 1.03 | -0.02 | 0.00 | 0.07 | 1.051 | 0.489 | 106.66 | 5.9 |
| 22.0 | 1.04 | 1.44 | 1.14 | -0.05 | -0.02 | 0.20 | 1.32 | 1.15 | 1.41 | 0.02 | -0.04 | 0.19 | 1.219 | 0.530 | 118.17 | 6.4 |
| 22.5 | 0.55 | 0.60 | 0.70 | 0.27 | -0.02 | -0.13 | 1.38 | 1.66 | 1.57 | 0.00 | 0.02 | 0.09 | 1.066 | 0.720 | 164.30 | 11.2 |
| 23.0 | 0.57 | 0.46 | 0.32 | -0.01 | 0.09 | -0.09 | 1.25 | 1.50 | 1.86 | 0.07 | 0.00 | 0.05 | 1.012 | 0.759 | 177.03 | 12.4 |
| 23.5 | 0.46 | 0.39 | 0.31 | -0.11 | 0.01 | -0.21 | 1.37 | 1.22 | 1.11 | -0.07 | 0.02 | -0.07 | 0.916 | 0.674 | 160.54 | 11.7 |
| 24.0 | 0.24 | 0.23 | 0.18 | -0.02 | 0.01 | 0.01 | 1.08 | 1.00 | 0.96 | 0.02 | -0.01 | -0.05 | 0.792 | 0.640 | 155.65 | 12.5 |
| 24.5 | 0.30 | 0.32 | 0.26 | -0.01 | -0.02 | 0.00 | 0.92 | 0.88 | 0.82 | -0.01 | 0.01 | -0.01 | 0.779 | 0.562 | 139.55 | 10.5 |
| 25.0 | 0.36 | 0.36 | 0.36 | 0.03 | -0.03 | -0.01 | 0.90 | 0.88 | 0.77 | -0.03 | 0.01 | 0.02 | 0.801 | 0.532 | 134.82 | 9.2 |

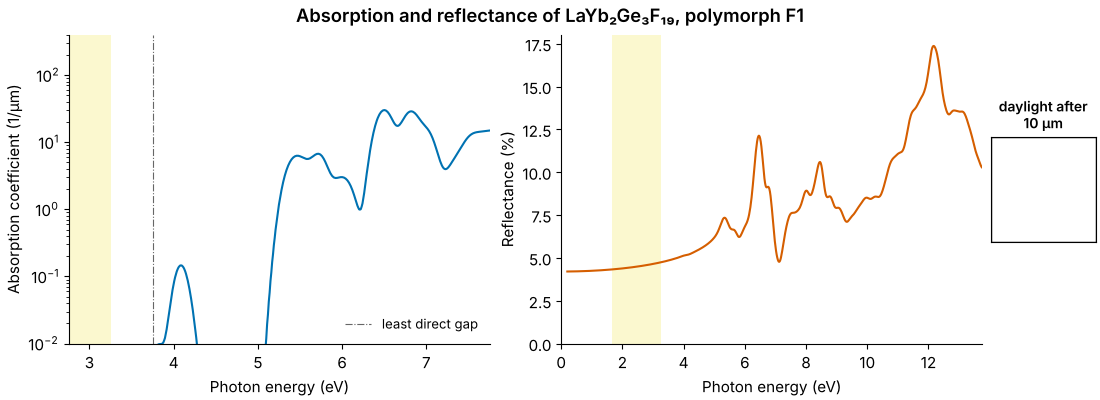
Ordering F1-1 (P1). The absorption coefficient of the mean permittivity (left), and the reflectance face on as a mean over polarisations, smoothed by 0.05 eV (middle), moved down by 0.01 eV to HSE06's gap. Yellow marks the visible range. The square is the colour of daylight after 10 µm of the crystal, with no loss to reflection.

Daylight that has passed 10 µm of the crystal has the CIELAB coordinates L* 100, a* 0, b* 0, which is colourless. With no shift it has L* 100, a* 0, b* 0, which is colourless. Daylight and the eye are the CIE's standards, D65 and the observer of 1931. Excitons, which are left out, absorb below the gap, and so could colour it.

These are the most prominent peaks of the mean ε₂ between bands below 14 eV, after smoothing by 0.1 eV. The shares are those of the transitions within 0.25 eV of each, by the shells on which they start and end.

| Energy (eV) | ε₂ | Largest shares |
| --- | --- | --- |
| 5.58 | 0.35 | F p → La f 31%, Ge s → La f 28% and Ge p → La f 11% |
| 6.52 | 1.26 | F p → Ge p 17%, Ge s → Ge p 15% and F p → F p 9% |
| 8.48 | 1.49 | F p → La f 31%, F p → Ge s 12% and F p → F p 11% |
| 12.10 | 3.03 | F p → Yb d 27%, F p → La d 17% and F p → F p 15% |

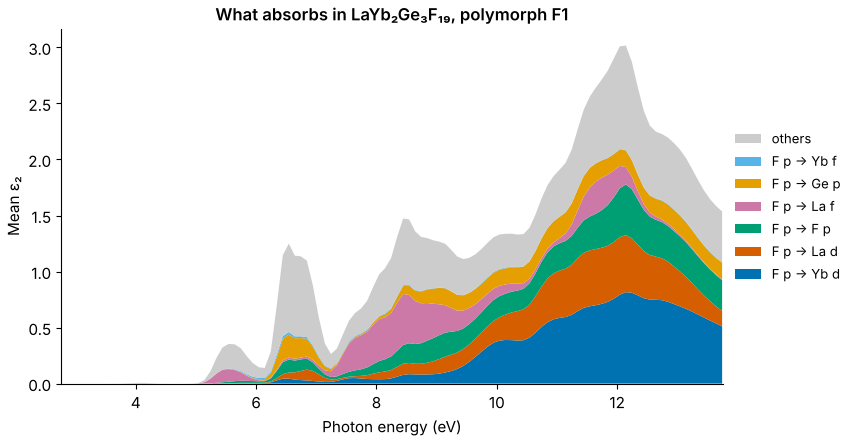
Ordering F1-1 (P1). The mean ε₂, moved down by 0.01 eV to HSE06's gap, smoothed by 0.1 eV and split by the shells on which its transitions start and end. The shares are those at the coarser mesh's points, by the states' weights in the atoms' spheres.

#### Energy loss and films

A fast electron loses energy in proportion to −Im(1/ε), which peaks at a plasmon, where ε₁ passes through zero. A peak at which ε₁ stays far from zero comes from transitions between bands, and the main plasmon can lie above the range shown. Local fields, which are left out, move such peaks, and transitions above 30 eV count here only by their static part. The curve is highest near the end of its range, and isn't reliable there, since local fields can damp such a rise strongly and the calculated bands are running out.

A free-standing film of thickness d passes the share |(1 − r²) e^(iδ) / (1 − r² e^(2iδ))|² of the light, with r = (√ε − 1)/(√ε + 1) and δ = 2π √ε d/λ. The table gives it in %, for the mean permittivity.

| Wavelength (nm) | 50 nm | 200 nm | 1000 nm |
| --- | --- | --- | --- |
| 193 | 27.0 | 0.8 | 0.0 |
| 248 | 82.8 | 83.3 | 79.8 |
| 355 | 82.9 | 91.0 | 93.9 |
| 405 | 84.8 | 83.1 | 86.4 |
| 486 | 87.8 | 90.1 | 87.0 |
| 589 | 90.7 | 99.7 | 93.7 |
| 656 | 92.1 | 99.1 | 87.2 |
| 1064 | 96.6 | 85.0 | 96.7 |
| 1550 | 98.3 | 85.9 | 99.7 |
| 2500 | 99.3 | 91.9 | 93.4 |

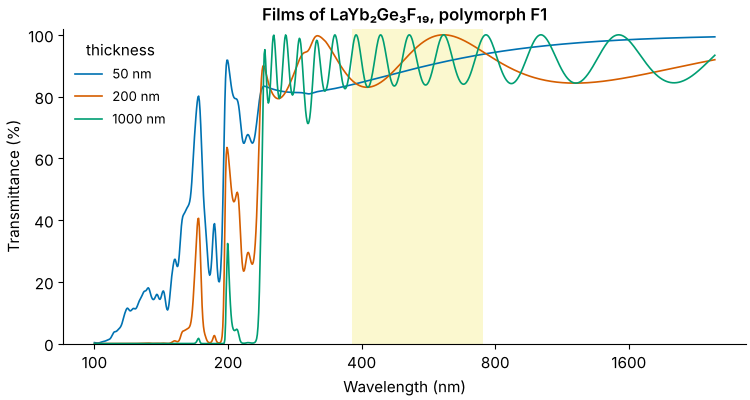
Ordering F1-1 (P1). The transmittance of free-standing films of fine grains, with their interference fringes, moved down by 0.01 eV to HSE06's gap. Yellow marks the visible range.

#### Refractive index

Under the gap the principal indices are the roots of the tensor's eigenvalues, and the birefringence is the greatest less the least. The lattice's part, which lowers the index in the infrared, is left out.

| Wavelength (nm) | Least | Middle | Greatest | Mean | Birefringence |
| --- | --- | --- | --- | --- | --- |
| 355 | 1.554 | 1.564 | 1.576 | 1.564 | 0.022 |
| 405 | 1.541 | 1.550 | 1.562 | 1.551 | 0.021 |
| 486 | 1.530 | 1.538 | 1.550 | 1.539 | 0.020 |
| 589 | 1.523 | 1.529 | 1.542 | 1.531 | 0.020 |
| 656 | 1.519 | 1.526 | 1.539 | 1.528 | 0.020 |
| 1064 | 1.512 | 1.518 | 1.531 | 1.520 | 0.019 |
| 1550 | 1.510 | 1.516 | 1.529 | 1.518 | 0.019 |
| 2500 | 1.508 | 1.514 | 1.527 | 1.517 | 0.019 |
| 5000 | 1.508 | 1.514 | 1.527 | 1.516 | 0.019 |

The Abbe number is (n₅₈₉ − 1)/(n₄₈₆ − n₆₅₆) = 0.5314/0.01114 = 48. Infrared phonons and excitons, which are missing, would both lower it.

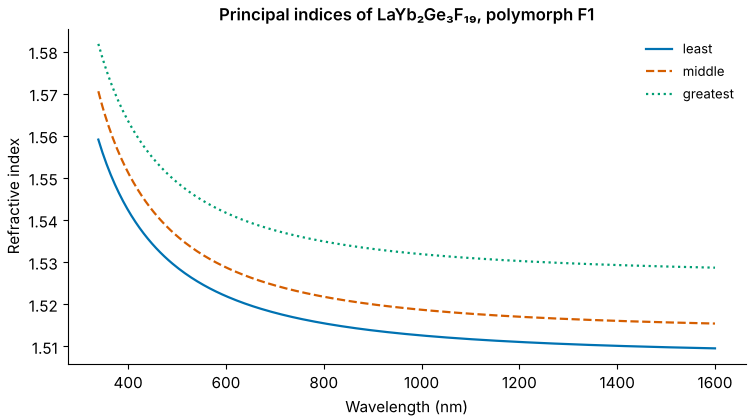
Ordering F1-1 (P1). The three principal refractive indices where the crystal doesn't absorb by direct transitions, moved down by 0.01 eV to HSE06's gap. The lattice's part is left out.

Up to 2.82 eV the mean permittivity fits Sellmeier's form n² = 1.6202 + 0.6777 λ²/(λ² − 0.02263), with λ in µm, and misses by 1.3e-05 as a root mean square. From it come the group index, n − λ dn/dλ, and the dispersion of the group velocity, λ³/(2πc²) d²n/dλ². The lattice's part, which turns the dispersion negative in the infrared, is left out.

| Wavelength (nm) | Index | Group index | Dispersion (fs²/mm) |
| --- | --- | --- | --- |
| 486 | 1.539 | 1.591 | 151 |
| 589 | 1.531 | 1.564 | 112 |
| 656 | 1.528 | 1.554 | 97 |
| 1064 | 1.520 | 1.530 | 54 |
| 1550 | 1.518 | 1.522 | 36 |
| 2500 | 1.517 | 1.518 | 22 |

#### As a solar absorber

A film of thickness d with a mirror behind it absorbs the share 1 − exp(−2αd) of each energy in the standard spectrum AM1.5G (ASTM G173, 1000 W/m²), which gives its short-circuit current J. Its dark current is taken as the emission of a perfect absorber with its gap of 3.7561 eV, without spin–orbit coupling, at 300 K: J₀ = 2πq (kT)³ (x² + 2x + 2) exp(−x)/(h³c²) = 4.65e-57 mA/cm², with q the electron's charge and x the gap over kT. So a weak edge lowers the current, and isn't allowed to raise the open-circuit voltage, V = kT ln(J/J₀ + 1)/q. The efficiency is the greatest power on the diode's curve, J × V × the fill factor, over the sunlight's. All the sunlight above the gap would give 0.1 mA/cm² and 0.4%, which is Shockley and Queisser's limit. Defects, reflection and transport are left out.

| Thickness (nm) | J (mA/cm²) | Share of the light above the gap (%) | V (V) | Fill factor | Efficiency (%) |
| --- | --- | --- | --- | --- | --- |
| 50 | 0.00 | 0 | 3.135 | 0.953 | 0.0 |
| 100 | 0.00 | 0 | 3.153 | 0.953 | 0.0 |
| 200 | 0.00 | 1 | 3.170 | 0.953 | 0.0 |
| 500 | 0.00 | 2 | 3.194 | 0.953 | 0.0 |
| 1000 | 0.00 | 3 | 3.211 | 0.953 | 0.0 |
| 2000 | 0.01 | 6 | 3.228 | 0.954 | 0.0 |
| 5000 | 0.02 | 14 | 3.249 | 0.954 | 0.1 |

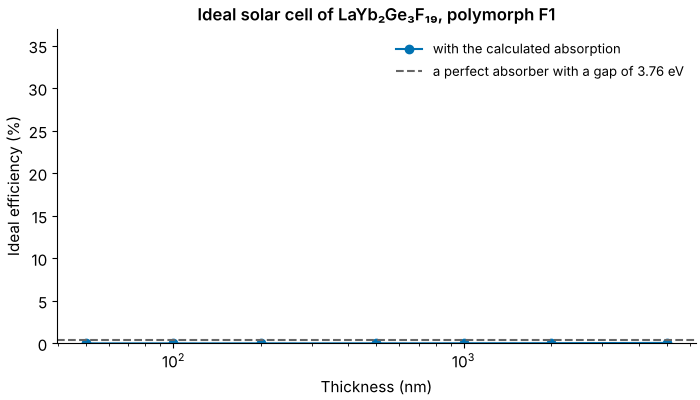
Ordering F1-1 (P1). An ideal solar cell's efficiency against the film's thickness, with two passes of the light and a perfect absorber's dark current.

#### Error bars

Each value was found again from the coarser mesh's spectrum, and with the gap raised by its own error bar. Its error bar is the root of the sum of the two changes' squares. That covers the sampling of the Brillouin zone alone, and not along a₃, where both meshes have the same count. The last column has each value with r²SCAN+rVV10+U's own gap. Neither covers excitons, local fields or the lattice's motion.

|  | Finer mesh | Coarser mesh | Gap raised by its error bar | ± | Shifted by 0.91 eV | With no shift |
| --- | --- | --- | --- | --- | --- | --- |
| Mean electronic permittivity after the shift | 2.298 | 2.297 | 2.298 | 0.001 | 2.211 | 2.297 |
| Least principal permittivity | 2.273 | 2.271 | 2.272 | 0.002 | 2.188 | 2.274 |
| Greatest principal permittivity | 2.331 | 2.330 | 2.330 | 0.001 | 2.241 | 2.329 |
| Mean index at 589 nm | 1.5314 | 1.5311 | 1.5313 | 0.0004 | 1.4985 | 1.5312 |
| Birefringence at 589 nm without local fields | 0.0198 | 0.0207 | 0.0198 | 0.0008 | 0.0183 | 0.0198 |
| Abbe number | 47.7 | 47.8 | 47.7 | 0.1 | 60.6 | 47.8 |
| Energy at which absorption first reaches 1 per µm (eV) | 5.242 | 5.241 | 5.245 | 0.004 | 6.154 | 5.249 |
| Absorption 0.5 eV above the least direct gap (1/µm) | 0.02 | 0.02 | 0.02 | 0.01 | 0.02 | 0.02 |
| Absorption 1 eV above the least direct gap (1/µm) | 0.00 | 0.00 | 0.00 | 0.00 | 0.00 | 0.00 |
| Ideal solar efficiency of a 500 nm film (%) | 0.01 | 0.01 | 0.01 | 0.00 | 0.00 | 0.01 |
| Ideal solar efficiency of a 2 µm film (%) | 0.02 | 0.02 | 0.02 | 0.00 | 0.00 | 0.02 |
| Solar limit of a perfect absorber with the same gap (%) | 0.39 | 0.39 | 0.37 | 0.01 | 0.00 | 0.37 |
| Reflectance at 589 nm (%) | 4.41 | 4.40 | 4.41 | 0.00 | 3.98 | 4.40 |

The error bar of HSE06's gaps is the 0.0035 eV between its two meshes, and covers the mesh alone.

### Ordering F1-2 (P1)

#### Set-up

The cell has 50 atoms, and these vectors in Å, which fix the axes x, y and z and all fractional coordinates: a₁ = (5.1335, 0.0047, -0.0115); a₂ = (-2.5476, 8.3999, 0.0223); a₃ = (-0.1365, -1.4685, 15.6681). The ground state is that of r²SCAN+rVV10 in VASP, at 600 eV on a 4×2×1 mesh, with 468 valence electrons. A Hubbard U − J of 6.9 eV on the f shell of Yb is added, as calculated in VASP for this composition, chosen within the range tried to match HSE06's gap, and the structure is kept as it was relaxed, without a U and with the relaxation's own spins. The spins are collinear, with opposed sublattices, as in the relaxation, which need not be the lowest order.

```
       N       E                     dE             d eps       ncg     rms          rms(c)
DAV:   1    -0.553130696163E+03   -0.55313E+03   -0.38188E-03 12870   0.271E-01    0.565E-01
DAV:   2    -0.553130726004E+03   -0.29841E-04   -0.31076E-04  7305   0.904E-02    0.537E-01
DAV:   3    -0.553130728383E+03   -0.23794E-05   -0.72072E-05  5820   0.165E-01    0.321E-01
DAV:   4    -0.553130727914E+03    0.46915E-06   -0.32374E-05  5070   0.208E-01    0.997E-02
DAV:   5    -0.553130729414E+03   -0.15002E-05   -0.21585E-05  4785   0.827E-02
   1 F= -.55313073E+03 E0= -.55313073E+03  d E =-.486598E-18  mag=     2.0000
```

Its density was then held while many empty bands were found on other meshes. ε₂ is the sum of the squared dipoles of all the vertical transitions at each energy, broadened by Gaussians of 0.1 eV, since tetrahedra need too much memory in so large a cell. This treats electrons and holes as independent, so it has no excitons, no local fields and no transitions that need a phonon. These are the optical run's main settings.

```
ENCUT = 600
NBANDS = 431
ISMEAR = 0
SIGMA = 0.1
ISPIN = 2
LDAU = True
LDAUL = -1 -1 -1 3
LDAUU = 0.0 0.0 0.0 6.9
METAGGA = R2SCAN
LUSE_VDW = True
BPARAM = 11.95
CPARAM = 0.0093
ICHARG = 11
LOPTICS = True
OMEGAMAX = 120
NEDOS = 12001
CSHIFT = 1e-06
```

#### Convergence

On the 3×1×1 mesh VASP's real part begins with the static tensor:

```
  frequency dependent      REAL DIELECTRIC FUNCTION (independent particle, no local field effects) density-density
     E(ev)        X           Y           Z
    0.000000    2.279195    2.276816    2.300319
```

On the 4×2×1 mesh VASP's real part begins with the static tensor:

```
  frequency dependent      REAL DIELECTRIC FUNCTION (independent particle, no local field effects) density-density
     E(ev)        X           Y           Z
    0.000000    2.287534    2.290450    2.307764
```

| Mesh | Distinct points | Bands | Complete to (eV) | Least direct gap (eV) | ε₁(0) along x | Along y | Along z | Mean |
| --- | --- | --- | --- | --- | --- | --- | --- | --- |
| 3×1×1 | 2 | 440 | 25.71 | 3.670 | 2.279 | 2.277 | 2.300 | 2.285 |
| 4×2×1 | 6 | 450 | 26.7 | 3.652 | 2.287 | 2.290 | 2.308 | 2.295 |

A run is complete up to its top band's lowest level, measured from the valence top. VASP rounds the number of bands up to suit its processors, so two meshes can have unlike numbers. The finer mesh is the one used from here on. As a check, the static limit was also summed directly from the dipoles at the mesh's points, as ε = 1 + (8π e²/V) Σ w r²/ΔE, where r² is the squared dipole as a mean over x, y and z, with e² = 14.400 eV Å, V = 675.92 Å³ and w each point's weight with its spins. That gives 2.295, against 2.295 from VASP. Up to 23 eV, where both runs are complete, this sum is 2.109 on the coarser mesh and 2.110 on the finer. The table shows how this sum and the oscillator strengths build up with the transitions' energy.

| Up to (eV) | ε₁(0) so far | Electrons' worth of strength |
| --- | --- | --- |
| 4 | 1.000 | 0.00 |
| 5 | 1.000 | 0.00 |
| 6 | 1.024 | 0.36 |
| 7 | 1.099 | 1.97 |
| 8 | 1.143 | 3.19 |
| 9 | 1.241 | 6.69 |
| 10 | 1.320 | 10.17 |
| 11 | 1.411 | 15.10 |
| 12 | 1.545 | 23.89 |
| 14 | 1.756 | 40.91 |
| 16 | 1.854 | 51.67 |
| 18 | 1.930 | 62.41 |
| 20 | 1.993 | 73.64 |
| 22 | 2.067 | 89.48 |
| 24 | 2.142 | 108.78 |
| 26 | 2.185 | 122.05 |
| 28 | 2.216 | 133.05 |
| 30 | 2.238 | 141.96 |
| all | 2.295 | 175.92 |

A complete set of bands would give about the cell's 468 electrons, so 292 are missing, all in transitions above 26.7 eV. One electron's strength at the energy ΔE adds (4π e² ħ²/mV)/ΔE² = 2.04 eV²/ΔE² to the static permittivity. So the permittivity here is too low, by at most 292 × 2.04/26.7² = 0.84, and by less as far as those transitions lie higher.

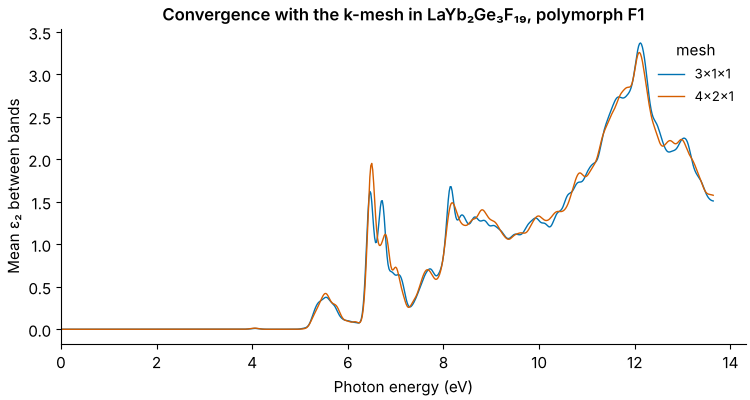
Ordering F1-2 (P1). The mean ε₂ of transitions between bands on each k-mesh, as calculated, with no shift and no further smoothing.

#### The gap

The band edges were sought on the finer mesh and in a further run at the held density, at Γ and at the points where the band edges lay without a U. These are VASP's levels in eV round the gap, where the edges and the least direct gap lie.

```
 spin component 1
 k-point     1 :       0.5000    0.5000    0.0000
  band No.  band energies     occupation
    234       0.5826      1.00000
    235       0.7372      1.00000
    236       4.3892      0.00000
    237       5.9968      0.00000
 spin component 1
 k-point     3 :       0.5000    0.0000    0.0000
  band No.  band energies     occupation
    234       0.5858      1.00000
    235       0.7328      1.00000
    236       4.3870      0.00000
    237       5.9976      0.00000
```

So r²SCAN+rVV10+U has the valence top at (0.5, 0.5, 0), spin 1 and the conduction bottom at (0.5, 0, 0), spin 1, and its gap is 4.3870 − 0.7372 = 3.650 eV. The least direct gap is 3.652 eV, at (0.5, 0.5, 0), spin 1.

A semilocal functional tends to make gaps too narrow, so the levels were calculated again in the hybrid HSE06, with no U. A gap needs fewer k-points than a spectrum does. It was run at 500 eV on a 3×2×1 mesh, with the points where the band edges lay without a U added at no weight where the mesh lacks them. r²SCAN+U was run first with the same settings and no rVV10, to give the starting orbitals and a gap to compare with.

```
 spin component 1
 k-point     1 :       0.0000    0.0000    0.0000
  band No.  band energies     occupation
    234       0.5196      1.00000
    235       0.6903      1.00000
    236       4.4063      0.00000
    237       5.8122      0.00000
 k-point     2 :       0.3333    0.0000    0.0000
  band No.  band energies     occupation
    234       0.5843      1.00000
    235       0.7406      1.00000
    236       4.3909      0.00000
    237       6.0048      0.00000
 k-point     3 :       0.0000    0.5000    0.0000
  band No.  band energies     occupation
    234       0.5562      1.00000
    235       0.7221      1.00000
    236       4.4067      0.00000
    237       6.0108      0.00000
 k-point     4 :       0.3333    0.5000    0.0000
  band No.  band energies     occupation
    234       0.5863      1.00000
    235       0.7455      1.00000
    236       4.3927      0.00000
    237       6.0076      0.00000
 spin component 2
 k-point     1 :       0.0000    0.0000    0.0000
  band No.  band energies     occupation
    232       0.5235      1.00000
    233       0.6899      1.00000
    234       4.4718      0.00000
    235       4.6108      0.00000
 k-point     2 :       0.3333    0.0000    0.0000
  band No.  band energies     occupation
    232       0.5836      1.00000
    233       0.7401      1.00000
    234       4.4612      0.00000
    235       4.6144      0.00000
 k-point     3 :       0.0000    0.5000    0.0000
  band No.  band energies     occupation
    232       0.5601      1.00000
    233       0.7211      1.00000
    234       4.4722      0.00000
    235       4.6100      0.00000
 k-point     4 :       0.3333    0.5000    0.0000
  band No.  band energies     occupation
    232       0.5860      1.00000
    233       0.7450      1.00000
    234       4.4607      0.00000
    235       4.6144      0.00000
```

Its gap is 4.3909 − 0.7455 = 3.645 eV, and its least direct gap among these few points 3.647 eV. The hybrid then took these settings and cycles.

```
ENCUT = 500
NBANDS = 264
ISPIN = 2
GGA = PE
LHFCALC = True
HFSCREEN = 0.20787
PRECFOCK = Fast
```

```
       N       E                     dE             d eps       ncg     rms          rms(c)
DAV:   1    -0.349328154784E+03   -0.34933E+03   -0.31115E+00  6552   0.939E+01    0.151E+01
DAV:   2    -0.349782266817E+03   -0.45411E+00   -0.45332E+00  8152   0.135E+01    0.336E+01
DAV:   3    -0.349855633663E+03   -0.73367E-01   -0.67812E-01  7424   0.107E+01    0.255E+01
DAV:   4    -0.349867038075E+03   -0.11404E-01   -0.17303E-01  7136   0.505E+00    0.193E+01
DAV:   5    -0.349884923586E+03   -0.17886E-01   -0.20461E-01  7048   0.365E+00    0.185E+01
DAV:   6    -0.349887191786E+03   -0.22682E-02   -0.48281E-02  6688   0.135E+00    0.127E+01
DAV:   7    -0.349885887465E+03    0.13043E-02   -0.20550E-03  3120   0.157E+00    0.952E+00
DAV:   8    -0.349884999887E+03    0.88758E-03   -0.14006E-03  3080   0.108E+00    0.715E+00
DAV:   9    -0.349884662308E+03    0.33758E-03   -0.25416E-03  3408   0.816E-01
   1 F= -.34988466E+03 E0= -.34988466E+03  d E =-.106276E-15  mag=     2.0000
```

These are its levels at every point that was run.

```
 spin component 1
 k-point     1 :       0.0000    0.0000    0.0000
  band No.  band energies     occupation
    234       0.0677      1.00000
    235       0.2253      1.00000
    236       3.9371      0.00000
    237       6.2677      0.00000
 k-point     2 :       0.3333    0.0000    0.0000
  band No.  band energies     occupation
    234       0.1357      1.00000
    235       0.2801      1.00000
    236       3.9200      0.00000
    237       6.6002      0.00000
 k-point     3 :       0.0000    0.5000    0.0000
  band No.  band energies     occupation
    234       0.1002      1.00000
    235       0.2546      1.00000
    236       3.9376      0.00000
    237       6.5252      0.00000
 k-point     4 :       0.3333    0.5000    0.0000
  band No.  band energies     occupation
    234       0.1379      1.00000
    235       0.2847      1.00000
    236       3.9215      0.00000
    237       6.6530      0.00000
 spin component 2
 k-point     1 :       0.0000    0.0000    0.0000
  band No.  band energies     occupation
    232       0.0735      1.00000
    233       0.2248      1.00000
    234       3.9990      0.00000
    235       4.1336      0.00000
 k-point     2 :       0.3333    0.0000    0.0000
  band No.  band energies     occupation
    232       0.1330      1.00000
    233       0.2795      1.00000
    234       3.9870      0.00000
    235       4.1387      0.00000
 k-point     3 :       0.0000    0.5000    0.0000
  band No.  band energies     occupation
    232       0.1062      1.00000
    233       0.2532      1.00000
    234       3.9992      0.00000
    235       4.1327      0.00000
 k-point     4 :       0.3333    0.5000    0.0000
  band No.  band energies     occupation
    232       0.1361      1.00000
    233       0.2841      1.00000
    234       3.9866      0.00000
    235       4.1381      0.00000
```

The valence top lies at (0.333, 0.5, 0) in spin 1 and the conduction bottom at (0.333, 0, 0) in spin 1, so the gap is 3.9200 − 0.2847 = 3.635 eV. Among these points the least direct gap is 3.637 eV, at (0.333, 0.5, 0). At the same settings the hybrid thus changes the gap by -0.010 eV. Those settings, with no rVV10, a lower cutoff and fewer points, take the gap from r²SCAN+rVV10+U's 3.650 to 3.645 eV, which no error bar here covers. Against the gap of the spectrum's own bands, HSE06's lies 3.6498 − 3.6353 = 0.0145 eV lower. Moving all their empty levels down by that puts their least direct gap at 3.652 − 0.014 = 3.64 eV.

U was chosen so that r²SCAN+U gives HSE06's gap in this composition, so the two gaps agree largely by construction.

These are the gaps within each spin, from the levels of those two runs.

| Spin | r²SCAN+U (eV) | HSE06 (eV) | Change |
| --- | --- | --- | --- |
| 1 | 3.645 | 3.635 | -0.010 |
| 2 | 3.716 | 3.703 | -0.013 |

For an error bar both were run again on a 2×1×1 mesh. First r²SCAN+U, then HSE06:

```
 spin component 1
 k-point     2 :       0.5000    0.0000    0.0000
  band No.  band energies     occupation
    234       0.5943      1.00000
    235       0.7452      1.00000
    236       4.3872      0.00000
    237       6.0036      0.00000
```

```
 spin component 1
 k-point     3 :       0.3333    0.5000    0.0000
  band No.  band energies     occupation
    234       0.1462      1.00000
    235       0.2925      1.00000
    236       3.9228      0.00000
    237       6.6509      0.00000
 spin component 1
 k-point     2 :       0.5000    0.0000    0.0000
  band No.  band energies     occupation
    234       0.1431      1.00000
    235       0.2818      1.00000
    236       3.9162      0.00000
    237       6.6897      0.00000
```

Here the gaps are 4.3872 − 0.7452 = 3.642 eV and 3.9162 − 0.2925 = 3.624 eV, so the hybrid's change is -0.018 eV. HSE06's gaps on the two meshes differ by |3.6353 − 3.6237| = 0.0116 eV.

Heavy atoms' orbitals make up part of the band edges, so r²SCAN+U was also run with spinors and spin–orbit coupling, self-consistently on a 3×2×1 mesh with the points where the band edges lay without a U added, and with the spins along z. These are the edges without the coupling, and then with it, where each level holds one electron.

```
 spin component 1
 k-point     4 :       0.3333    0.5000    0.0000
  band No.  band energies     occupation
    234       0.5893      1.00000
    235       0.7436      1.00000
    236       4.3907      0.00000
    237       6.0062      0.00000
 spin component 1
 k-point     2 :       0.3333    0.0000    0.0000
  band No.  band energies     occupation
    234       0.5873      1.00000
    235       0.7387      1.00000
    236       4.3888      0.00000
    237       6.0036      0.00000
```

```
 k-point     6 :      -0.3333    0.5000    0.0000
  band No.  band energies     occupation
    465       0.5815      1.00000
    466       0.5919      1.00000
    467       0.7388      1.00000
    468       0.7463      1.00000
    469       4.4181      0.00000
    470       4.4867      0.00000
    471       4.6391      0.00000
    472       4.7171      0.00000
 k-point     3 :      -0.3333    0.0000    0.0000
  band No.  band energies     occupation
    465       0.5802      1.00000
    466       0.5902      1.00000
    467       0.7340      1.00000
    468       0.7415      1.00000
    469       4.4163      0.00000
    470       4.4867      0.00000
    471       4.6393      0.00000
    472       4.7182      0.00000
```

The gap goes from 4.3888 − 0.7436 = 3.645 eV to 4.4163 − 0.7463 = 3.670 eV, a change of +0.025 eV. Added to HSE06's gap, that gives 3.66 eV. The spectrum below leaves the coupling out.

#### Which transitions are allowed

A transition's oscillator strength along an axis is f = ΔE |r|² / (ħ²/2m), with r the dipole between its two states, read from VASP's file WAVEDER. It is added up over degenerate levels, for one spin. ħ²/2m is 3.810 eV Å². Here and below, physical constants are CODATA's. V1 is the highest filled band and C1 the lowest empty one. Here a transition counts as allowed if f reaches 0.05 along some axis, as forbidden if it stays under 0.001, and as weak in between. These are the lowest at the points of the further run, among those from at most the 11 highest filled bands to at most the 7 lowest empty ones, with r²SCAN+rVV10+U's own energies.

At (0.5, 0.5, 0):

| ΔE (eV) | Spin | From | To | r² along x, y, z (Å²) | f along x | f along y | f along z | Kind |
| --- | --- | --- | --- | --- | --- | --- | --- | --- |
| 3.652 | 1 | V1 (F p 43%, Ge s 40% and Ge p 14%) | C1 (Yb f 98%) | 0.0003, 0.0000, 0.0000 | 0.0002 | 0.0000 | 0.0000 | forbidden |
| 3.724 | 2 | V1 (F p 43%, Ge s 40% and Ge p 14%) | C1 (Yb f 98%) | 0.0002, 0.0000, 0.0000 | 0.0002 | 0.0000 | 0.0000 | forbidden |
| 3.807 | 1 | V2 (F p 42%, Ge s 39% and Ge p 16%) | C1 (Yb f 98%) | 0.0002, 0.0000, 0.0000 | 0.0002 | 0.0000 | 0.0000 | forbidden |
| 3.872 | 2 | V2 (F p 42%, Ge s 39% and Ge p 16%) | C1 (Yb f 98%) | 0.0003, 0.0000, 0.0000 | 0.0003 | 0.0000 | 0.0000 | forbidden |
| 3.877 | 2 | V1 (F p 43%, Ge s 40% and Ge p 14%) | C2 (Yb f 99%) | 0.0000, 0.0000, 0.0000 | 0.0001 | 0.0000 | 0.0000 | forbidden |
| 3.961 | 2 | V1 (F p 43%, Ge s 40% and Ge p 14%) | C3 (Yb f 99%) | 0.0003, 0.0001, 0.0002 | 0.0003 | 0.0001 | 0.0002 | forbidden |
| 4.025 | 2 | V2 (F p 42%, Ge s 39% and Ge p 16%) | C2 (Yb f 99%) | 0.0065, 0.0004, 0.0000 | 0.0069 | 0.0004 | 0.0000 | weak |
| 4.110 | 2 | V2 (F p 42%, Ge s 39% and Ge p 16%) | C3 (Yb f 99%) | 0.0001, 0.0000, 0.0000 | 0.0001 | 0.0000 | 0.0000 | forbidden |
| 5.260 | 1 | V1 (F p 43%, Ge s 40% and Ge p 14%) | C2 (La f 72% and Ge s 13%) | 0.0216, 0.0003, 0.0001 | 0.0299 | 0.0003 | 0.0002 | weak |
| 5.264 | 2 | V1 (F p 43%, Ge s 40% and Ge p 14%) | C4 (La f 73% and Ge s 13%) | 0.0206, 0.0002, 0.0001 | 0.0284 | 0.0003 | 0.0001 | weak |
| 5.325 | 1 | V1 (F p 43%, Ge s 40% and Ge p 14%) | C3 (La f 97%) | 0.0036, 0.0008, 0.0000 | 0.0051 | 0.0011 | 0.0000 | weak |
| 5.326 | 2 | V1 (F p 43%, Ge s 40% and Ge p 14%) | C5 (La f 97%) | 0.0037, 0.0008, 0.0000 | 0.0052 | 0.0011 | 0.0000 | weak |

At (0.333, 0.5, 0):

| ΔE (eV) | Spin | From | To | r² along x, y, z (Å²) | f along x | f along y | f along z | Kind |
| --- | --- | --- | --- | --- | --- | --- | --- | --- |
| 3.667 | 1 | V1 (F p 43%, Ge s 40% and Ge p 14%) | C1 (Yb f 98%) | 0.0001, 0.0000, 0.0000 | 0.0001 | 0.0000 | 0.0000 | forbidden |
| 3.738 | 2 | V1 (F p 43%, Ge s 40% and Ge p 14%) | C1 (Yb f 99%) | 0.0001, 0.0000, 0.0000 | 0.0001 | 0.0000 | 0.0000 | forbidden |
| 3.823 | 1 | V2 (F p 43%, Ge s 39% and Ge p 16%) | C1 (Yb f 98%) | 0.0001, 0.0000, 0.0000 | 0.0001 | 0.0000 | 0.0000 | forbidden |
| 3.888 | 2 | V1 (F p 43%, Ge s 40% and Ge p 14%) | C2 (Yb f 99%) | 0.0001, 0.0000, 0.0000 | 0.0001 | 0.0000 | 0.0000 | forbidden |
| 3.889 | 2 | V2 (F p 43%, Ge s 39% and Ge p 16%) | C1 (Yb f 99%) | 0.0001, 0.0000, 0.0000 | 0.0001 | 0.0000 | 0.0001 | forbidden |
| 3.970 | 2 | V1 (F p 43%, Ge s 40% and Ge p 14%) | C3 (Yb f 99%) | 0.0005, 0.0004, 0.0002 | 0.0005 | 0.0004 | 0.0002 | forbidden |
| 4.040 | 2 | V2 (F p 43%, Ge s 39% and Ge p 16%) | C2 (Yb f 99%) | 0.0041, 0.0033, 0.0001 | 0.0044 | 0.0035 | 0.0001 | weak |
| 4.122 | 2 | V2 (F p 43%, Ge s 39% and Ge p 16%) | C3 (Yb f 99%) | 0.0000, 0.0000, 0.0000 | 0.0000 | 0.0000 | 0.0000 | forbidden |
| 5.276 | 1 | V1 (F p 43%, Ge s 40% and Ge p 14%) | C2 (La f 71% and Ge s 14%) | 0.0148, 0.0042, 0.0025 | 0.0205 | 0.0058 | 0.0035 | weak |
| 5.280 | 2 | V1 (F p 43%, Ge s 40% and Ge p 14%) | C4 (La f 72% and Ge s 13%) | 0.0140, 0.0039, 0.0024 | 0.0194 | 0.0055 | 0.0033 | weak |
| 5.333 | 1 | V1 (F p 43%, Ge s 40% and Ge p 14%) | C3 (La f 95%) | 0.0031, 0.0013, 0.0002 | 0.0043 | 0.0019 | 0.0003 | weak |
| 5.334 | 2 | V1 (F p 43%, Ge s 40% and Ge p 14%) | C5 (La f 95%) | 0.0032, 0.0014, 0.0002 | 0.0045 | 0.0019 | 0.0003 | weak |

At (0.333, 0, 0):

| ΔE (eV) | Spin | From | To | r² along x, y, z (Å²) | f along x | f along y | f along z | Kind |
| --- | --- | --- | --- | --- | --- | --- | --- | --- |
| 3.670 | 1 | V1 (F p 43%, Ge s 40% and Ge p 14%) | C1 (Yb f 98%) | 0.0002, 0.0000, 0.0000 | 0.0002 | 0.0000 | 0.0000 | forbidden |
| 3.744 | 2 | V1 (F p 43%, Ge s 40% and Ge p 14%) | C1 (Yb f 99%) | 0.0001, 0.0000, 0.0000 | 0.0001 | 0.0000 | 0.0000 | forbidden |
| 3.823 | 1 | V2 (F p 43%, Ge s 39% and Ge p 16%) | C1 (Yb f 98%) | 0.0000, 0.0000, 0.0000 | 0.0000 | 0.0000 | 0.0000 | forbidden |
| 3.892 | 2 | V2 (F p 43%, Ge s 39% and Ge p 16%) | C1 (Yb f 99%) | 0.0002, 0.0000, 0.0000 | 0.0002 | 0.0000 | 0.0000 | forbidden |
| 3.894 | 2 | V1 (F p 43%, Ge s 40% and Ge p 14%) | C2 (Yb f 99%) | 0.0001, 0.0000, 0.0000 | 0.0001 | 0.0000 | 0.0000 | forbidden |
| 3.976 | 2 | V1 (F p 43%, Ge s 40% and Ge p 14%) | C3 (Yb f 99%) | 0.0003, 0.0002, 0.0002 | 0.0003 | 0.0003 | 0.0002 | forbidden |
| 4.042 | 2 | V2 (F p 43%, Ge s 39% and Ge p 16%) | C2 (Yb f 99%) | 0.0051, 0.0018, 0.0001 | 0.0055 | 0.0019 | 0.0001 | weak |
| 4.125 | 2 | V2 (F p 43%, Ge s 39% and Ge p 16%) | C3 (Yb f 99%) | 0.0000, 0.0000, 0.0000 | 0.0000 | 0.0000 | 0.0000 | forbidden |
| 5.273 | 1 | V1 (F p 43%, Ge s 40% and Ge p 14%) | C2 (La f 59%, Ge s 19% and F p 12%) | 0.0335, 0.0012, 0.0009 | 0.0464 | 0.0016 | 0.0013 | weak |
| 5.278 | 2 | V1 (F p 43%, Ge s 40% and Ge p 14%) | C4 (La f 61%, Ge s 18% and F p 12%) | 0.0322, 0.0011, 0.0008 | 0.0446 | 0.0016 | 0.0012 | weak |
| 5.338 | 1 | V1 (F p 43%, Ge s 40% and Ge p 14%) | C3 (La f 90%) | 0.0013, 0.0006, 0.0001 | 0.0018 | 0.0008 | 0.0002 | weak |
| 5.340 | 2 | V1 (F p 43%, Ge s 40% and Ge p 14%) | C5 (La f 90%) | 0.0013, 0.0006, 0.0001 | 0.0018 | 0.0008 | 0.0002 | weak |

At Γ:

| ΔE (eV) | Spin | From | To | r² along x, y, z (Å²) | f along x | f along y | f along z | Kind |
| --- | --- | --- | --- | --- | --- | --- | --- | --- |
| 3.739 | 1 | V1 (F p 44%, Ge s 39% and Ge p 14%) | C1 (Yb f 99%) | 0.0000, 0.0000, 0.0000 | 0.0000 | 0.0000 | 0.0000 | forbidden |
| 3.806 | 2 | V1 (F p 44%, Ge s 39% and Ge p 14%) | C1 (Yb f 99%) | 0.0000, 0.0000, 0.0001 | 0.0000 | 0.0000 | 0.0001 | forbidden |
| 3.909 | 1 | V2 (F p 43%, Ge s 39% and Ge p 15%) | C1 (Yb f 99%) | 0.0000, 0.0000, 0.0000 | 0.0000 | 0.0000 | 0.0000 | forbidden |
| 3.948 | 2 | V1 (F p 44%, Ge s 39% and Ge p 14%) | C2 (Yb f 99%) | 0.0000, 0.0002, 0.0000 | 0.0000 | 0.0002 | 0.0000 | forbidden |
| 3.979 | 2 | V2 (F p 43%, Ge s 39% and Ge p 15%) | C1 (Yb f 99%) | 0.0000, 0.0000, 0.0000 | 0.0000 | 0.0000 | 0.0000 | forbidden |
| 4.025 | 2 | V1 (F p 44%, Ge s 39% and Ge p 14%) | C3 (Yb f 99%) | 0.0006, 0.0007, 0.0001 | 0.0006 | 0.0007 | 0.0001 | forbidden |
| 4.121 | 2 | V2 (F p 43%, Ge s 39% and Ge p 15%) | C2 (Yb f 99%) | 0.0000, 0.0055, 0.0005 | 0.0000 | 0.0060 | 0.0005 | weak |
| 4.198 | 2 | V2 (F p 43%, Ge s 39% and Ge p 15%) | C3 (Yb f 99%) | 0.0000, 0.0000, 0.0000 | 0.0000 | 0.0000 | 0.0000 | forbidden |
| 5.103 | 1 | V1 (F p 44%, Ge s 39% and Ge p 14%) | C2 (Ge s 45%, F p 27% and F s 14%) | 0.0000, 0.0000, 0.0097 | 0.0000 | 0.0000 | 0.0129 | weak |
| 5.107 | 2 | V1 (F p 44%, Ge s 39% and Ge p 14%) | C4 (Ge s 45%, F p 27% and F s 14%) | 0.0000, 0.0000, 0.0109 | 0.0000 | 0.0000 | 0.0146 | weak |
| 5.272 | 1 | V2 (F p 43%, Ge s 39% and Ge p 15%) | C2 (Ge s 45%, F p 27% and F s 14%) | 0.0000, 0.0003, 0.0264 | 0.0001 | 0.0004 | 0.0366 | weak |
| 5.280 | 2 | V2 (F p 43%, Ge s 39% and Ge p 15%) | C4 (Ge s 45%, F p 27% and F s 14%) | 0.0000, 0.0003, 0.0282 | 0.0000 | 0.0003 | 0.0391 | weak |

The lowest transition, at (0.5, 0.5, 0), goes from F p 43%, Ge s 40% and Ge p 14% to Yb f 98%. It is forbidden. The lowest allowed one at the points listed lies 1.706 eV higher, at Γ.

#### The spectrum

These are rows of VASP's imaginary part, every 0.1 eV and then every 0.5, on the 4×2×1 mesh, from just under the gap, before any shift.

```
  frequency dependent IMAGINARY DIELECTRIC FUNCTION (independent particle, no local field effects) density-density
     E(ev)      X         Y         Z
    3.400000    0.000001    0.000000    0.000000
    3.500000    0.000036    0.000002    0.000004
    3.600000    0.000366    0.000030    0.000065
    3.700000    0.000786    0.000134    0.000226
    3.800000    0.000926    0.000430    0.000357
    3.900000    0.003871    0.002863    0.000792
    4.000000    0.013979    0.016074    0.001304
    4.100000    0.010627    0.021785    0.000939
    4.200000    0.001375    0.005343    0.000302
    4.300000    0.000033    0.000241    0.000024
    4.400000    0.000000    0.000002    0.000000
    4.500000    0.000000    0.000000    0.000000
    4.600000    0.000000    0.000000    0.000000
    4.700000    0.000000    0.000000    0.000000
    4.800000    0.000000    0.000000    0.000001
    4.900000    0.000001    0.000000    0.000183
    5.000000    0.000166    0.000017    0.004059
    5.100000    0.010463    0.001899    0.014826
    5.200000    0.100801    0.033883    0.055049
    5.300000    0.208968    0.113122    0.219675
    5.400000    0.351417    0.231604    0.327926
    5.500000    0.499665    0.392377    0.343793
    5.600000    0.471097    0.252969    0.388821
    5.700000    0.441600    0.114556    0.342875
    5.800000    0.388947    0.072550    0.249210
    5.900000    0.160996    0.074516    0.140157
    6.000000    0.114056    0.077565    0.098699
    6.100000    0.071810    0.040211    0.138586
    6.200000    0.057413    0.027147    0.161852
    6.300000    0.118014    0.032569    0.305092
    6.400000    0.543202    0.147372    2.317672
    6.500000    0.848085    0.357098    4.640392
    6.600000    0.924656    0.264600    2.342833
    6.700000    1.754799    0.241274    1.012852
    6.800000    2.508730    0.290794    0.550735
    6.900000    1.718055    0.223168    0.299344
    7.000000    1.731447    0.280986    0.190243
    7.100000    1.106825    0.324647    0.176113
    7.200000    0.483189    0.300601    0.202221
    7.300000    0.321373    0.199609    0.283778
    7.400000    0.340221    0.273645    0.465326
    7.500000    0.356390    0.478023    0.670588
    7.600000    0.490770    0.682800    0.808983
    7.700000    0.545381    0.782570    0.750601
    7.800000    0.493656    0.715382    0.610223
    7.900000    0.537393    0.718565    0.597049
    8.000000    0.602023    1.319958    0.668189
    8.100000    0.739829    2.452966    0.790539
    8.200000    0.868241    2.795677    0.798097
    8.300000    0.916490    2.334764    0.760495
    8.400000    0.986317    1.974259    0.767116
    8.500000    1.019592    1.866039    0.804044
    8.600000    1.126336    1.861745    0.876146
    8.700000    1.231570    1.786077    0.960434
    8.800000    1.372008    1.830916    1.007025
    8.900000    1.431624    1.526028    1.078863
    9.000000    1.391932    1.281231    1.176407
    9.100000    1.338355    1.200101    1.218471
    9.200000    1.147812    1.126279    1.189253
    9.300000    1.021678    1.011132    1.199879
    9.400000    1.024594    0.979650    1.190442
    9.500000    1.071053    1.087569    1.177659
    9.600000    1.041943    1.124192    1.240466
    9.700000    1.034257    1.112637    1.254177
    9.800000    1.047613    1.296084    1.231482
    9.900000    1.131275    1.492551    1.254679
   10.000000    1.199681    1.592565    1.219834
   10.100000    1.206055    1.552020    1.115550
   10.200000    1.312338    1.515849    1.041142
   10.300000    1.360729    1.582916    1.110859
   10.400000    1.319263    1.644858    1.194179
   10.500000    1.375070    1.597384    1.197353
   10.600000    1.478928    1.676502    1.264052
   10.700000    1.613049    1.882923    1.452884
   10.800000    1.768240    1.982364    1.696642
   10.900000    1.799316    1.945525    1.723986
   11.000000    1.797904    1.890303    1.725943
   11.100000    1.889435    1.953863    1.841056
   11.200000    1.958989    2.048754    1.989477
   11.300000    2.070611    2.209246    2.362163
   11.400000    2.166524    2.354218    2.644317
   11.500000    2.241848    2.631453    2.667613
   11.600000    2.402087    2.823264    2.643356
   11.700000    2.582236    2.913146    2.808626
   11.800000    2.548685    2.895951    3.034838
   11.900000    2.554933    2.972737    3.037536
   12.000000    2.806172    3.150944    3.220145
   12.100000    3.080703    3.238729    3.433373
   12.200000    2.802466    3.035073    3.186348
   12.300000    2.352846    2.718474    2.885199
   12.400000    2.192397    2.450560    2.565887
   12.500000    2.078917    2.200253    2.389508
   12.600000    2.020300    2.055925    2.399439
   12.700000    2.027558    2.126876    2.481172
   12.800000    2.030566    2.071972    2.507819
   12.900000    2.086949    2.109694    2.413122
   13.000000    2.123769    2.170780    2.368542
   13.100000    2.063016    2.026923    2.232573
   13.200000    2.024729    1.856469    2.117299
   13.300000    1.891471    1.716219    1.999245
   13.400000    1.713542    1.647919    1.808232
   13.500000    1.526827    1.662404    1.628664
   13.600000    1.474030    1.675312    1.604777
   14.000000    1.468428    1.441200    1.375336
   14.500000    1.239225    1.229079    1.151550
   15.000000    1.111262    1.233211    1.154107
   15.500000    1.155168    1.051893    1.043823
   16.000000    1.042049    0.952765    0.955193
   16.500000    1.069593    1.018425    0.995134
   17.000000    1.044213    1.010352    1.042883
   17.500000    0.889480    1.012364    1.171904
   18.000000    0.834262    0.931649    0.853679
   18.500000    0.970921    0.935884    0.895553
   19.000000    0.908750    0.887682    0.872806
   19.500000    1.007004    1.079546    1.085416
   20.000000    1.007236    0.952967    1.044481
   20.500000    1.084172    1.022331    1.046467
   21.000000    2.760296    1.049529    1.506679
   21.500000    1.152219    1.046258    1.148856
   22.000000    1.474013    1.281302    1.285870
   22.500000    1.280741    1.649870    1.713815
   23.000000    1.224932    1.283833    1.595031
   23.500000    1.208217    1.030849    1.144779
   24.000000    1.006555    1.065627    0.950898
   24.500000    0.915534    0.866809    0.791755
   25.000000    0.892884    0.912940    0.818016
```

Every transition under 30 eV was moved down by the 0.014 eV that brings the gap to HSE06's, with its dipole kept, and ε₁ was found again. That takes the mean static permittivity from 2.30 to 2.30, with principal values from 2.27 to 2.33.

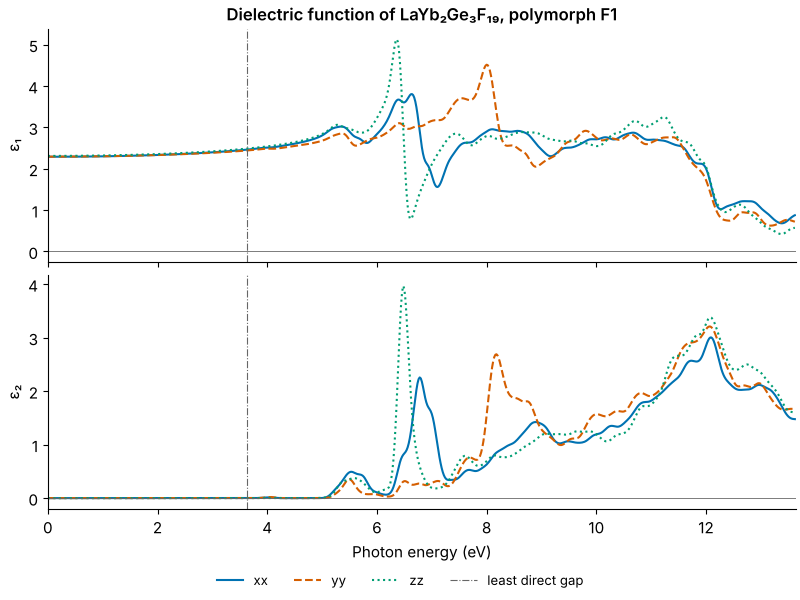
Ordering F1-2 (P1). The real (top) and imaginary (bottom) diagonal parts of the dielectric tensor from independent transitions in r²SCAN+rVV10+U, moved down by 0.01 eV to HSE06's gap, smoothed by 0.05 eV.

The table gives the tensor that results, in the axes above, each value as a mean over 0.02 eV. The complex index is n + ik = √ε, the absorption coefficient is α = 4πk/λ, and the reflectance face on is |(√ε − 1)/(√ε + 1)|². In the table n, k and α are those of the mean of the tensor's diagonal, and R is the mean over its three principal polarisations.

| Energy (eV) | ε₁ xx | ε₁ yy | ε₁ zz | ε₁ xy | ε₁ xz | ε₁ yz | ε₂ xx | ε₂ yy | ε₂ zz | ε₂ xy | ε₂ xz | ε₂ yz | n | k | α (1/µm) | R (%) |
| --- | --- | --- | --- | --- | --- | --- | --- | --- | --- | --- | --- | --- | --- | --- | --- | --- |
| 0.0 | 2.29 | 2.29 | 2.31 | 0.00 | 0.00 | -0.03 | 0.00 | 0.00 | 0.00 | 0.00 | 0.00 | 0.00 | 1.516 | 0.000 | 0.00 | 4.2 |
| 0.5 | 2.29 | 2.29 | 2.31 | 0.00 | 0.00 | -0.03 | 0.00 | 0.00 | 0.00 | 0.00 | 0.00 | 0.00 | 1.516 | 0.000 | 0.00 | 4.2 |
| 1.0 | 2.30 | 2.30 | 2.32 | 0.00 | 0.00 | -0.03 | 0.00 | 0.00 | 0.00 | 0.00 | 0.00 | 0.00 | 1.519 | 0.000 | 0.00 | 4.2 |
| 1.5 | 2.31 | 2.31 | 2.33 | 0.00 | 0.00 | -0.03 | 0.00 | 0.00 | 0.00 | 0.00 | 0.00 | 0.00 | 1.523 | 0.000 | 0.00 | 4.3 |
| 2.0 | 2.33 | 2.33 | 2.35 | 0.00 | 0.00 | -0.03 | 0.00 | 0.00 | 0.00 | 0.00 | 0.00 | 0.00 | 1.529 | 0.000 | 0.00 | 4.4 |
| 2.5 | 2.36 | 2.35 | 2.38 | 0.00 | 0.00 | -0.03 | 0.00 | 0.00 | 0.00 | 0.00 | 0.00 | 0.00 | 1.538 | 0.000 | 0.00 | 4.5 |
| 2.7 | 2.37 | 2.37 | 2.40 | 0.00 | 0.00 | -0.03 | 0.00 | 0.00 | 0.00 | 0.00 | 0.00 | 0.00 | 1.542 | 0.000 | 0.00 | 4.5 |
| 2.8 | 2.38 | 2.37 | 2.40 | 0.00 | 0.00 | -0.03 | 0.00 | 0.00 | 0.00 | 0.00 | 0.00 | 0.00 | 1.544 | 0.000 | 0.00 | 4.6 |
| 2.9 | 2.39 | 2.38 | 2.41 | 0.00 | 0.00 | -0.03 | 0.00 | 0.00 | 0.00 | 0.00 | 0.00 | 0.00 | 1.547 | 0.000 | 0.00 | 4.6 |
| 3.0 | 2.40 | 2.39 | 2.42 | 0.00 | 0.00 | -0.03 | 0.00 | 0.00 | 0.00 | 0.00 | 0.00 | 0.00 | 1.549 | 0.000 | 0.00 | 4.6 |
| 3.1 | 2.40 | 2.39 | 2.43 | 0.00 | 0.00 | -0.03 | 0.00 | 0.00 | 0.00 | 0.00 | 0.00 | 0.00 | 1.552 | 0.000 | 0.00 | 4.7 |
| 3.2 | 2.41 | 2.40 | 2.44 | 0.00 | 0.00 | -0.03 | 0.00 | 0.00 | 0.00 | 0.00 | 0.00 | 0.00 | 1.555 | 0.000 | 0.00 | 4.7 |
| 3.3 | 2.42 | 2.41 | 2.45 | 0.00 | 0.00 | -0.03 | 0.00 | 0.00 | 0.00 | 0.00 | 0.00 | 0.00 | 1.558 | 0.000 | 0.00 | 4.8 |
| 3.4 | 2.43 | 2.42 | 2.46 | 0.00 | 0.00 | -0.03 | 0.00 | 0.00 | 0.00 | 0.00 | 0.00 | 0.00 | 1.561 | 0.000 | 0.00 | 4.8 |
| 3.5 | 2.45 | 2.43 | 2.47 | 0.00 | 0.00 | -0.03 | 0.00 | 0.00 | 0.00 | 0.00 | 0.00 | 0.00 | 1.565 | 0.000 | 0.00 | 4.8 |
| 3.6 | 2.46 | 2.44 | 2.48 | 0.00 | 0.00 | -0.03 | 0.00 | 0.00 | 0.00 | 0.00 | 0.00 | 0.00 | 1.568 | 0.000 | 0.00 | 4.9 |
| 3.7 | 2.47 | 2.45 | 2.50 | 0.00 | 0.00 | -0.03 | 0.00 | 0.00 | 0.00 | 0.00 | 0.00 | 0.00 | 1.572 | 0.000 | 0.00 | 4.9 |
| 3.8 | 2.49 | 2.46 | 2.51 | 0.00 | 0.00 | -0.03 | 0.00 | 0.00 | 0.00 | 0.00 | 0.00 | 0.00 | 1.576 | 0.000 | 0.01 | 5.0 |
| 3.9 | 2.50 | 2.48 | 2.52 | 0.00 | 0.00 | -0.02 | 0.01 | 0.00 | 0.00 | 0.00 | 0.00 | 0.00 | 1.582 | 0.001 | 0.04 | 5.1 |
| 4.0 | 2.51 | 2.49 | 2.54 | 0.00 | 0.00 | -0.02 | 0.01 | 0.02 | 0.00 | 0.00 | 0.00 | 0.00 | 1.585 | 0.004 | 0.15 | 5.1 |
| 4.1 | 2.52 | 2.48 | 2.56 | 0.00 | 0.00 | -0.03 | 0.01 | 0.02 | 0.00 | 0.00 | 0.00 | 0.00 | 1.587 | 0.003 | 0.13 | 5.1 |
| 4.2 | 2.54 | 2.49 | 2.57 | 0.00 | 0.00 | -0.03 | 0.00 | 0.00 | 0.00 | 0.00 | 0.00 | 0.00 | 1.592 | 0.001 | 0.02 | 5.2 |
| 4.3 | 2.56 | 2.51 | 2.59 | 0.00 | 0.00 | -0.03 | 0.00 | 0.00 | 0.00 | 0.00 | 0.00 | 0.00 | 1.598 | 0.000 | 0.00 | 5.3 |
| 4.4 | 2.58 | 2.53 | 2.62 | 0.00 | 0.00 | -0.03 | 0.00 | 0.00 | 0.00 | 0.00 | 0.00 | 0.00 | 1.605 | 0.000 | 0.00 | 5.4 |
| 4.5 | 2.60 | 2.55 | 2.64 | 0.00 | 0.00 | -0.03 | 0.00 | 0.00 | 0.00 | 0.00 | 0.00 | 0.00 | 1.612 | 0.000 | 0.00 | 5.5 |
| 4.6 | 2.63 | 2.57 | 2.67 | 0.00 | 0.00 | -0.02 | 0.00 | 0.00 | 0.00 | 0.00 | 0.00 | 0.00 | 1.619 | 0.000 | 0.00 | 5.6 |
| 4.7 | 2.66 | 2.59 | 2.70 | 0.00 | 0.00 | -0.02 | 0.00 | 0.00 | 0.00 | 0.00 | 0.00 | 0.00 | 1.628 | 0.000 | 0.00 | 5.7 |
| 4.8 | 2.70 | 2.61 | 2.74 | 0.00 | 0.00 | -0.02 | 0.00 | 0.00 | 0.00 | 0.00 | 0.00 | 0.00 | 1.637 | 0.000 | 0.00 | 5.8 |
| 4.9 | 2.74 | 2.64 | 2.78 | 0.00 | 0.00 | -0.02 | 0.00 | 0.00 | 0.00 | 0.00 | 0.00 | 0.00 | 1.649 | 0.000 | 0.00 | 6.0 |
| 5.0 | 2.80 | 2.67 | 2.84 | 0.00 | 0.00 | -0.03 | 0.00 | 0.00 | 0.01 | 0.00 | 0.00 | 0.00 | 1.664 | 0.001 | 0.03 | 6.2 |
| 5.1 | 2.89 | 2.73 | 2.91 | 0.01 | 0.01 | -0.03 | 0.02 | 0.00 | 0.02 | 0.00 | 0.00 | 0.00 | 1.686 | 0.004 | 0.19 | 6.5 |
| 5.2 | 2.99 | 2.80 | 3.03 | 0.01 | 0.01 | -0.05 | 0.12 | 0.04 | 0.07 | 0.00 | 0.00 | -0.03 | 1.715 | 0.023 | 1.21 | 6.9 |
| 5.3 | 3.01 | 2.84 | 3.08 | 0.02 | 0.03 | 0.00 | 0.22 | 0.12 | 0.25 | 0.00 | 0.01 | -0.06 | 1.726 | 0.057 | 3.06 | 7.1 |
| 5.4 | 3.03 | 2.87 | 2.98 | 0.00 | 0.03 | 0.04 | 0.37 | 0.25 | 0.33 | 0.03 | 0.04 | -0.03 | 1.723 | 0.092 | 5.02 | 7.2 |
| 5.5 | 2.90 | 2.69 | 2.97 | -0.03 | 0.00 | 0.03 | 0.51 | 0.39 | 0.35 | 0.00 | 0.07 | 0.00 | 1.694 | 0.123 | 6.87 | 6.8 |
| 5.6 | 2.75 | 2.53 | 2.91 | 0.00 | -0.05 | 0.02 | 0.46 | 0.23 | 0.39 | -0.02 | 0.04 | -0.02 | 1.656 | 0.109 | 6.19 | 6.3 |
| 5.7 | 2.73 | 2.59 | 2.87 | 0.02 | -0.05 | 0.06 | 0.45 | 0.11 | 0.33 | -0.01 | 0.00 | -0.03 | 1.655 | 0.089 | 5.17 | 6.2 |
| 5.8 | 2.59 | 2.67 | 2.88 | 0.03 | -0.02 | 0.08 | 0.35 | 0.07 | 0.24 | 0.00 | -0.01 | 0.00 | 1.649 | 0.067 | 3.93 | 6.1 |
| 5.9 | 2.69 | 2.73 | 3.01 | 0.02 | -0.02 | 0.09 | 0.15 | 0.08 | 0.13 | 0.02 | 0.02 | 0.02 | 1.676 | 0.035 | 2.09 | 6.4 |
| 6.0 | 2.84 | 2.75 | 3.22 | 0.00 | -0.04 | 0.10 | 0.11 | 0.07 | 0.10 | 0.02 | 0.01 | 0.02 | 1.713 | 0.027 | 1.65 | 6.9 |
| 6.1 | 2.98 | 2.80 | 3.47 | 0.00 | -0.04 | 0.14 | 0.07 | 0.04 | 0.15 | 0.01 | 0.01 | 0.02 | 1.756 | 0.025 | 1.52 | 7.5 |
| 6.2 | 3.18 | 2.88 | 3.79 | 0.00 | -0.07 | 0.22 | 0.06 | 0.03 | 0.15 | 0.01 | 0.01 | 0.01 | 1.812 | 0.021 | 1.35 | 8.3 |
| 6.3 | 3.52 | 3.00 | 4.78 | 0.01 | -0.11 | 0.43 | 0.15 | 0.04 | 0.43 | 0.01 | -0.06 | 0.06 | 1.941 | 0.053 | 3.40 | 10.1 |
| 6.4 | 3.74 | 3.14 | 5.45 | 0.02 | -0.01 | 0.67 | 0.63 | 0.18 | 2.83 | 0.03 | -0.16 | 0.59 | 2.048 | 0.296 | 19.23 | 12.5 |
| 6.5 | 3.52 | 3.01 | 2.14 | -0.05 | 0.04 | -0.07 | 0.84 | 0.36 | 4.49 | 0.03 | -0.05 | 1.14 | 1.781 | 0.532 | 35.08 | 13.6 |
| 6.6 | 3.83 | 2.95 | 0.55 | -0.02 | 0.05 | -0.56 | 1.04 | 0.25 | 2.03 | -0.07 | -0.15 | 0.63 | 1.600 | 0.345 | 23.07 | 11.9 |
| 6.7 | 3.77 | 3.03 | 1.08 | 0.05 | 0.21 | -0.53 | 1.90 | 0.25 | 0.92 | -0.01 | -0.02 | 0.37 | 1.651 | 0.311 | 21.10 | 8.9 |
| 6.8 | 2.60 | 3.01 | 1.50 | 0.06 | 0.14 | -0.54 | 2.44 | 0.28 | 0.51 | -0.02 | 0.11 | 0.25 | 1.577 | 0.341 | 23.51 | 7.7 |
| 6.9 | 2.12 | 3.09 | 1.81 | 0.08 | 0.04 | -0.52 | 1.65 | 0.22 | 0.27 | 0.08 | 0.18 | 0.11 | 1.547 | 0.232 | 16.20 | 6.3 |
| 7.0 | 1.85 | 3.16 | 2.12 | -0.02 | -0.08 | -0.48 | 1.70 | 0.29 | 0.19 | 0.07 | 0.13 | 0.03 | 1.559 | 0.232 | 16.44 | 6.7 |
| 7.1 | 1.47 | 3.18 | 2.35 | 0.01 | -0.08 | -0.41 | 0.99 | 0.33 | 0.18 | 0.09 | 0.03 | -0.07 | 1.537 | 0.163 | 11.74 | 5.6 |
| 7.2 | 1.77 | 3.17 | 2.54 | -0.10 | -0.04 | -0.29 | 0.43 | 0.28 | 0.20 | 0.08 | 0.01 | -0.03 | 1.582 | 0.096 | 7.02 | 5.3 |
| 7.3 | 2.18 | 3.35 | 2.75 | -0.08 | -0.03 | -0.33 | 0.33 | 0.20 | 0.31 | -0.01 | 0.05 | 0.05 | 1.663 | 0.084 | 6.21 | 6.3 |
| 7.4 | 2.36 | 3.57 | 2.85 | -0.03 | -0.08 | -0.42 | 0.34 | 0.30 | 0.49 | -0.01 | 0.05 | 0.00 | 1.715 | 0.110 | 8.21 | 7.0 |
| 7.5 | 2.56 | 3.71 | 2.84 | -0.03 | -0.09 | -0.42 | 0.38 | 0.51 | 0.70 | -0.01 | -0.01 | -0.13 | 1.749 | 0.151 | 11.49 | 7.6 |
| 7.6 | 2.64 | 3.70 | 2.69 | -0.02 | -0.07 | -0.31 | 0.51 | 0.71 | 0.82 | 0.01 | -0.03 | -0.19 | 1.745 | 0.194 | 14.96 | 7.8 |
| 7.7 | 2.62 | 3.64 | 2.55 | -0.04 | -0.05 | -0.22 | 0.54 | 0.78 | 0.73 | 0.02 | -0.03 | -0.11 | 1.725 | 0.198 | 15.43 | 7.5 |
| 7.8 | 2.70 | 3.73 | 2.60 | -0.05 | -0.05 | -0.28 | 0.49 | 0.70 | 0.60 | 0.01 | -0.03 | 0.00 | 1.744 | 0.171 | 13.53 | 7.7 |
| 7.9 | 2.82 | 4.18 | 2.72 | -0.08 | -0.05 | -0.46 | 0.55 | 0.77 | 0.60 | 0.01 | -0.05 | 0.00 | 1.808 | 0.177 | 14.20 | 8.5 |
| 8.0 | 2.90 | 4.63 | 2.80 | -0.10 | -0.05 | -0.60 | 0.62 | 1.49 | 0.69 | -0.06 | -0.06 | -0.22 | 1.873 | 0.249 | 20.17 | 9.6 |
| 8.1 | 2.97 | 4.17 | 2.78 | -0.08 | -0.01 | -0.45 | 0.77 | 2.56 | 0.80 | -0.11 | -0.10 | -0.52 | 1.856 | 0.371 | 30.47 | 10.4 |
| 8.2 | 2.92 | 3.12 | 2.70 | 0.01 | 0.04 | -0.19 | 0.88 | 2.75 | 0.79 | -0.20 | -0.06 | -0.51 | 1.758 | 0.418 | 34.76 | 10.0 |
| 8.3 | 2.91 | 2.56 | 2.74 | 0.18 | 0.01 | -0.07 | 0.92 | 2.27 | 0.76 | -0.11 | -0.02 | -0.43 | 1.700 | 0.387 | 32.57 | 9.1 |
| 8.4 | 2.89 | 2.56 | 2.79 | 0.12 | 0.01 | -0.03 | 0.99 | 1.93 | 0.77 | 0.05 | -0.04 | -0.35 | 1.696 | 0.362 | 30.85 | 8.7 |
| 8.5 | 2.90 | 2.57 | 2.85 | 0.06 | 0.01 | -0.02 | 1.03 | 1.87 | 0.81 | 0.02 | -0.03 | -0.31 | 1.705 | 0.362 | 31.23 | 8.8 |
| 8.6 | 2.92 | 2.44 | 2.88 | 0.07 | 0.03 | 0.02 | 1.14 | 1.85 | 0.89 | 0.04 | -0.04 | -0.29 | 1.701 | 0.380 | 33.14 | 8.9 |
| 8.7 | 2.88 | 2.41 | 2.89 | 0.06 | 0.02 | 0.03 | 1.25 | 1.79 | 0.97 | 0.07 | 0.00 | -0.25 | 1.697 | 0.394 | 34.75 | 8.9 |
| 8.8 | 2.79 | 2.16 | 2.87 | 0.01 | -0.01 | 0.07 | 1.39 | 1.81 | 1.02 | 0.10 | -0.02 | -0.20 | 1.669 | 0.421 | 37.57 | 8.9 |
| 8.9 | 2.60 | 2.02 | 2.88 | -0.03 | 0.01 | 0.05 | 1.43 | 1.48 | 1.10 | 0.07 | -0.03 | -0.11 | 1.632 | 0.409 | 36.92 | 8.2 |
| 9.0 | 2.46 | 2.13 | 2.82 | -0.05 | 0.02 | -0.02 | 1.39 | 1.27 | 1.19 | 0.06 | -0.01 | -0.09 | 1.621 | 0.395 | 36.05 | 7.8 |
| 9.1 | 2.33 | 2.22 | 2.73 | -0.05 | -0.01 | -0.06 | 1.31 | 1.18 | 1.21 | 0.04 | -0.02 | -0.11 | 1.604 | 0.385 | 35.53 | 7.4 |
| 9.2 | 2.29 | 2.28 | 2.70 | -0.08 | 0.01 | -0.07 | 1.12 | 1.11 | 1.19 | 0.04 | -0.06 | -0.13 | 1.597 | 0.357 | 33.30 | 7.0 |
| 9.3 | 2.40 | 2.37 | 2.68 | -0.08 | 0.05 | -0.06 | 1.01 | 1.00 | 1.20 | -0.01 | -0.05 | -0.16 | 1.611 | 0.332 | 31.33 | 7.0 |
| 9.4 | 2.51 | 2.57 | 2.66 | -0.05 | 0.05 | -0.05 | 1.04 | 0.99 | 1.19 | -0.01 | -0.02 | -0.14 | 1.639 | 0.328 | 31.20 | 7.3 |
| 9.5 | 2.50 | 2.66 | 2.68 | -0.07 | 0.06 | -0.07 | 1.07 | 1.10 | 1.18 | -0.02 | -0.01 | -0.13 | 1.652 | 0.338 | 32.57 | 7.5 |
| 9.6 | 2.53 | 2.68 | 2.68 | -0.06 | 0.04 | -0.10 | 1.04 | 1.12 | 1.25 | -0.03 | 0.00 | -0.12 | 1.658 | 0.342 | 33.32 | 7.7 |
| 9.7 | 2.59 | 2.83 | 2.61 | -0.08 | 0.06 | -0.17 | 1.03 | 1.13 | 1.25 | -0.04 | -0.01 | -0.16 | 1.671 | 0.340 | 33.39 | 7.8 |
| 9.8 | 2.67 | 2.94 | 2.62 | -0.08 | 0.09 | -0.15 | 1.05 | 1.34 | 1.24 | -0.09 | 0.04 | -0.28 | 1.694 | 0.357 | 35.43 | 8.2 |
| 9.9 | 2.73 | 2.87 | 2.59 | -0.02 | 0.02 | -0.06 | 1.14 | 1.51 | 1.26 | -0.14 | 0.09 | -0.31 | 1.695 | 0.385 | 38.61 | 8.6 |
| 10.0 | 2.70 | 2.74 | 2.54 | 0.05 | -0.03 | 0.00 | 1.20 | 1.59 | 1.20 | -0.11 | 0.04 | -0.29 | 1.678 | 0.396 | 40.12 | 8.5 |
| 10.1 | 2.75 | 2.67 | 2.57 | 0.07 | -0.01 | 0.04 | 1.22 | 1.54 | 1.10 | -0.09 | 0.02 | -0.26 | 1.676 | 0.383 | 39.25 | 8.4 |
| 10.2 | 2.77 | 2.71 | 2.71 | 0.11 | 0.01 | 0.03 | 1.33 | 1.52 | 1.04 | -0.03 | 0.02 | -0.20 | 1.696 | 0.382 | 39.53 | 8.6 |
| 10.3 | 2.69 | 2.74 | 2.85 | 0.08 | 0.00 | -0.01 | 1.36 | 1.60 | 1.13 | 0.04 | 0.04 | -0.23 | 1.709 | 0.399 | 41.62 | 8.9 |
| 10.4 | 2.73 | 2.69 | 2.86 | 0.03 | 0.00 | 0.03 | 1.32 | 1.64 | 1.20 | 0.05 | 0.04 | -0.26 | 1.710 | 0.405 | 42.73 | 9.0 |
| 10.5 | 2.82 | 2.72 | 2.94 | -0.01 | -0.01 | 0.06 | 1.39 | 1.60 | 1.20 | 0.04 | 0.06 | -0.25 | 1.729 | 0.405 | 43.05 | 9.2 |
| 10.6 | 2.86 | 2.85 | 3.08 | -0.01 | -0.06 | 0.07 | 1.49 | 1.71 | 1.28 | 0.00 | 0.08 | -0.23 | 1.762 | 0.424 | 45.53 | 9.8 |
| 10.7 | 2.88 | 2.80 | 3.18 | 0.00 | -0.11 | 0.08 | 1.64 | 1.90 | 1.49 | 0.02 | 0.02 | -0.24 | 1.782 | 0.470 | 50.96 | 10.6 |
| 10.8 | 2.79 | 2.67 | 3.10 | -0.02 | -0.09 | 0.12 | 1.78 | 1.98 | 1.72 | -0.01 | -0.04 | -0.23 | 1.766 | 0.517 | 56.56 | 10.9 |
| 10.9 | 2.69 | 2.57 | 2.98 | 0.02 | -0.06 | 0.11 | 1.80 | 1.93 | 1.71 | 0.00 | -0.04 | -0.18 | 1.739 | 0.522 | 57.66 | 10.6 |
| 11.0 | 2.70 | 2.63 | 3.07 | -0.01 | -0.05 | 0.09 | 1.81 | 1.90 | 1.74 | 0.04 | -0.08 | -0.21 | 1.752 | 0.518 | 57.76 | 10.7 |
| 11.1 | 2.70 | 2.69 | 3.14 | -0.07 | 0.01 | 0.13 | 1.90 | 1.96 | 1.85 | 0.01 | -0.07 | -0.22 | 1.770 | 0.538 | 60.55 | 11.2 |
| 11.2 | 2.69 | 2.75 | 3.25 | -0.06 | 0.03 | 0.15 | 1.97 | 2.07 | 2.03 | -0.04 | -0.03 | -0.20 | 1.794 | 0.564 | 64.08 | 11.7 |
| 11.3 | 2.65 | 2.75 | 3.23 | -0.05 | 0.01 | 0.15 | 2.09 | 2.23 | 2.43 | -0.07 | -0.01 | -0.21 | 1.807 | 0.622 | 71.25 | 12.6 |
| 11.4 | 2.60 | 2.77 | 2.93 | -0.03 | -0.01 | 0.24 | 2.18 | 2.38 | 2.65 | -0.10 | -0.01 | -0.23 | 1.793 | 0.670 | 77.38 | 13.1 |
| 11.5 | 2.55 | 2.70 | 2.71 | 0.04 | -0.02 | 0.32 | 2.25 | 2.67 | 2.66 | -0.16 | -0.03 | -0.11 | 1.777 | 0.712 | 82.94 | 13.6 |
| 11.6 | 2.53 | 2.45 | 2.65 | 0.16 | 0.00 | 0.27 | 2.44 | 2.85 | 2.66 | -0.06 | -0.03 | 0.04 | 1.763 | 0.751 | 88.30 | 14.0 |
| 11.7 | 2.29 | 2.22 | 2.63 | 0.10 | -0.04 | 0.09 | 2.59 | 2.91 | 2.83 | 0.07 | 0.00 | 0.10 | 1.738 | 0.799 | 94.77 | 14.6 |
| 11.8 | 2.13 | 2.06 | 2.41 | -0.02 | -0.05 | -0.01 | 2.55 | 2.91 | 3.05 | 0.07 | -0.11 | -0.08 | 1.702 | 0.834 | 99.76 | 14.9 |
| 11.9 | 2.13 | 1.96 | 2.18 | -0.08 | 0.06 | 0.11 | 2.56 | 2.99 | 3.03 | -0.04 | -0.10 | -0.18 | 1.678 | 0.853 | 102.82 | 15.0 |
| 12.0 | 2.06 | 1.76 | 2.12 | 0.03 | 0.05 | 0.23 | 2.86 | 3.17 | 3.27 | -0.16 | -0.07 | -0.13 | 1.682 | 0.922 | 112.09 | 16.4 |
| 12.1 | 1.55 | 1.31 | 1.56 | 0.17 | 0.14 | 0.23 | 3.08 | 3.23 | 3.43 | -0.07 | -0.05 | -0.01 | 1.588 | 1.022 | 125.37 | 18.0 |
| 12.2 | 1.04 | 0.93 | 1.14 | 0.18 | 0.08 | 0.17 | 2.74 | 2.99 | 3.15 | 0.06 | 0.10 | 0.00 | 1.445 | 1.025 | 126.69 | 17.8 |
| 12.3 | 1.02 | 0.76 | 0.95 | 0.04 | -0.01 | 0.20 | 2.31 | 2.66 | 2.83 | 0.17 | 0.05 | 0.01 | 1.353 | 0.960 | 119.69 | 16.2 |
| 12.4 | 1.11 | 0.75 | 0.95 | -0.07 | -0.01 | 0.17 | 2.17 | 2.42 | 2.53 | 0.05 | 0.02 | 0.09 | 1.321 | 0.898 | 112.91 | 14.8 |
| 12.5 | 1.14 | 0.75 | 1.07 | -0.04 | -0.02 | 0.09 | 2.07 | 2.17 | 2.39 | -0.03 | 0.02 | 0.09 | 1.304 | 0.846 | 107.17 | 13.5 |
| 12.6 | 1.20 | 0.94 | 1.14 | 0.01 | -0.04 | 0.08 | 2.02 | 2.07 | 2.40 | -0.06 | -0.01 | 0.07 | 1.327 | 0.815 | 104.10 | 12.7 |
| 12.7 | 1.22 | 0.94 | 1.10 | 0.08 | -0.01 | 0.05 | 2.03 | 2.12 | 2.50 | -0.04 | -0.05 | 0.09 | 1.334 | 0.832 | 107.04 | 13.1 |
| 12.8 | 1.21 | 0.93 | 0.91 | 0.10 | 0.03 | 0.00 | 2.03 | 2.06 | 2.49 | 0.02 | -0.03 | 0.10 | 1.311 | 0.837 | 108.52 | 13.2 |
| 12.9 | 1.20 | 0.96 | 0.82 | 0.07 | 0.02 | -0.06 | 2.10 | 2.12 | 2.40 | 0.05 | 0.00 | 0.04 | 1.306 | 0.845 | 110.51 | 13.5 |
| 13.0 | 1.04 | 0.77 | 0.69 | 0.05 | 0.00 | -0.07 | 2.12 | 2.16 | 2.36 | 0.07 | 0.00 | -0.02 | 1.266 | 0.876 | 115.38 | 14.2 |
| 13.1 | 0.95 | 0.63 | 0.58 | 0.01 | -0.02 | -0.03 | 2.06 | 2.00 | 2.21 | 0.06 | -0.03 | -0.08 | 1.209 | 0.863 | 114.61 | 14.1 |
| 13.2 | 0.82 | 0.62 | 0.53 | 0.00 | 0.02 | 0.00 | 2.01 | 1.84 | 2.10 | 0.05 | -0.05 | -0.07 | 1.172 | 0.847 | 113.27 | 13.8 |
| 13.3 | 0.71 | 0.66 | 0.44 | 0.01 | 0.03 | 0.01 | 1.87 | 1.70 | 1.98 | 0.02 | -0.02 | -0.09 | 1.128 | 0.819 | 110.41 | 13.2 |
| 13.4 | 0.67 | 0.74 | 0.41 | 0.05 | 0.02 | 0.04 | 1.68 | 1.65 | 1.77 | 0.04 | -0.03 | -0.10 | 1.097 | 0.774 | 105.16 | 12.3 |
| 13.5 | 0.76 | 0.78 | 0.52 | 0.02 | 0.05 | 0.08 | 1.51 | 1.67 | 1.62 | 0.08 | -0.05 | -0.09 | 1.100 | 0.727 | 99.43 | 10.9 |
| 13.6 | 0.88 | 0.72 | 0.58 | -0.02 | 0.08 | 0.10 | 1.47 | 1.67 | 1.60 | 0.06 | -0.02 | -0.05 | 1.110 | 0.712 | 98.20 | 10.6 |
| 14.0 | 0.80 | 0.73 | 0.53 | -0.08 | -0.03 | 0.05 | 1.45 | 1.43 | 1.35 | 0.09 | 0.10 | -0.03 | 1.063 | 0.665 | 94.32 | 9.6 |
| 14.5 | 0.85 | 0.75 | 0.79 | 0.00 | -0.01 | 0.05 | 1.23 | 1.22 | 1.15 | -0.03 | 0.01 | 0.00 | 1.058 | 0.566 | 83.25 | 7.1 |
| 15.0 | 0.91 | 0.89 | 0.91 | -0.04 | -0.01 | 0.01 | 1.10 | 1.23 | 1.15 | -0.02 | 0.06 | -0.07 | 1.089 | 0.533 | 81.09 | 6.3 |
| 15.5 | 1.02 | 0.85 | 0.89 | 0.00 | 0.02 | 0.07 | 1.15 | 1.05 | 1.04 | 0.00 | -0.02 | -0.05 | 1.081 | 0.500 | 78.55 | 5.7 |
| 16.0 | 1.08 | 1.02 | 0.97 | -0.02 | 0.02 | 0.08 | 1.05 | 0.96 | 0.95 | -0.02 | -0.02 | -0.04 | 1.106 | 0.446 | 72.39 | 4.6 |
| 16.5 | 1.00 | 0.98 | 1.06 | -0.01 | 0.00 | 0.14 | 1.06 | 1.01 | 1.00 | -0.02 | -0.01 | -0.04 | 1.108 | 0.463 | 77.36 | 4.9 |
| 17.0 | 0.91 | 0.99 | 1.09 | 0.02 | 0.02 | 0.08 | 1.03 | 1.01 | 1.04 | -0.01 | 0.00 | -0.03 | 1.103 | 0.466 | 80.37 | 5.0 |
| 17.5 | 1.01 | 0.98 | 0.99 | -0.02 | 0.01 | 0.09 | 0.89 | 1.02 | 1.17 | -0.01 | 0.00 | -0.03 | 1.099 | 0.466 | 82.64 | 4.9 |
| 18.0 | 1.13 | 0.97 | 0.99 | -0.01 | 0.03 | 0.12 | 0.84 | 0.93 | 0.86 | 0.00 | -0.02 | 0.00 | 1.092 | 0.400 | 72.99 | 3.8 |
| 18.5 | 1.10 | 1.00 | 1.06 | -0.03 | -0.01 | 0.16 | 0.97 | 0.93 | 0.89 | -0.02 | -0.03 | 0.05 | 1.110 | 0.419 | 78.63 | 4.2 |
| 19.0 | 1.19 | 1.02 | 1.12 | -0.01 | 0.05 | 0.10 | 0.91 | 0.88 | 0.87 | -0.01 | -0.03 | 0.07 | 1.124 | 0.395 | 75.99 | 3.7 |
| 19.5 | 1.23 | 1.08 | 1.16 | 0.01 | 0.07 | 0.04 | 1.00 | 1.08 | 1.08 | 0.00 | 0.01 | 0.14 | 1.167 | 0.451 | 89.22 | 4.8 |
| 20.0 | 1.27 | 1.06 | 1.16 | -0.02 | 0.08 | -0.05 | 1.00 | 0.96 | 1.04 | 0.00 | 0.01 | 0.07 | 1.160 | 0.432 | 87.48 | 4.4 |
| 20.5 | 1.55 | 1.19 | 1.24 | 0.02 | 0.17 | -0.04 | 1.09 | 1.03 | 1.05 | 0.02 | 0.04 | 0.01 | 1.229 | 0.431 | 89.54 | 4.7 |
| 21.0 | 0.81 | 0.97 | 0.80 | -0.09 | -0.29 | 0.12 | 2.73 | 1.05 | 1.48 | -0.14 | 0.65 | -0.07 | 1.186 | 0.738 | 157.14 | 10.5 |
| 21.5 | 0.75 | 1.13 | 0.91 | 0.03 | -0.23 | 0.18 | 1.16 | 1.06 | 1.15 | -0.03 | 0.03 | 0.07 | 1.093 | 0.513 | 111.87 | 6.3 |
| 22.0 | 0.94 | 1.34 | 1.37 | -0.02 | -0.15 | 0.26 | 1.49 | 1.31 | 1.33 | -0.15 | -0.05 | 0.33 | 1.237 | 0.557 | 124.24 | 7.1 |
| 22.5 | 0.49 | 0.80 | 0.65 | -0.02 | -0.02 | -0.09 | 1.28 | 1.64 | 1.69 | 0.00 | -0.10 | -0.09 | 1.074 | 0.715 | 163.07 | 10.9 |
| 23.0 | 0.49 | 0.32 | 0.08 | -0.01 | 0.02 | -0.20 | 1.22 | 1.28 | 1.55 | 0.00 | -0.13 | 0.17 | 0.915 | 0.738 | 171.95 | 13.1 |
| 23.5 | 0.60 | 0.43 | 0.25 | 0.00 | 0.02 | -0.17 | 1.22 | 1.03 | 1.15 | 0.00 | 0.05 | 0.01 | 0.905 | 0.626 | 149.07 | 10.4 |
| 24.0 | 0.28 | 0.30 | 0.23 | -0.03 | -0.02 | -0.02 | 1.00 | 1.06 | 0.94 | 0.01 | -0.01 | -0.09 | 0.807 | 0.620 | 150.70 | 11.6 |
| 24.5 | 0.35 | 0.33 | 0.31 | 0.00 | -0.03 | 0.00 | 0.92 | 0.87 | 0.79 | -0.01 | 0.01 | 0.00 | 0.790 | 0.544 | 134.99 | 9.7 |
| 25.0 | 0.36 | 0.34 | 0.35 | 0.06 | -0.02 | 0.02 | 0.89 | 0.91 | 0.82 | 0.01 | -0.01 | -0.01 | 0.804 | 0.543 | 137.58 | 9.4 |

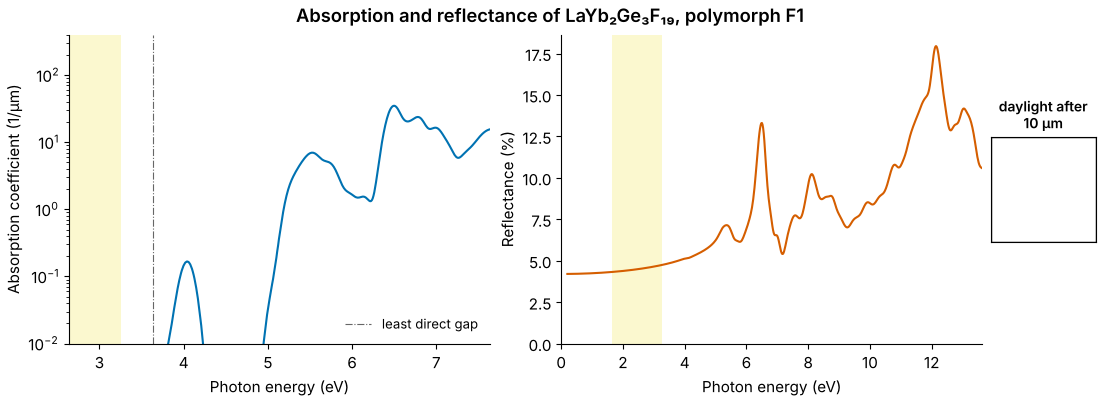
Ordering F1-2 (P1). The absorption coefficient of the mean permittivity (left), and the reflectance face on as a mean over polarisations, smoothed by 0.05 eV (middle), moved down by 0.01 eV to HSE06's gap. Yellow marks the visible range. The square is the colour of daylight after 10 µm of the crystal, with no loss to reflection.

Daylight that has passed 10 µm of the crystal has the CIELAB coordinates L* 100, a* 0, b* 0, which is colourless. With no shift it has L* 100, a* 0, b* 0, which is colourless. Daylight and the eye are the CIE's standards, D65 and the observer of 1931. Excitons, which are left out, absorb below the gap, and so could colour it.

These are the most prominent peaks of the mean ε₂ between bands below 14 eV, after smoothing by 0.1 eV. The shares are those of the transitions within 0.25 eV of each, by the shells on which they start and end.

| Energy (eV) | ε₂ | Largest shares |
| --- | --- | --- |
| 5.54 | 0.36 | F p → La f 34%, Ge s → La f 31% and Ge p → La f 12% |
| 6.52 | 1.39 | F p → Ge p 18%, Ge s → Ge p 16% and F p → F p 9% |
| 8.22 | 1.37 | F p → La f 30%, F p → Ge s 12% and F p → F p 10% |
| 12.06 | 3.09 | F p → Yb d 27%, F p → La d 16% and F p → F p 14% |

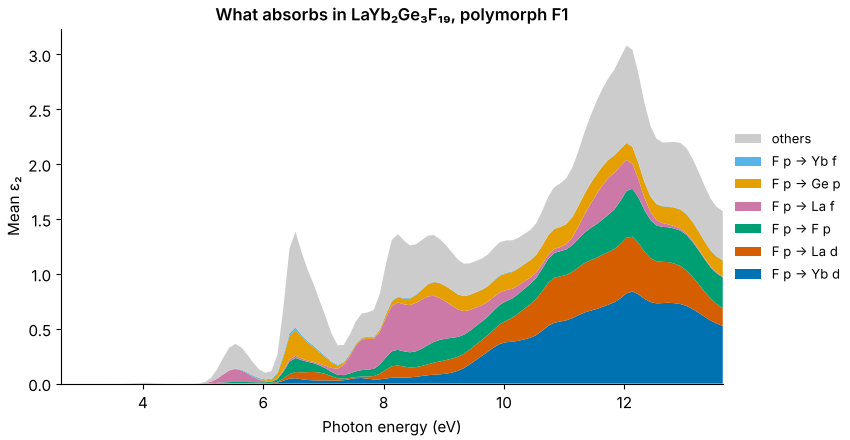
Ordering F1-2 (P1). The mean ε₂, moved down by 0.01 eV to HSE06's gap, smoothed by 0.1 eV and split by the shells on which its transitions start and end. The shares are those at the coarser mesh's points, by the states' weights in the atoms' spheres.

#### Energy loss and films

A fast electron loses energy in proportion to −Im(1/ε), which peaks at a plasmon, where ε₁ passes through zero. A peak at which ε₁ stays far from zero comes from transitions between bands, and the main plasmon can lie above the range shown. Local fields, which are left out, move such peaks, and transitions above 30 eV count here only by their static part. The curve is highest near the end of its range, and isn't reliable there, since local fields can damp such a rise strongly and the calculated bands are running out.

A free-standing film of thickness d passes the share |(1 − r²) e^(iδ) / (1 − r² e^(2iδ))|² of the light, with r = (√ε − 1)/(√ε + 1) and δ = 2π √ε d/λ. The table gives it in %, for the mean permittivity.

| Wavelength (nm) | 50 nm | 200 nm | 1000 nm |
| --- | --- | --- | --- |
| 193 | 24.0 | 0.6 | 0.0 |
| 248 | 82.6 | 83.0 | 76.8 |
| 355 | 82.9 | 91.0 | 93.8 |
| 405 | 84.8 | 83.1 | 86.4 |
| 486 | 87.8 | 90.2 | 87.1 |
| 589 | 90.7 | 99.7 | 93.8 |
| 656 | 92.2 | 99.1 | 87.2 |
| 1064 | 96.6 | 85.0 | 96.6 |
| 1550 | 98.3 | 85.9 | 99.7 |
| 2500 | 99.3 | 92.0 | 93.4 |

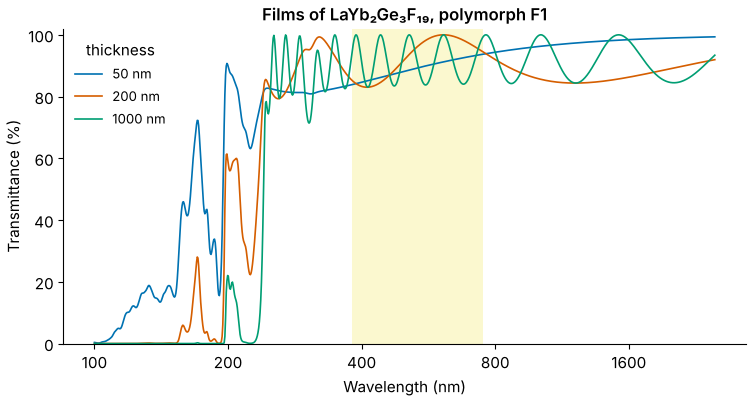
Ordering F1-2 (P1). The transmittance of free-standing films of fine grains, with their interference fringes, moved down by 0.01 eV to HSE06's gap. Yellow marks the visible range.

#### Refractive index

Under the gap the principal indices are the roots of the tensor's eigenvalues, and the birefringence is the greatest less the least. The lattice's part, which lowers the index in the infrared, is left out.

| Wavelength (nm) | Least | Middle | Greatest | Mean | Birefringence |
| --- | --- | --- | --- | --- | --- |
| 355 | 1.554 | 1.564 | 1.576 | 1.564 | 0.022 |
| 405 | 1.541 | 1.550 | 1.562 | 1.551 | 0.021 |
| 486 | 1.530 | 1.537 | 1.550 | 1.539 | 0.020 |
| 589 | 1.522 | 1.529 | 1.542 | 1.531 | 0.020 |
| 656 | 1.519 | 1.526 | 1.539 | 1.528 | 0.020 |
| 1064 | 1.512 | 1.518 | 1.531 | 1.520 | 0.019 |
| 1550 | 1.509 | 1.515 | 1.528 | 1.518 | 0.019 |
| 2500 | 1.508 | 1.514 | 1.527 | 1.516 | 0.019 |
| 5000 | 1.507 | 1.513 | 1.527 | 1.516 | 0.019 |

The Abbe number is (n₅₈₉ − 1)/(n₄₈₆ − n₆₅₆) = 0.5310/0.01117 = 48. Infrared phonons and excitons, which are missing, would both lower it.

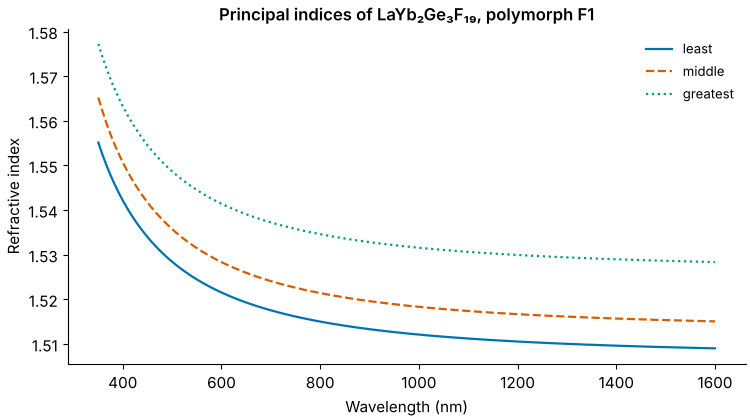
Ordering F1-2 (P1). The three principal refractive indices where the crystal doesn't absorb by direct transitions, moved down by 0.01 eV to HSE06's gap. The lattice's part is left out.

Up to 2.73 eV the mean permittivity fits Sellmeier's form n² = 1.6175 + 0.6792 λ²/(λ² − 0.02262), with λ in µm, and misses by 1.1e-05 as a root mean square. From it come the group index, n − λ dn/dλ, and the dispersion of the group velocity, λ³/(2πc²) d²n/dλ². The lattice's part, which turns the dispersion negative in the infrared, is left out.

| Wavelength (nm) | Index | Group index | Dispersion (fs²/mm) |
| --- | --- | --- | --- |
| 486 | 1.539 | 1.591 | 151 |
| 589 | 1.531 | 1.564 | 112 |
| 656 | 1.528 | 1.554 | 97 |
| 1064 | 1.520 | 1.529 | 54 |
| 1550 | 1.518 | 1.522 | 36 |
| 2500 | 1.516 | 1.518 | 22 |

#### As a solar absorber

A film of thickness d with a mirror behind it absorbs the share 1 − exp(−2αd) of each energy in the standard spectrum AM1.5G (ASTM G173, 1000 W/m²), which gives its short-circuit current J. Its dark current is taken as the emission of a perfect absorber with its gap of 3.6353 eV, without spin–orbit coupling, at 300 K: J₀ = 2πq (kT)³ (x² + 2x + 2) exp(−x)/(h³c²) = 4.67e-55 mA/cm², with q the electron's charge and x the gap over kT. So a weak edge lowers the current, and isn't allowed to raise the open-circuit voltage, V = kT ln(J/J₀ + 1)/q. The efficiency is the greatest power on the diode's curve, J × V × the fill factor, over the sunlight's. All the sunlight above the gap would give 0.3 mA/cm² and 0.8%, which is Shockley and Queisser's limit. Defects, reflection and transport are left out.

| Thickness (nm) | J (mA/cm²) | Share of the light above the gap (%) | V (V) | Fill factor | Efficiency (%) |
| --- | --- | --- | --- | --- | --- |
| 50 | 0.00 | 0 | 3.035 | 0.951 | 0.0 |
| 100 | 0.00 | 0 | 3.053 | 0.951 | 0.0 |
| 200 | 0.00 | 1 | 3.070 | 0.952 | 0.0 |
| 500 | 0.00 | 2 | 3.094 | 0.952 | 0.0 |
| 1000 | 0.01 | 3 | 3.111 | 0.952 | 0.0 |
| 2000 | 0.02 | 6 | 3.127 | 0.952 | 0.0 |
| 5000 | 0.03 | 13 | 3.146 | 0.953 | 0.1 |

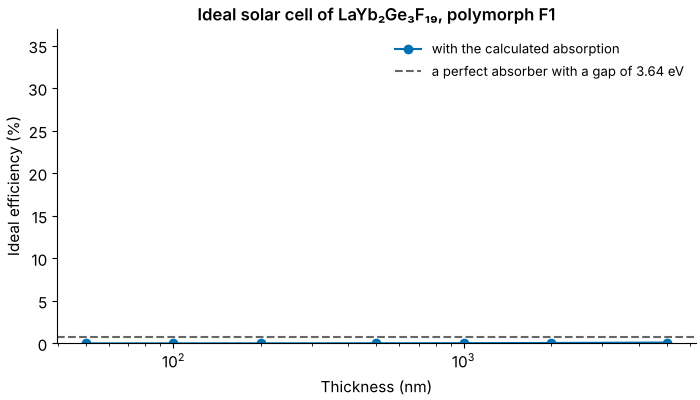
Ordering F1-2 (P1). An ideal solar cell's efficiency against the film's thickness, with two passes of the light and a perfect absorber's dark current.

#### Error bars

Each value was found again from the coarser mesh's spectrum, and with the gap raised by its own error bar. Its error bar is the root of the sum of the two changes' squares. That covers the sampling of the Brillouin zone alone, and not along a₃, where both meshes have the same count. The last column has each value with r²SCAN+rVV10+U's own gap. Neither covers excitons, local fields or the lattice's motion.

|  | Finer mesh | Coarser mesh | Gap raised by its error bar | ± | With no shift |
| --- | --- | --- | --- | --- | --- |
| Mean electronic permittivity after the shift | 2.297 | 2.295 | 2.295 | 0.002 | 2.295 |
| Least principal permittivity | 2.271 | 2.268 | 2.270 | 0.003 | 2.272 |
| Greatest principal permittivity | 2.330 | 2.328 | 2.328 | 0.002 | 2.327 |
| Mean index at 589 nm | 1.5310 | 1.5305 | 1.5306 | 0.0007 | 1.5305 |
| Birefringence at 589 nm without local fields | 0.0199 | 0.0209 | 0.0199 | 0.0010 | 0.0199 |
| Abbe number | 47.5 | 47.7 | 47.7 | 0.2 | 47.8 |
| Energy at which absorption first reaches 1 per µm (eV) | 5.187 | 5.182 | 5.199 | 0.013 | 5.202 |
| Absorption 0.5 eV above the least direct gap (1/µm) | 0.08 | 0.07 | 0.08 | 0.01 | 0.08 |
| Absorption 1 eV above the least direct gap (1/µm) | 0.00 | 0.00 | 0.00 | 0.00 | 0.00 |
| Ideal solar efficiency of a 500 nm film (%) | 0.01 | 0.01 | 0.01 | 0.00 | 0.01 |
| Ideal solar efficiency of a 2 µm film (%) | 0.05 | 0.04 | 0.04 | 0.01 | 0.04 |
| Solar limit of a perfect absorber with the same gap (%) | 0.77 | 0.77 | 0.73 | 0.04 | 0.72 |
| Reflectance at 589 nm (%) | 4.40 | 4.40 | 4.40 | 0.01 | 4.40 |

The error bar of HSE06's gaps is the 0.0116 eV between its two meshes, and covers the mesh alone.

### Means over the orderings

The weights are scaled to add to one: 0.763 and 0.237. The spread is the weighted standard deviation, and the error bar is the weighted mean of the orderings' own.

|  | F1-1 (P1) | F1-2 (P1) | Weighted mean | Spread |
| --- | --- | --- | --- | --- |
| Gap in r²SCAN+rVV10+U (eV) | 3.76 | 3.65 | 3.74 | 0.05 |
| Least direct gap in r²SCAN+rVV10+U (eV) | 3.76 | 3.65 | 3.74 | 0.05 |
| Gap in HSE06 (eV) | 3.76 | 3.64 | 3.73 ± 0.01 | 0.05 |
| Least direct gap after the shift (eV) | 3.76 | 3.64 | 3.73 ± 0.01 | 0.05 |
| Change of the gap by spin–orbit coupling (eV) | 0.02 | 0.02 | 0.02 | 0.00 |
| Gap in HSE06 with r²SCAN+U's spin–orbit change (eV) | 3.78 | 3.66 | 3.75 ± 0.01 | 0.05 |
| Mean electronic permittivity after the shift | 2.30 | 2.30 | 2.30 ± 0.01 | 0.00 |
| Most that the missing bands could add to it, by the sum rule | 0.84 | 0.84 | 0.84 | 0.00 |
| Least principal permittivity | 2.27 | 2.27 | 2.27 ± 0.01 | 0.00 |
| Greatest principal permittivity | 2.33 | 2.33 | 2.33 ± 0.01 | 0.00 |
| Mean permittivity with no shift | 2.30 | 2.30 | 2.30 | 0.00 |
| Mean index at 589 nm | 1.531 | 1.531 | 1.531 ± 0.001 | 0.000 |
| Birefringence at 589 nm without local fields | 0.020 | 0.020 | 0.020 ± 0.001 | 0.000 |
| Abbe number | 48 | 48 | 48 ± 1 | 0 |
| Energy at which absorption first reaches 1 per µm (eV) | 5.24 | 5.19 | 5.23 ± 0.01 | 0.02 |
| Absorption 0.5 eV above the least direct gap (1/µm) | 0.0 | 0.1 | 0.0 ± 0.1 | 0.0 |
| Absorption 1 eV above the least direct gap (1/µm) | 0.0 | 0.0 | 0.0 ± 0.1 | 0.0 |
| Ideal solar efficiency of a 500 nm film (%) | 0.0 | 0.0 | 0.0 ± 0.1 | 0.0 |
| Ideal solar efficiency of a 2 µm film (%) | 0.0 | 0.0 | 0.0 ± 0.1 | 0.0 |
| Solar limit of a perfect absorber with the same gap (%) | 0.4 | 0.8 | 0.5 ± 0.1 | 0.2 |
| Reflectance at 589 nm (%) | 4.4 | 4.4 | 4.4 ± 0.1 | 0.0 |

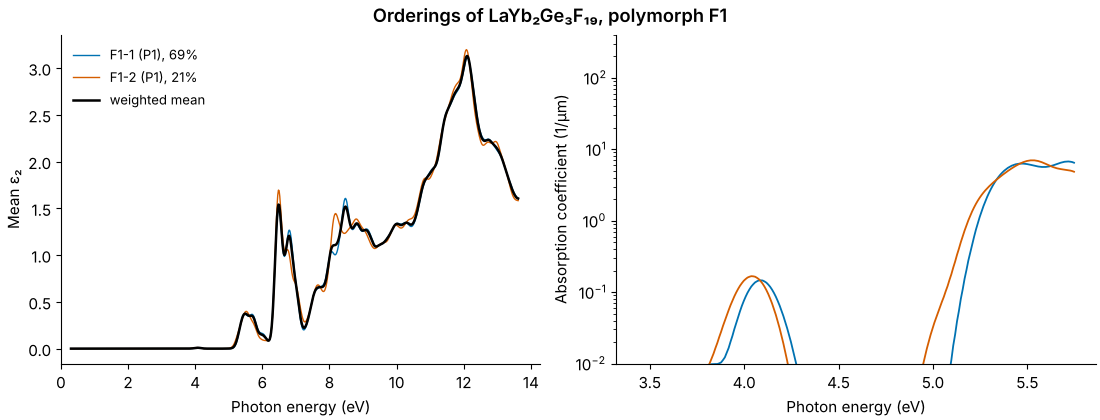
The mean ε₂ of each ordering, with the weight that it stands for at 300 K, and their weighted mean, smoothed by 0.05 eV (left), and each one's absorption near its edge (right). Any shift is each ordering's own.

### Limits

The filling of the f shell comes from one start, and other fillings weren't searched here.

The shift rests on HSE06. Another hybrid can give another gap, which the error bars don't cover.

Local fields differ between the axes, so they can change the birefringence by far more than its error bar here. A self-consistent response to a field includes them, and this spectrum doesn't.

Gaussians at a few k-points give the absorption just above the edge as separate bumps, and what they spill under the least direct gap is cut from ε₂ but kept in ε₁. So the onset and any thin film's efficiency are rough.

Transitions within an open shell (d–d or f–f), which are weak but can set a crystal's colour, aren't described by independent electrons. Nor are the multiplets and the pull of a hole left in such a shell, so an edge that starts on one is rough.

```

mean index at 589 nm: 1.573, not 1.531 (3% more)
local fields are still left out, and the other values, tables and pictures keep the first bands
wall time: 10133 s on 16 CPU cores (Intel(R) Xeon(R) Processor @ 2.80GHz)
```

Further known sources of error: the limited number of empty bands.

## Carrier masses of LaYb2Ge3F19 (F1)

The bands are VASP's, in r²SCAN, with a Hubbard U where the polymorph has one.

The values are those of one ordering, F1-1, which stands for 69% of the polymorph at 300 K. The other orderings are left out, and so is the scattering by disorder.

### The bands

The cell, in Å, is the one relaxed in r²SCAN+rVV10, with 50 atoms. Tensors below are in its Cartesian frame, directions in square brackets are the nearest short multiples of its vectors, within 8°, and k-points are fractions of its reciprocal vectors.

```
    5.1174    -0.0037    -0.0030
   -2.5242     8.4120     0.0268
   -0.0641    -1.4534    15.6561
```

The density was found in r²SCAN+U without spin–orbit coupling, in VASP, with plane waves to 500 eV on a 5×3×2 mesh. rVV10, which serves the forces, is left out. The density didn't settle in the first tries, of 100 and 80 steps, which the time below includes. The energy was then minimised directly in 120 steps, and the iterations shown are a restart from those orbitals. The last run stopped on the change in energy, with the density's residual still at 0.059. U − J is 6.9 eV on Yb f, as fixed by matching HSE06's gap in this compound. The moments were started parallel, as in the lowest of the calculated orders that fit this cell, though those were compared in another arrangement of the atoms, and the cell ended with 4.0 μB. That state is kept at every temperature. That parts the two spins' edges by 0 meV for holes and over 1.2 eV for electrons. Once heat disorders the moments both spins would count alike, which can double a band's effective density of states and add up to (k/e) ln 2 to the size of its Seebeck coefficient.

VASP printed these iterations, with the energy, its change and the residuals:

```
       N       E                     dE             d eps       ncg     rms          rms(c)
DAV:   1    -0.569258138279E+03   -0.56926E+03   -0.36677E-03 26900   0.361E-01    0.414E-01
DAV:   2    -0.569258212878E+03   -0.74599E-04   -0.71016E-04 19900   0.137E-01    0.492E-01
DAV:   3    -0.569258228401E+03   -0.15523E-04   -0.14735E-04 14610   0.895E-02    0.506E-01
DAV:   4    -0.569258233650E+03   -0.52497E-05   -0.54877E-05 12580   0.121E-01    0.591E-01
DAV:   5    -0.569258254043E+03   -0.20392E-04   -0.11029E-04 13010   0.592E-01
   1 F= -.56925825E+03 E0= -.56925825E+03  d E =-.580631E-11  mag=     4.0000
```

Transport needs the bands' slopes within a few kT of each edge, which a uniform mesh smooths over where a valley is narrow. So the levels were found on an 8×6×4 mesh. No band bends sharply enough near an edge to need a finer spacing there. The mesh has 100 distinct k-points. 4 valence and 4 conduction levels come within 1.2 eV of the edges, and BoltzTraP2 fitted each by a Fourier series that reaches 116 Å in real space. The density, the levels and the fit took 20334 s on 60 CPUs (AMD EPYC).

These are the levels in eV that VASP returned at those k-points, beginning with the nearest to either edge. V1 is the highest valence level and C1 the lowest conduction level.

| k | V3 | V2 | V1 | C1 | C2 | C3 |
| --- | --- | --- | --- | --- | --- | --- |
| (0.5, 0, 0) | 0.6636 | 0.7037 | 0.7040 | 4.4530 | 4.4861 | 4.7543 |
| (0.5, 0.5, 0) | 0.6545 | 0.7000 | 0.7001 | 4.4517 | 4.4884 | 4.7550 |
| (0.5, 0.5, 0.25) | 0.6553 | 0.6992 | 0.6993 | 4.4517 | 4.4884 | 4.7550 |
| (0.5, 0.5, 0.5) | 0.6561 | 0.6984 | 0.6985 | 4.4517 | 4.4883 | 4.7550 |
| (0.5, 0.333, 0) | 0.6568 | 0.7009 | 0.7011 | 4.4520 | 4.4878 | 4.7548 |
| (0.5, 0.333, 0.25) | 0.6577 | 0.7000 | 0.7002 | 4.4520 | 4.4878 | 4.7548 |
| (0.5, 0.333, 0.5) | 0.6586 | 0.6991 | 0.6993 | 4.4520 | 4.4877 | 4.7548 |
| (0.5, 0.333, −0.25) | 0.6577 | 0.7001 | 0.7003 | 4.4520 | 4.4878 | 4.7548 |
| (0.5, 0.167, 0) | 0.6613 | 0.7027 | 0.7030 | 4.4527 | 4.4867 | 4.7544 |
| (0.5, 0.167, 0.25) | 0.6624 | 0.7016 | 0.7019 | 4.4527 | 4.4866 | 4.7544 |
| (0.5, 0.167, 0.5) | 0.6635 | 0.7006 | 0.7008 | 4.4527 | 4.4866 | 4.7544 |
| (0.5, 0.167, −0.25) | 0.6623 | 0.7017 | 0.7020 | 4.4527 | 4.4866 | 4.7544 |
| (0.5, 0, 0.25) | 0.6647 | 0.7025 | 0.7029 | 4.4530 | 4.4861 | 4.7542 |
| (0.5, 0, 0.5) | 0.6659 | 0.7013 | 0.7016 | 4.4530 | 4.4860 | 4.7542 |
| (0.375, −0.333, 0) | 0.6486 | 0.6937 | 0.6941 | 4.4540 | 4.4906 | 4.7539 |
| (0.375, −0.333, 0.25) | 0.6498 | 0.6926 | 0.6929 | 4.4540 | 4.4906 | 4.7540 |
| (0.375, −0.333, 0.5) | 0.6511 | 0.6914 | 0.6917 | 4.4540 | 4.4905 | 4.7540 |
| (0.375, −0.333, −0.25) | 0.6498 | 0.6926 | 0.6930 | 4.4540 | 4.4905 | 4.7540 |
| (0.375, 0.5, 0) | 0.6511 | 0.6959 | 0.6963 | 4.4541 | 4.4910 | 4.7542 |
| (0.375, 0.5, −0.25) | 0.6521 | 0.6948 | 0.6953 | 4.4541 | 4.4909 | 4.7542 |
| (0.375, 0.5, 0.25) | 0.6522 | 0.6948 | 0.6952 | 4.4542 | 4.4910 | 4.7542 |
| (0.375, 0.5, 0.5) | 0.6534 | 0.6936 | 0.6941 | 4.4542 | 4.4909 | 4.7542 |
| (0.375, −0.167, 0) | 0.6510 | 0.6946 | 0.6950 | 4.4545 | 4.4895 | 4.7535 |
| (0.375, −0.167, 0.25) | 0.6523 | 0.6933 | 0.6937 | 4.4545 | 4.4895 | 4.7535 |
| (0.375, −0.167, 0.5) | 0.6539 | 0.6918 | 0.6922 | 4.4545 | 4.4894 | 4.7535 |
| (0.375, −0.167, −0.25) | 0.6525 | 0.6931 | 0.6936 | 4.4545 | 4.4895 | 4.7535 |
| (0.375, 0.333, 0) | 0.6560 | 0.6988 | 0.6994 | 4.4548 | 4.4903 | 4.7540 |
| (0.375, 0.333, 0.25) | 0.6572 | 0.6977 | 0.6983 | 4.4548 | 4.4903 | 4.7540 |
| (0.375, 0.333, 0.5) | 0.6585 | 0.6963 | 0.6969 | 4.4548 | 4.4903 | 4.7540 |
| (0.375, 0.333, −0.25) | 0.6572 | 0.6976 | 0.6982 | 4.4548 | 4.4903 | 4.7540 |
| (0.375, 0, 0) | 0.6560 | 0.6976 | 0.6982 | 4.4551 | 4.4889 | 4.7533 |
| (0.375, 0, 0.25) | 0.6574 | 0.6963 | 0.6969 | 4.4551 | 4.4888 | 4.7533 |
| (0.375, 0, −0.25) | 0.6576 | 0.6961 | 0.6966 | 4.4551 | 4.4888 | 4.7533 |
| (0.375, 0, 0.5) | 0.6591 | 0.6947 | 0.6952 | 4.4552 | 4.4888 | 4.7533 |
| (0.375, 0.167, 0) | 0.6585 | 0.6997 | 0.7003 | 4.4553 | 4.4892 | 4.7536 |
| (0.375, 0.167, 0.25) | 0.6598 | 0.6984 | 0.6991 | 4.4553 | 4.4892 | 4.7536 |
| (0.375, 0.167, 0.5) | 0.6614 | 0.6969 | 0.6975 | 4.4553 | 4.4892 | 4.7536 |
| (0.375, 0.167, −0.25) | 0.6600 | 0.6982 | 0.6988 | 4.4553 | 4.4893 | 4.7536 |
| (0.25, −0.333, 0.25) | 0.6354 | 0.6779 | 0.6790 | 4.4597 | 4.4972 | 4.7522 |
| (0.25, −0.333, −0.25) | 0.6352 | 0.6781 | 0.6792 | 4.4597 | 4.4972 | 4.7523 |
| (0.25, −0.333, 0) | 0.6330 | 0.6802 | 0.6813 | 4.4598 | 4.4973 | 4.7523 |
| (0.25, −0.333, 0.5) | 0.6379 | 0.6754 | 0.6766 | 4.4598 | 4.4972 | 4.7523 |
| (0.25, −0.167, 0) | 0.6278 | 0.6773 | 0.6783 | 4.4599 | 4.4964 | 4.7519 |
| (0.25, −0.167, 0.25) | 0.6307 | 0.6746 | 0.6756 | 4.4599 | 4.4964 | 4.7519 |
| (0.25, −0.167, 0.5) | 0.6338 | 0.6716 | 0.6727 | 4.4599 | 4.4964 | 4.7519 |
| (0.25, −0.167, −0.25) | 0.6305 | 0.6748 | 0.6758 | 4.4599 | 4.4964 | 4.7519 |
| (0.25, 0.5, 0) | 0.6427 | 0.6864 | 0.6877 | 4.4601 | 4.4974 | 4.7523 |
| (0.25, 0.5, 0.25) | 0.6446 | 0.6846 | 0.6859 | 4.4601 | 4.4974 | 4.7523 |
| (0.25, 0.5, 0.5) | 0.6467 | 0.6826 | 0.6839 | 4.4602 | 4.4974 | 4.7523 |
| (0.25, 0.5, −0.25) | 0.6446 | 0.6846 | 0.6859 | 4.4602 | 4.4974 | 4.7523 |
| (0.25, 0, 0) | 0.6327 | 0.6807 | 0.6818 | 4.4604 | 4.4958 | 4.7516 |
| (0.25, 0, 0.25) | 0.6354 | 0.6781 | 0.6793 | 4.4604 | 4.4958 | 4.7516 |
| (0.25, 0, 0.5) | 0.6386 | 0.6751 | 0.6763 | 4.4604 | 4.4958 | 4.7516 |
| (0.25, 0, −0.25) | 0.6355 | 0.6779 | 0.6791 | 4.4604 | 4.4958 | 4.7516 |
| (0.25, 0.333, 0) | 0.6475 | 0.6898 | 0.6911 | 4.4607 | 4.4968 | 4.7519 |
| (0.25, 0.333, 0.25) | 0.6492 | 0.6881 | 0.6895 | 4.4607 | 4.4968 | 4.7519 |
| (0.25, 0.333, 0.5) | 0.6514 | 0.6859 | 0.6873 | 4.4607 | 4.4968 | 4.7519 |
| (0.25, 0.333, −0.25) | 0.6495 | 0.6878 | 0.6892 | 4.4607 | 4.4967 | 4.7519 |
| (0.25, 0.167, 0) | 0.6426 | 0.6868 | 0.6881 | 4.4608 | 4.4959 | 4.7516 |
| (0.25, 0.167, 0.5) | 0.6474 | 0.6822 | 0.6835 | 4.4608 | 4.4959 | 4.7516 |
| (0.25, 0.167, −0.25) | 0.6450 | 0.6844 | 0.6857 | 4.4608 | 4.4960 | 4.7516 |
| (0.25, 0.167, 0.25) | 0.6447 | 0.6849 | 0.6862 | 4.4609 | 4.4959 | 4.7516 |
| (0.125, −0.333, 0.25) | 0.6228 | 0.6655 | 0.6674 | 4.4658 | 4.5041 | 4.7505 |
| (0.125, −0.167, 0) | 0.6011 | 0.6602 | 0.6620 | 4.4658 | 4.5037 | 4.7506 |
| (0.125, −0.167, 0.25) | 0.6063 | 0.6554 | 0.6572 | 4.4658 | 4.5036 | 4.7506 |
| (0.125, −0.167, 0.5) | 0.6122 | 0.6497 | 0.6517 | 4.4658 | 4.5036 | 4.7506 |
| (0.125, −0.167, −0.25) | 0.6059 | 0.6557 | 0.6576 | 4.4658 | 4.5036 | 4.7506 |
| (0.125, −0.333, 0) | 0.6193 | 0.6690 | 0.6709 | 4.4659 | 4.5041 | 4.7505 |
| (0.125, −0.333, 0.5) | 0.6270 | 0.6616 | 0.6637 | 4.4659 | 4.5041 | 4.7505 |
| (0.125, −0.333, −0.25) | 0.6228 | 0.6657 | 0.6677 | 4.4659 | 4.5041 | 4.7505 |
| (0.125, 0, 0) | 0.5995 | 0.6600 | 0.6617 | 4.4660 | 4.5032 | 4.7505 |
| (0.125, 0, 0.25) | 0.6048 | 0.6551 | 0.6569 | 4.4660 | 4.5032 | 4.7505 |
| (0.125, 0, −0.25) | 0.6045 | 0.6553 | 0.6571 | 4.4660 | 4.5032 | 4.7505 |
| (0.125, 0, 0.5) | 0.6111 | 0.6491 | 0.6511 | 4.4661 | 4.5032 | 4.7505 |
| (0.125, 0.5, 0) | 0.6352 | 0.6778 | 0.6797 | 4.4662 | 4.5041 | 4.7502 |
| (0.125, 0.5, 0.25) | 0.6375 | 0.6755 | 0.6775 | 4.4662 | 4.5041 | 4.7502 |
| (0.125, 0.5, 0.5) | 0.6403 | 0.6726 | 0.6748 | 4.4662 | 4.5041 | 4.7502 |
| (0.125, 0.5, −0.25) | 0.6377 | 0.6752 | 0.6773 | 4.4662 | 4.5041 | 4.7502 |
| (0.125, 0.167, 0) | 0.6161 | 0.6686 | 0.6705 | 4.4664 | 4.5032 | 4.7502 |
| (0.125, 0.167, 0.25) | 0.6200 | 0.6650 | 0.6669 | 4.4664 | 4.5032 | 4.7502 |
| (0.125, 0.167, 0.5) | 0.6248 | 0.6603 | 0.6624 | 4.4664 | 4.5032 | 4.7502 |
| (0.125, 0.167, −0.25) | 0.6201 | 0.6646 | 0.6666 | 4.4664 | 4.5032 | 4.7502 |
| (0.125, 0.333, 0) | 0.6337 | 0.6775 | 0.6795 | 4.4664 | 4.5036 | 4.7501 |
| (0.125, 0.333, 0.25) | 0.6361 | 0.6752 | 0.6773 | 4.4664 | 4.5036 | 4.7501 |
| (0.125, 0.333, 0.5) | 0.6393 | 0.6720 | 0.6742 | 4.4664 | 4.5036 | 4.7501 |
| (0.125, 0.333, −0.25) | 0.6365 | 0.6747 | 0.6768 | 4.4664 | 4.5036 | 4.7501 |
| (0, 0, 0.5) | 0.5971 | 0.6358 | 0.6382 | 4.4684 | 4.5064 | 4.7502 |
| (0, 0, 0) | 0.5817 | 0.6503 | 0.6523 | 4.4685 | 4.5065 | 4.7502 |
| (0, 0, 0.25) | 0.5884 | 0.6440 | 0.6462 | 4.4685 | 4.5065 | 4.7502 |
| (0, 0.167, 0) | 0.5949 | 0.6561 | 0.6581 | 4.4685 | 4.5065 | 4.7499 |
| (0, 0.167, 0.25) | 0.6005 | 0.6510 | 0.6533 | 4.4685 | 4.5066 | 4.7500 |
| (0, 0.167, 0.5) | 0.6075 | 0.6442 | 0.6467 | 4.4685 | 4.5066 | 4.7500 |
| (0, 0.167, −0.25) | 0.6005 | 0.6508 | 0.6530 | 4.4685 | 4.5066 | 4.7500 |
| (0, 0.333, 0.25) | 0.6238 | 0.6650 | 0.6673 | 4.4686 | 4.5068 | 4.7496 |
| (0, 0.333, 0.5) | 0.6279 | 0.6607 | 0.6632 | 4.4686 | 4.5068 | 4.7496 |
| (0, 0.333, −0.25) | 0.6239 | 0.6647 | 0.6670 | 4.4686 | 4.5068 | 4.7496 |
| (0, 0.333, 0) | 0.6204 | 0.6683 | 0.6705 | 4.4687 | 4.5068 | 4.7496 |
| (0, 0.5, 0) | 0.6326 | 0.6743 | 0.6766 | 4.4687 | 4.5069 | 4.7494 |
| (0, 0.5, 0.25) | 0.6351 | 0.6718 | 0.6742 | 4.4687 | 4.5069 | 4.7494 |
| (0, 0.5, 0.5) | 0.6379 | 0.6689 | 0.6714 | 4.4687 | 4.5069 | 4.7494 |

BoltzTraP2 returned 0.7040 eV for the valence band's top and 4.4517 eV for the conduction band's bottom. Their difference is a gap of 3.748 eV, against 0.414 eV in the run that relaxed the cell, which had rVV10 and other settings, and no Hubbard term. The gap is left as it is, with no hybrid's correction.

A series can swing between its points, so 40 further k-points beside the edges were calculated and kept out of the fit:

| k | V1 calculated | V1 fitted | C1 calculated | C1 fitted |
| --- | --- | --- | --- | --- |
| (−0.496, −0.012, −0.011) | 0.7040 | 0.7040 | 4.4530 | 4.4530 |
| (0.48, −0.009, 0.028) | 0.7039 | 0.7038 | 4.4531 | 4.4530 |
| (0.488, 0.032, −0.071) | 0.7038 | 0.7039 | 4.4530 | 4.4530 |
| (0.449, 0.059, 0.057) | 0.7033 | 0.7033 | 4.4534 | 4.4534 |
| (−0.496, −0.012, 0.239) | 0.7030 | 0.7030 | 4.4530 | 4.4530 |
| (0.48, −0.009, 0.278) | 0.7025 | 0.7025 | 4.4531 | 4.4530 |
| (0.488, 0.032, 0.179) | 0.7034 | 0.7034 | 4.4531 | 4.4530 |
| (0.449, 0.059, 0.307) | 0.7018 | 0.7018 | 4.4534 | 4.4534 |
| (−0.496, −0.012, 0.489) | 0.7017 | 0.7016 | 4.4530 | 4.4530 |
| (0.48, −0.009, −0.472) | 0.7015 | 0.7014 | 4.4531 | 4.4531 |
| (0.488, 0.032, 0.429) | 0.7017 | 0.7017 | 4.4530 | 4.4530 |
| (0.449, 0.059, −0.443) | 0.7010 | 0.7010 | 4.4534 | 4.4534 |
| (−0.496, 0.155, −0.011) | 0.7031 | 0.7030 | 4.4527 | 4.4527 |
| (0.48, 0.158, 0.028) | 0.7034 | 0.7033 | 4.4528 | 4.4529 |
| (0.488, 0.199, −0.071) | 0.7028 | 0.7028 | 4.4526 | 4.4527 |
| (0.449, 0.226, 0.057) | 0.7026 | 0.7026 | 4.4530 | 4.4531 |
| (−0.496, 0.155, 0.239) | 0.7020 | 0.7020 | 4.4527 | 4.4527 |
| (0.48, 0.158, 0.278) | 0.7021 | 0.7021 | 4.4528 | 4.4529 |
| (0.488, 0.199, 0.179) | 0.7023 | 0.7023 | 4.4526 | 4.4526 |
| (0.449, 0.226, 0.307) | 0.7012 | 0.7012 | 4.4530 | 4.4531 |
| (−0.496, 0.322, −0.011) | 0.7011 | 0.7011 | 4.4520 | 4.4520 |
| (0.48, 0.325, 0.028) | 0.7014 | 0.7015 | 4.4522 | 4.4522 |
| (0.488, 0.365, −0.071) | 0.7009 | 0.7009 | 4.4520 | 4.4520 |
| (0.449, 0.392, 0.057) | 0.7005 | 0.7005 | 4.4524 | 4.4524 |
| (−0.496, 0.322, 0.239) | 0.7003 | 0.7003 | 4.4520 | 4.4520 |
| (0.48, 0.325, 0.278) | 0.7004 | 0.7004 | 4.4522 | 4.4522 |
| (0.488, 0.365, 0.179) | 0.7004 | 0.7005 | 4.4520 | 4.4520 |
| (0.449, 0.392, 0.307) | 0.6993 | 0.6994 | 4.4524 | 4.4524 |
| (−0.496, 0.322, 0.489) | 0.6993 | 0.6993 | 4.4521 | 4.4520 |
| (0.48, 0.325, −0.472) | 0.6997 | 0.6997 | 4.4522 | 4.4522 |
| (0.488, 0.365, 0.429) | 0.6993 | 0.6993 | 4.4520 | 4.4520 |
| (0.449, 0.392, −0.443) | 0.6989 | 0.6989 | 4.4524 | 4.4524 |
| (−0.496, 0.322, −0.261) | 0.7002 | 0.7003 | 4.4521 | 4.4520 |
| (0.48, 0.325, −0.222) | 0.7008 | 0.7008 | 4.4522 | 4.4522 |
| (0.488, 0.365, −0.321) | 0.6998 | 0.6998 | 4.4520 | 4.4520 |
| (0.449, 0.392, −0.193) | 0.7001 | 0.7001 | 4.4524 | 4.4524 |
| (−0.496, 0.488, −0.011) | 0.7001 | 0.7001 | 4.4517 | 4.4517 |
| (0.48, 0.491, 0.028) | 0.7000 | 0.7000 | 4.4517 | 4.4518 |
| (0.488, −0.468, −0.071) | 0.7000 | 0.7000 | 4.4517 | 4.4517 |
| (0.449, −0.441, 0.057) | 0.6991 | 0.6990 | 4.4521 | 4.4521 |

Over all the bands, weighted by how near each level is to its edge, the root mean square miss is 0.0 meV. The series doesn't overshoot the calculated edges.

### Valleys and band edges

A valley is a minimum of a band's distance from the gap. Minima with a barrier of under 15 meV between them count as one valley, which is placed at a point of symmetry if it holds one, and its depth is that of its lowest point. These lie within 0.3 eV of their edge. Copies are those that symmetry makes, less any that are joined in that way, and more copies or bands hold more carriers at the same energy. Each band here holds one electron to a cell, since the two spins are counted apart.

| Carriers | k | Depth (eV) | Copies | Bands |
| --- | --- | --- | --- | --- |
| holes | (0.5, 0, 0) | 0.000 | 1 | 2 |
| holes | (0.5, 0, 0.5) | 0.038 | 1 | 2 |
| electrons | (0.5, 0.5, 0.5) | 0.000 | 1 | 1 |
| electrons | (0.5, 0, 0.5) | 0.034 | 1 | 1 |
| electrons | (0, 0.5, 0) | 0.298 | 1 | 1 |

The highest valence band is 0.07 eV wide among the calculated points, and the lowest conduction band 0.02 eV.

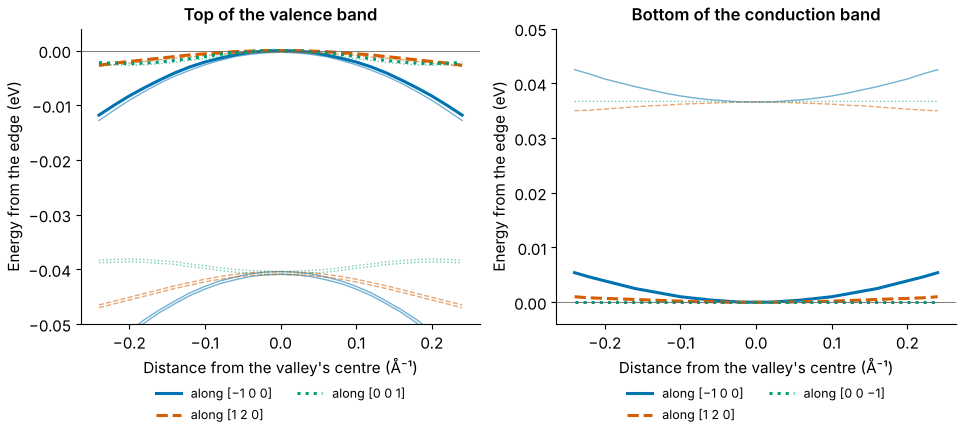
The interpolated bands of LaYb2Ge3F19 (F1) near each edge, in r²SCAN+U, along the three principal axes of that side's conductivity. Thick lines are the band at the edge, and thin ones any of the next three that come into view. The two panels have their own scales.

The band at the holes' edge, in eV from that edge, through k = (0.5, 0, 0):

| Distance (Å⁻¹) | Along [−1 0 0] | Along [1 2 0] | Along [0 0 1] |
| --- | --- | --- | --- |
| −0.24 | −0.0118 | −0.0027 | −0.0022 |
| −0.22 | −0.0100 | −0.0023 | −0.0023 |
| −0.20 | −0.0083 | −0.0020 | −0.0024 |
| −0.18 | −0.0068 | −0.0017 | −0.0023 |
| −0.16 | −0.0054 | −0.0014 | −0.0021 |
| −0.14 | −0.0041 | −0.0011 | −0.0018 |
| −0.12 | −0.0030 | −0.0008 | −0.0015 |
| −0.10 | −0.0021 | −0.0006 | −0.0011 |
| −0.08 | −0.0014 | −0.0004 | −0.0007 |
| −0.06 | −0.0008 | −0.0002 | −0.0004 |
| −0.04 | −0.0003 | −0.0001 | −0.0002 |
| −0.02 | −0.0001 | 0.0000 | 0.0000 |
| 0.00 | 0.0000 | 0.0000 | 0.0000 |
| 0.02 | −0.0001 | 0.0000 | 0.0000 |
| 0.04 | −0.0003 | −0.0001 | −0.0002 |
| 0.06 | −0.0008 | −0.0002 | −0.0004 |
| 0.08 | −0.0014 | −0.0004 | −0.0007 |
| 0.10 | −0.0021 | −0.0006 | −0.0011 |
| 0.12 | −0.0030 | −0.0008 | −0.0015 |
| 0.14 | −0.0041 | −0.0011 | −0.0018 |
| 0.16 | −0.0054 | −0.0014 | −0.0021 |
| 0.18 | −0.0068 | −0.0017 | −0.0023 |
| 0.20 | −0.0083 | −0.0020 | −0.0024 |
| 0.22 | −0.0100 | −0.0023 | −0.0023 |
| 0.24 | −0.0118 | −0.0027 | −0.0022 |

Its rise is its mean move away from the gap at ±0.04 Å⁻¹, and a parabola has m/mₑ = 3.81 eV Å² × k² over that rise. These masses are the fitted series' at this one point, and the next section's average over all the warm carriers.

| Along | Rise (meV) | Mass (mₑ) |
| --- | --- | --- |
| [−1 0 0] | 0.30 | 20 |
| [1 2 0] | 0.10 | flat |
| [0 0 1] | 0.20 | flat |

The band at the electrons' edge, in eV from that edge, through k = (0.5, 0.5, 0.5):

| Distance (Å⁻¹) | Along [−1 0 0] | Along [1 2 0] | Along [0 0 −1] |
| --- | --- | --- | --- |
| −0.24 | 0.0054 | 0.0010 | 0.0000 |
| −0.22 | 0.0046 | 0.0008 | 0.0000 |
| −0.20 | 0.0039 | 0.0007 | 0.0000 |
| −0.18 | 0.0032 | 0.0006 | 0.0000 |
| −0.16 | 0.0025 | 0.0005 | 0.0000 |
| −0.14 | 0.0020 | 0.0004 | 0.0000 |
| −0.12 | 0.0015 | 0.0003 | 0.0000 |
| −0.10 | 0.0010 | 0.0002 | 0.0000 |
| −0.08 | 0.0007 | 0.0001 | 0.0000 |
| −0.06 | 0.0004 | 0.0001 | 0.0000 |
| −0.04 | 0.0002 | 0.0000 | 0.0000 |
| −0.02 | 0.0000 | 0.0000 | 0.0000 |
| 0.00 | 0.0000 | 0.0000 | 0.0000 |
| 0.02 | 0.0000 | 0.0000 | 0.0000 |
| 0.04 | 0.0002 | 0.0000 | 0.0000 |
| 0.06 | 0.0004 | 0.0001 | 0.0000 |
| 0.08 | 0.0007 | 0.0001 | 0.0000 |
| 0.10 | 0.0010 | 0.0002 | 0.0000 |
| 0.12 | 0.0015 | 0.0003 | 0.0000 |
| 0.14 | 0.0020 | 0.0004 | 0.0000 |
| 0.16 | 0.0025 | 0.0005 | 0.0000 |
| 0.18 | 0.0032 | 0.0006 | 0.0000 |
| 0.20 | 0.0039 | 0.0007 | 0.0000 |
| 0.22 | 0.0046 | 0.0008 | 0.0000 |
| 0.24 | 0.0054 | 0.0010 | 0.0000 |

Its rises and masses are found in the same way.

| Along | Rise (meV) | Mass (mₑ) |
| --- | --- | --- |
| [−1 0 0] | 0.20 | flat |
| [1 2 0] | 0.00 | flat |
| [0 0 −1] | 0.00 | flat |

### Effective masses

The mass that counts for conduction averages over every valley and band that the carriers occupy. With one time τ between collisions, σ = ne²τ/m, so the calculated σ/τ and n give the tensor 1/m without any knowledge of τ.

For holes at 300 K, BoltzTraP2 returned these densities and conductivities, with σ/τ in 10¹⁶ S/(m s):

| Fermi level into the band (eV) | Holes per cm³ | xx | xy | xz | yy | yz | zz |
| --- | --- | --- | --- | --- | --- | --- | --- |
| −0.310 | 1.07×10¹⁶ | 0.0008 | 0.0000 | 0.0000 | 0.0003 | 0.0000 | 0.0001 |
| −0.290 | 2.33×10¹⁶ | 0.0017 | 0.0001 | 0.0000 | 0.0006 | 0.0000 | 0.0002 |
| −0.270 | 5.04×10¹⁶ | 0.0037 | 0.0002 | 0.0000 | 0.0012 | 0.0000 | 0.0004 |
| −0.250 | 1.09×10¹⁷ | 0.0081 | 0.0004 | 0.0000 | 0.0027 | −0.0001 | 0.0009 |
| −0.230 | 2.37×10¹⁷ | 0.0176 | 0.0010 | 0.0000 | 0.0058 | −0.0002 | 0.0020 |
| −0.210 | 5.14×10¹⁷ | 0.0381 | 0.0021 | 0.0000 | 0.0126 | −0.0004 | 0.0043 |
| −0.190 | 1.11×10¹⁸ | 0.0826 | 0.0046 | −0.0001 | 0.0273 | −0.0008 | 0.0092 |
| −0.170 | 2.41×10¹⁸ | 0.1789 | 0.0099 | −0.0002 | 0.0592 | −0.0017 | 0.0200 |
| −0.150 | 5.22×10¹⁸ | 0.3872 | 0.0213 | −0.0004 | 0.1281 | −0.0038 | 0.0432 |
| −0.130 | 1.13×10¹⁹ | 0.8369 | 0.0462 | −0.0009 | 0.2772 | −0.0081 | 0.0935 |
| −0.110 | 2.44×10¹⁹ | 1.8029 | 0.0995 | −0.0019 | 0.5986 | −0.0175 | 0.2017 |
| −0.090 | 5.24×10¹⁹ | 3.8563 | 0.2133 | −0.0040 | 1.2868 | −0.0377 | 0.4327 |

Between those rows, the 1.0×10¹⁷ holes per cm³ of a net doping of 10¹⁷ have this σ/τ, in the same unit:

```
    0.007419     0.000409    -0.000008
    0.000409     0.002452    -0.000072
   -0.000008    -0.000072     0.000828
```

Dividing by ne²/mₑ = 0.2818, also in that unit, gives 1/m in 1/mₑ:

```
    0.02633     0.00145    -0.00003
    0.00145     0.00870    -0.00026
   -0.00003    -0.00026     0.00294
```

Its principal masses are over 30 along [1 0 0], over 30 along [1 2 0] and over 30 along [0 0 1]. The conductivity mass of grains side by side is their harmonic mean, 79.0 mₑ, which says only that the band is flat and its carriers are localised. The Fermi level lies 0.252 eV from the edge, inside the gap, where one parabolic band of free electrons would hold 1.45×10¹⁵ per cm³. The density-of-states mass is therefore (1.00×10¹⁷/1.45×10¹⁵)^(2/3) = 16.8 mₑ.

With four different tenths of the k-points left out of the fit, though never the two at the edges, the conductivity mass is 79.08, 79.25, 79.03 and 79.05. Its largest change, 0.23 mₑ, is taken as the error from the sampling.

For electrons at 300 K, BoltzTraP2 returned these densities and conductivities, with σ/τ in 10¹⁶ S/(m s):

| Fermi level into the band (eV) | Electrons per cm³ | xx | xy | xz | yy | yz | zz |
| --- | --- | --- | --- | --- | --- | --- | --- |
| −0.300 | 1.24×10¹⁶ | 0.0002 | 0.0000 | 0.0000 | 0.0000 | 0.0000 | 0.0000 |
| −0.280 | 2.68×10¹⁶ | 0.0004 | 0.0000 | 0.0000 | 0.0000 | 0.0000 | 0.0000 |
| −0.260 | 5.81×10¹⁶ | 0.0008 | 0.0000 | 0.0000 | 0.0000 | 0.0000 | 0.0000 |
| −0.240 | 1.26×10¹⁷ | 0.0017 | 0.0000 | 0.0000 | 0.0000 | 0.0000 | 0.0000 |
| −0.220 | 2.73×10¹⁷ | 0.0036 | 0.0000 | 0.0000 | 0.0001 | 0.0000 | 0.0000 |
| −0.200 | 5.92×10¹⁷ | 0.0078 | 0.0000 | 0.0000 | 0.0001 | 0.0000 | 0.0000 |
| −0.180 | 1.28×10¹⁸ | 0.0169 | 0.0000 | 0.0000 | 0.0003 | 0.0000 | 0.0000 |
| −0.160 | 2.78×10¹⁸ | 0.0366 | 0.0000 | 0.0000 | 0.0006 | 0.0000 | 0.0000 |
| −0.140 | 6.01×10¹⁸ | 0.0790 | 0.0000 | 0.0000 | 0.0013 | 0.0000 | 0.0000 |
| −0.120 | 1.30×10¹⁹ | 0.1702 | 0.0000 | −0.0001 | 0.0027 | 0.0000 | 0.0000 |
| −0.100 | 2.80×10¹⁹ | 0.3642 | 0.0000 | −0.0002 | 0.0058 | 0.0000 | 0.0001 |
| −0.080 | 5.97×10¹⁹ | 0.7675 | 0.0000 | −0.0004 | 0.0123 | 0.0000 | 0.0001 |

Between those rows, the 1.0×10¹⁷ electrons per cm³ of a net doping of 10¹⁷ have this σ/τ, in the same unit:

```
    0.001317     0.000000    -0.000001
    0.000000     0.000021     0.000000
   -0.000001     0.000000     0.000000
```

Dividing by ne²/mₑ = 0.2818, also in that unit, gives 1/m in 1/mₑ:

```
    0.00467     0.00000     0.00000
    0.00000     0.00007     0.00000
    0.00000     0.00000     0.00000
```

Its principal masses are over 30 along [1 0 0], over 30 along [1 2 0] and over 30 along [0 0 1]. The conductivity mass of grains side by side is their harmonic mean, 632 mₑ, which says only that the band is flat and its carriers are localised. The Fermi level lies 0.246 eV from the edge, inside the gap, where one parabolic band of free electrons would hold 1.85×10¹⁵ per cm³. The density-of-states mass is therefore (1.00×10¹⁷/1.85×10¹⁵)^(2/3) = 14.3 mₑ.

With four different tenths of the k-points left out of the fit, though never the two at the edges, the conductivity mass is 631.7, 631.4, 631.9 and 631.6. Its largest change, 0.34 mₑ, is taken as the error from the sampling. BoltzTraP2's four fits and sums, for both carriers, took 10 s on 4 CPUs (Intel Xeon).

Hotter carriers reach further from the edge, where a band is no longer a parabola and other valleys begin:

| Carriers | T (K) | Lightest | Middle | Heaviest | Conductivity mass | Density-of-states mass |
| --- | --- | --- | --- | --- | --- | --- |
| holes | 300 | over 30 | over 30 | over 30 | over 30 | 16.8 |
| holes | 600 | over 30 | over 30 | over 30 | over 30 | 11.8 |
| holes | 900 | over 30 | over 30 | over 30 | over 30 | 9.05 |
| electrons | 300 | over 30 | over 30 | over 30 | over 30 | 14.3 |
| electrons | 600 | over 30 | over 30 | over 30 | over 30 | 8.93 |
| electrons | 900 | over 30 | over 30 | over 30 | over 30 | 6.60 |

### The undoped crystal

A band holds carriers as N = 2(m kT/2πħ²)^(3/2) levels at its edge would, with m the density-of-states mass above. Heat then excites nᵢ = √(N_c N_v) exp(−E_g/2kT) of each kind. The gap is 3.748 eV, as these bands have it, and is kept at its value for atoms at rest.

| T (K) | N_c (per cm³) | N_v (per cm³) | E_g/2kT | nᵢ (per cm³) | Fermi level above the valence top (eV) |
| --- | --- | --- | --- | --- | --- |
| 300 | 1.36×10²¹ | 1.73×10²¹ | 72.48 | 5.08×10⁻¹¹ | 1.877 |
| 600 | 1.90×10²¹ | 2.87×10²¹ | 36.24 | 4.25×10⁵ | 1.885 |
| 900 | 2.21×10²¹ | 3.55×10²¹ | 24.16 | 9.01×10¹⁰ | 1.892 |

### Limits

A mass's error bar is its largest change when a tenth of the k-points is left out of the fit. That covers the sampling alone, and not the functional or the model. Spin–orbit coupling is left out of F1-1, though heavy elements make up much of a band edge in the run that relaxed the cell, so that side's mass is uncertain. Spin–orbit coupling is left out, though it's strong in the open f shell of Yb. So the moments are of spin alone, and wherever f states carry the current these values may be off by far more than their error bars. Any open shell's filling is the one in which the run settled, and wasn't compared with others. No Boltzmann mobility is given. Moments that heat has disordered would scatter the carriers and change their bands, which this calculation leaves out. Whether the crystal can be doped is a question for its defects.

Further known sources of error: the electrons' incomplete convergence.

## Thermoelectric transport in LaYb2Ge3F19 (F1)

The bands are VASP's, in r²SCAN, with a Hubbard U where the polymorph has one.

The values are those of one ordering, F1-1, which stands for 69% of the polymorph at 300 K. The other orderings are left out, and so is the scattering by disorder. The bands, and any rates of scattering, are those of the calculation of the carriers.

### From the bands alone

The Seebeck coefficient S is the mean entropy that a carrier takes with it, over its charge. It depends on how the time between collisions changes with energy, and not on its size, so with few carriers, all of one kind, the bands nearly settle it. Rigid bands are filled to each doping. Two simple models show how much it hangs on the scattering: one time for all carriers, and a rate in proportion to the density of states, as sound waves give. σ/τ is the conductivity for each second of that one time. A mean S is tr(σS)/tr σ, in which each direction counts by its conductivity, so off-diagonal terms can put it outside the three entries shown. The second model's rate can turn the sign of S, which is that model's doing and no prediction. Where heat excites about as many carriers as the doping gives, electrons and holes cancel in S, which then hangs on the gap and on the ratio of their times.

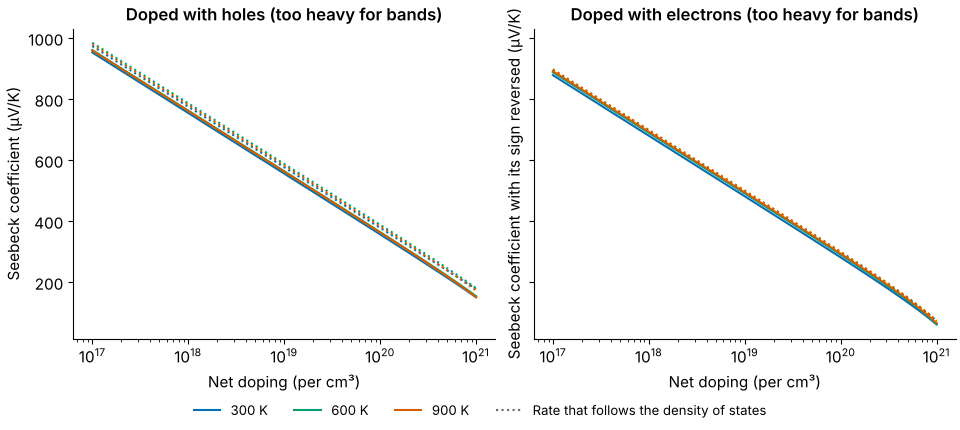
The Seebeck coefficient of LaYb2Ge3F19 (F1) from its bands alone, for grains side by side. Solid lines give every carrier the same time between collisions, and dotted ones a rate of scattering in proportion to the density of states. Where the carriers are too heavy for bands, the values are only formal.

With holes, which are too heavy for band transport, so that these are formal values, BoltzTraP2's sums give the following, with S in μV/K:

| T (K) | Net doping per cm³ | Fermi level into the band (eV) | S xx | S yy | S zz | Mean S | Mean S in the second model | σ/τ (S/(m s)) |
| --- | --- | --- | --- | --- | --- | --- | --- | --- |
| 300 | 10¹⁷ | −0.252 | +939 | +990 | +968 | +953 | +974 | 3.57×10¹³ |
| 300 | 3×10¹⁷ | −0.224 | +845 | +895 | +874 | +859 | +879 | 1.07×10¹⁴ |
| 300 | 10¹⁸ | −0.193 | +741 | +791 | +770 | +755 | +775 | 3.57×10¹⁴ |
| 300 | 3×10¹⁸ | −0.164 | +646 | +697 | +675 | +660 | +681 | 1.07×10¹⁵ |
| 300 | 10¹⁹ | −0.133 | +542 | +593 | +571 | +556 | +577 | 3.56×10¹⁵ |
| 300 | 3×10¹⁹ | −0.105 | +448 | +498 | +476 | +461 | +482 | 1.07×10¹⁶ |
| 300 | 10²⁰ | −0.073 | +343 | +393 | +372 | +357 | +378 | 3.53×10¹⁶ |
| 300 | 3×10²⁰ | −0.043 | +247 | +296 | +276 | +261 | +283 | 1.03×10¹⁷ |
| 300 | 10²¹ | −0.005 | +136 | +184 | +164 | +151 | +179 | 3.15×10¹⁷ |
| 600 | 10¹⁷ | −0.531 | +952 | +979 | +968 | +961 | +985 | 2.31×10¹³ |
| 600 | 3×10¹⁷ | −0.474 | +857 | +885 | +874 | +866 | +890 | 6.93×10¹³ |
| 600 | 10¹⁸ | −0.412 | +753 | +781 | +770 | +762 | +787 | 2.31×10¹⁴ |
| 600 | 3×10¹⁸ | −0.355 | +659 | +686 | +675 | +668 | +692 | 6.92×10¹⁴ |
| 600 | 10¹⁹ | −0.292 | +555 | +582 | +571 | +564 | +588 | 2.31×10¹⁵ |
| 600 | 3×10¹⁹ | −0.235 | +460 | +487 | +476 | +469 | +493 | 6.90×10¹⁵ |
| 600 | 10²⁰ | −0.172 | +355 | +383 | +372 | +364 | +389 | 2.28×10¹⁶ |
| 600 | 3×10²⁰ | −0.113 | +258 | +285 | +275 | +267 | +292 | 6.69×10¹⁶ |
| 600 | 10²¹ | −0.043 | +145 | +172 | +161 | +154 | +181 | 2.04×10¹⁷ |
| 900 | 10¹⁷ | −0.813 | +953 | +971 | +964 | +959 | +979 | 1.70×10¹³ |
| 900 | 3×10¹⁷ | −0.727 | +858 | +876 | +870 | +865 | +885 | 5.09×10¹³ |
| 900 | 10¹⁸ | −0.634 | +754 | +773 | +766 | +761 | +781 | 1.70×10¹⁴ |
| 900 | 3×10¹⁸ | −0.549 | +660 | +678 | +671 | +666 | +686 | 5.09×10¹⁴ |
| 900 | 10¹⁹ | −0.455 | +556 | +574 | +567 | +562 | +582 | 1.69×10¹⁵ |
| 900 | 3×10¹⁹ | −0.370 | +461 | +479 | +472 | +467 | +488 | 5.07×10¹⁵ |
| 900 | 10²⁰ | −0.275 | +356 | +374 | +368 | +363 | +383 | 1.68×10¹⁶ |
| 900 | 3×10²⁰ | −0.187 | +259 | +277 | +270 | +265 | +286 | 4.90×10¹⁶ |
| 900 | 10²¹ | −0.082 | +145 | +162 | +156 | +151 | +173 | 1.48×10¹⁷ |

With four different tenths of the k-points left out of the fit, the mean S at 300 K and 10¹⁹ holes per cm³ is +556.3, +556.0, +556.2 and +556.1.

With electrons, which are too heavy for band transport, so that these are formal values, BoltzTraP2's sums give the following, with S in μV/K:

| T (K) | Net doping per cm³ | Fermi level into the band (eV) | S xx | S yy | S zz | Mean S | Mean S in the second model | σ/τ (S/(m s)) |
| --- | --- | --- | --- | --- | --- | --- | --- | --- |
| 300 | 10¹⁷ | −0.246 | −879 | −882 | −882 | −879 | −891 | 4.46×10¹² |
| 300 | 3×10¹⁷ | −0.218 | −784 | −787 | −787 | −784 | −796 | 1.34×10¹³ |
| 300 | 10¹⁸ | −0.186 | −680 | −683 | −683 | −680 | −692 | 4.46×10¹³ |
| 300 | 3×10¹⁸ | −0.158 | −585 | −589 | −589 | −586 | −597 | 1.34×10¹⁴ |
| 300 | 10¹⁹ | −0.127 | −482 | −485 | −485 | −482 | −494 | 4.44×10¹⁴ |
| 300 | 3×10¹⁹ | −0.098 | −386 | −390 | −390 | −387 | −398 | 1.32×10¹⁵ |
| 300 | 10²⁰ | −0.066 | −281 | −285 | −284 | −281 | −293 | 4.28×10¹⁵ |
| 300 | 3×10²⁰ | −0.035 | −182 | −187 | −185 | −182 | −195 | 1.18×10¹⁶ |
| 300 | 10²¹ | +0.007 | −62 | −68 | −61 | −62 | −74 | 2.88×10¹⁶ |
| 600 | 10¹⁷ | −0.509 | −888 | −891 | −889 | −888 | −896 | 2.37×10¹² |
| 600 | 3×10¹⁷ | −0.452 | −794 | −796 | −794 | −794 | −801 | 7.12×10¹² |
| 600 | 10¹⁸ | −0.390 | −690 | −692 | −690 | −690 | −698 | 2.37×10¹³ |
| 600 | 3×10¹⁸ | −0.333 | −595 | −598 | −596 | −595 | −603 | 7.11×10¹³ |
| 600 | 10¹⁹ | −0.271 | −491 | −494 | −492 | −491 | −499 | 2.37×10¹⁴ |
| 600 | 3×10¹⁹ | −0.214 | −396 | −398 | −396 | −396 | −404 | 7.05×10¹⁴ |
| 600 | 10²⁰ | −0.150 | −290 | −293 | −291 | −290 | −298 | 2.29×10¹⁵ |
| 600 | 3×10²⁰ | −0.089 | −190 | −193 | −190 | −190 | −198 | 6.42×10¹⁵ |
| 600 | 10²¹ | −0.010 | −63 | −66 | −63 | −63 | −72 | 1.60×10¹⁶ |
| 900 | 10¹⁷ | −0.776 | −891 | −894 | −893 | −891 | −898 | 1.59×10¹² |
| 900 | 3×10¹⁷ | −0.691 | −797 | −799 | −799 | −797 | −803 | 4.77×10¹² |
| 900 | 10¹⁸ | −0.597 | −693 | −696 | −695 | −693 | −699 | 1.59×10¹³ |
| 900 | 3×10¹⁸ | −0.512 | −598 | −601 | −601 | −598 | −604 | 4.77×10¹³ |
| 900 | 10¹⁹ | −0.419 | −494 | −497 | −497 | −494 | −501 | 1.59×10¹⁴ |
| 900 | 3×10¹⁹ | −0.333 | −399 | −402 | −401 | −399 | −405 | 4.73×10¹⁴ |
| 900 | 10²⁰ | −0.238 | −293 | −296 | −296 | −293 | −300 | 1.54×10¹⁵ |
| 900 | 3×10²⁰ | −0.147 | −193 | −196 | −196 | −193 | −200 | 4.31×10¹⁵ |
| 900 | 10²¹ | −0.030 | −67 | −71 | −72 | −67 | −74 | 1.08×10¹⁶ |

With four different tenths of the k-points left out of the fit, the mean S at 300 K and 10¹⁹ electrons per cm³ is −481.6, −481.6, −481.6 and −481.6.

### Limits

The error bar on a Seebeck coefficient from the bands alone is its largest change when a tenth of the k-points is left out of the fit. That covers the sampling alone, and not the functional or the model. Spin–orbit coupling is left out of F1-1, though heavy elements make up much of a band edge in the run that relaxed the cell, so that side's mass is uncertain. U − J is 6.9 eV on Yb f, as fixed by matching HSE06's gap in this compound. The moments were started parallel, as in the lowest of the calculated orders that fit this cell, though those were compared in another arrangement of the atoms, and the cell ended with 4.0 μB. That state is kept at every temperature. That parts the two spins' edges by 0 meV for holes and over 1.2 eV for electrons. Once heat disorders the moments both spins would count alike, which can double a band's effective density of states and add up to (k/e) ln 2 to the size of its Seebeck coefficient. Spin–orbit coupling is left out, though it's strong in the open f shell of Yb. So the moments are of spin alone, and wherever f states carry the current these values may be off by far more than their error bars. Any open shell's filling is the one in which the run settled, and wasn't compared with others. No power factor is given. Moments that heat has disordered would scatter the carriers and change their bands, which this calculation leaves out. The holes are so heavy that they may hop, and the Seebeck coefficient of a band then doesn't apply. The electrons are so heavy that they may hop, and the Seebeck coefficient of a band then doesn't apply. The bands are taken as rigid, and as they are at 0 K. Whether the crystal can be doped so far, or survives these temperatures, isn't decided here.
